# Simulated properties of Cs6KTlZn6Au4Cl24, polymorph F1 (part 3 of 3)

The nominal charges in Cs6KTlZn6Au4Cl24 are Cs +1, K +1, Tl +1, Zn +2, Au +1 and Cl -1. A structure search gave the polymorphs and their orderings their names. “The learned potential” is the interatomic potential of that search. PET-MAD and PET-OMat are open learned potentials, and are named wherever they're used. These logs supplement a report on the compound, whose other calculations supply the inputs that aren't derived here.

F1-1, one ordering of polymorph F1, as relaxed in r²SCAN+rVV10 with no U, in fractional coordinates:
P1; a 9.503, b 9.749, c 14.055, α 81.7, β 77.1, γ 89.6
Cs 0.729 0.016 0.684
Cs 0.783 0.249 0.004
Cs 0.054 0.856 0.946
Cs 0.199 0.986 0.288
Cs 0.965 0.479 0.596
Cs 0.440 0.418 0.365
K 0.416 0.540 0.749
Tl 0.091 0.391 0.139
Zn 0.500 0.850 0.022
Zn 0.842 0.246 0.392
Zn 0.202 0.156 0.681
Zn 0.633 0.895 0.423
Zn 0.367 0.183 0.888
Zn 0.254 0.814 0.580
Au 0.774 0.612 0.893
Au 0.734 0.886 0.174
Au 0.427 0.492 0.042
Au 0.908 0.683 0.282
Cl 0.721 0.657 0.741
Cl 0.239 0.706 0.453
Cl 0.139 0.704 0.727
Cl 0.979 0.167 0.774
Cl 0.834 0.576 0.043
Cl 0.519 0.767 0.179
Cl 0.396 0.696 0.944
Cl 0.705 0.941 0.930
Cl 0.190 0.334 0.910
Cl 0.582 0.286 0.827
Cl 0.442 0.294 0.145
Cl 0.331 0.022 0.031
Cl 0.078 0.310 0.372
Cl 0.693 0.308 0.525
Cl 0.778 0.331 0.253
Cl 0.131 0.685 0.179
Cl 0.514 0.048 0.345
Cl 0.939 0.022 0.151
Cl 0.848 0.998 0.431
Cl 0.694 0.671 0.400
Cl 0.497 0.830 0.585
Cl 0.344 0.032 0.776
Cl 0.173 0.036 0.555
Cl 0.304 0.362 0.615
Cs has 7 to 10 Cl at 3.35–3.94 Å; K has 7 Cl at 3.09–3.36 Å; Tl has 6 Cl at 3.04–3.48 Å; Zn has 4 Cl at 2.18–2.40 Å; Au has 2 Cl at 2.27–2.34 Å.
By those neighbours, the Cs polyhedra share corners, edges and faces with one another and form a three-dimensional network; no two K share an anion; no two Tl share an anion; the Zn polyhedra share corners with one another and form isolated groups; no two Au share an anion. All the bonds between cations and anions together form a three-dimensional network.

A calculation below may use another cell or other axes, or relax the structure again.

## Native point defects in polymorph F1 of Cs₆KTlZn₆Au₄Cl₂₄

### The set-up

The host is state F1-1, which belongs to polymorph F1. Its space group is P1, with 42 atoms in its smallest cell.

Each defect is put in a supercell of 84 atoms, whose edges are 13.57, 13.66 and 14.06 Å and whose angles are 75.0°, 87.0° and 91.5°. A defect lies 13.57 Å from its nearest image. The supercell's vectors are the rows (1, −1, 0), (1, 1, 0) and (0, 0, 1) in the small cell's. The cell is held at the perfect crystal's size and shape, as suits a dilute defect, and all the atoms move, with no symmetry imposed.

The energies are from VASP in r²SCAN+rVV10, with plane waves to 330 eV and lighter PAW datasets than the crystal's own relaxation had, as is usual for supercells. The supercell has one k-point, (0.230, −0.230, 0.250), chosen so that the waves of the shortest lattice vectors are small there, which is meant to average a defect level's dispersion. A second point, (0.230, 0.228, 0.333), is used to measure the error of that choice. VASP's output for the small cell, with these settings, ended as follows.

```
       N       E                     dE             d eps       ncg     rms          rms(c)
DAV:   1    -0.660423561963E+03   -0.66042E+03   -0.84755E+00  4443   0.874E+00    0.630E+00
DAV:   2    -0.660289274554E+03    0.13429E+00   -0.76599E-01  5412   0.627E+00    0.261E+00
DAV:   3    -0.660291931747E+03   -0.26572E-02   -0.14276E-01  4977   0.133E+00    0.112E+00
DAV:   4    -0.660291862872E+03    0.68875E-04   -0.24475E-02  5709   0.866E-01    0.460E-01
DAV:   5    -0.660292286836E+03   -0.42396E-03   -0.57167E-03  6021   0.446E-01    0.160E-01
DAV:   6    -0.660292403349E+03   -0.11651E-03   -0.15595E-03  5313   0.166E-01    0.755E-02
DAV:   7    -0.660292460590E+03   -0.57242E-04   -0.28845E-04  5736   0.838E-02    0.288E-02
DAV:   8    -0.660292471515E+03   -0.10925E-04   -0.41463E-05  3378   0.407E-02
   1 F= -.66029247E+03 E0= -.66029247E+03  d E =-.115162E-18

  free  energy   TOTEN  =      -660.29247151 eV
  energy  without entropy=     -660.29247151  energy(sigma->0) =     -660.29247151
```

The perfect supercell's runs took 12 min of wall time on 16 CPU cores. VASP's last iterations for it, and its energy in eV, were these.

```
       N       E                     dE             d eps       ncg     rms          rms(c)
...
DAV:   5    -0.132061526772E+04    0.11851E-03   -0.17010E-02   816   0.280E-01    0.363E-01
DAV:   6    -0.132061464073E+04    0.62699E-03   -0.17333E-03   768   0.109E-01    0.213E-01
DAV:   7    -0.132061372085E+04    0.91988E-03   -0.14563E-03   840   0.242E-01    0.710E-02
DAV:   8    -0.132061340505E+04    0.31580E-03   -0.12858E-03   784   0.170E-01    0.136E-01
DAV:   9    -0.132061343159E+04   -0.26541E-04   -0.18381E-03   872   0.119E-01    0.719E-02
DAV:  10    -0.132061345311E+04   -0.21526E-04   -0.27092E-04   432   0.366E-02
   1 F= -.13206135E+04 E0= -.13206135E+04  d E =-.319481E-25

  free  energy   TOTEN  =     -1320.61345311 eV
  energy  without entropy=    -1320.61345311  energy(sigma->0) =    -1320.61345311
```

With the second sampling of k, which measures the error of the first, it gave this.

```
   1 F= -.13206149E+04 E0= -.13206149E+04  d E =-.978279E-25
```

Its levels round the gap, in eV, were these.

```
 k-point     1 :       0.2300   -0.2300    0.2500
  band No.  band energies     occupation
    353      -0.3787      2.00000
    354      -0.3710      2.00000
    355      -0.3137      2.00000
    356      -0.3030      2.00000
    357      -0.1229      2.00000
    358      -0.0914      2.00000
    359       3.5225      0.00000
    360       3.8196      0.00000
    361       3.9824      0.00000
    362       4.0696      0.00000
    363       4.1921      0.00000
    364       4.2163      0.00000
```

It printed this electrostatic potential at each atom, as an electron's energy in eV. Its atoms are Cl 1 to 48, K 49 to 50, Zn 51 to 62, Cs 63 to 74, Au 75 to 82 and Tl 83 to 84.

```
       1 -97.4832       2 -97.2645       3 -97.2385       4 -97.2550       5 -97.4667
       6 -98.5335       7 -98.7720       8 -97.4788       9 -97.3523      10 -97.3197
      11 -97.7015      12 -98.2390      13 -97.2695      14 -97.0801      15 -97.1057
      16 -97.7757      17 -97.1774      18 -97.5693      19 -98.0357      20 -98.5189
      21 -98.0649      22 -98.1743      23 -97.9473      24 -97.2436      25 -97.4832
      26 -97.2646      27 -97.2386      28 -97.2549      29 -97.4668      30 -98.5335
      31 -98.7720      32 -97.4789      33 -97.3523      34 -97.3197      35 -97.7016
      36 -98.2389      37 -97.2694      38 -97.0802      39 -97.1058      40 -97.7756
      41 -97.1775      42 -97.5693      43 -98.0356      44 -98.5190      45 -98.0649
      46 -98.1744      47 -97.9473      48 -97.2437      49 -15.2709      50 -15.2709
      51 -43.7351      52 -43.0928      53 -43.3321      54 -43.5376      55 -43.4465
      56 -43.2950      57 -43.7350      58 -43.0930      59 -43.3319      60 -43.5375
      61 -43.4465      62 -43.2952      63 -54.6164      64 -54.5519      65 -54.7237
      66 -54.6931      67 -54.7682      68 -54.6589      69 -54.6165      70 -54.5519
      71 -54.7237      72 -54.6931      73 -54.7682      74 -54.6588      75 -76.5243
      76 -76.7147      77 -76.9764      78 -76.7525      79 -76.5242      80 -76.7146
      81 -76.9763      82 -76.7526      83 -93.6439      84 -93.6439
```

With these settings the largest force in the small cell was 0.056 eV/Å, so its atoms were relaxed again, which left 0.016 eV/Å on a 3×3×2 mesh. All the work on the small cell took 9 min of wall time on 60 CPU cores. The perfect supercell's energy is −1320.6135 eV, or −15.7216 eV per atom, against −660.2925/42 = −15.7212 from the small cell on that mesh. Defects are compared with the perfect supercell, and the second sampling shows how much of that difference cancels.

A defect's formation energy is

E_f = E_defect − E_perfect + E_corr − Σ n_i μ_i + q (E_v + E_F),

where n_i atoms of element i are added from a reservoir at the chemical potential μ_i, q is the defect's charge, E_v is the top of the valence band, E_F is the Fermi level above it, and E_corr removes what the charge owes to the cell's finite size. The sections that follow find each term.

### The band edges and the screening

These are the small cell's levels, in eV, at the k-points that hold the valence band's top and the conduction band's bottom.

```
 k-point     1 :       0.0000    0.3333    0.5000
  band No.  band energies     occupation
    176      -0.4088      2.00000
    177      -0.3731      2.00000
    178      -0.2959      2.00000
    179      -0.0817      2.00000
    180       3.5344      0.00000
    181       4.0352      0.00000
    182       4.2532      0.00000

 k-point     1 :       0.0000    0.0000    0.0000
  band No.  band energies     occupation
    177      -0.3726      2.00000
    178      -0.3003      2.00000
    179      -0.1039      2.00000
    180       3.4738      0.00000
    181       4.0271      0.00000
    182       4.2612      0.00000
    183       4.3594      0.00000
```

In the small cell the valence band's top is at −0.082 eV and the conduction band's bottom at 3.474 eV, from the cell's mean electrostatic potential. That is a gap of 3.56 eV, against 3.54 eV with the fuller PAW datasets and cutoff of the crystal's own relaxation.

A semilocal gap is too narrow, and it's mostly the edges that are wrong, while a localised level stays nearly put against the mean potential. So the edges were also calculated in HSE06, at the same geometry, and both functionals were given the same 1×1×1 mesh. Together the two took 1 min of wall time on 60 CPU cores.

r²SCAN+rVV10 gave these levels at the two edges.

```
 k-point     1 :       0.0000    0.0000    0.0000
  band No.  band energies     occupation
    176      -0.4407      2.00000
    177      -0.3779      2.00000
    178      -0.3041      2.00000
    179      -0.1056      2.00000
    180       3.4724      0.00000
    181       4.0262      0.00000
    182       4.2587      0.00000
    183       4.3588      0.00000
```

HSE06 gave these levels at the two edges.

```
 k-point     1 :       0.0000    0.0000    0.0000
  band No.  band energies     occupation
    176      -1.0478      2.00000
    177      -1.0303      2.00000
    178      -0.8064      2.00000
    179      -0.6136      2.00000
    180       3.8802      0.00000
    181       4.4550      0.00000
    182       4.6180      0.00000
    183       4.7837      0.00000
```

| Edge on that mesh | r²SCAN+rVV10 (eV) | HSE06 (eV) | Shift (eV) |
|---|---|---|---|
| Valence top | −0.106 | −0.614 | −0.508 |
| Conduction bottom | 3.472 | 3.880 | +0.408 |

With those shifts E_v = −0.082 + (−0.508) = −0.590 eV, and the gap is 3.474 + (0.408) − (−0.590) = 4.47 eV. All Fermi levels and transition levels below are measured from this E_v. The defects' own energies stay those of r²SCAN+rVV10. Spin–orbit coupling is left out.

A charged defect is screened by both the electrons and the relaxed ions, so its correction needs the static permittivity.

The tensor is the one that DFT gave for this polymorph's dielectric response, and its principal values are 5.6, 6.2 and 6.6.

| Static permittivity | x | y | z |
|---|---|---|---|
| x | 6.12 | −0.20 | −0.30 |
| y | −0.20 | 5.98 | −0.26 |
| z | −0.30 | −0.26 | 6.37 |

### The chemical potentials

The potentials must add up to the crystal's energy, and mustn't be so high that another phase would grow instead. From the competing phases that the structure search had relaxed in its learned potential, those that bound this region were picked, with the pure elements, and calculated with the supercells' settings. Each takes the form that that potential puts lowest at 0 K, or a nearly equal one, so molecular elements are solids or lone molecules with no thermal energy. A phase whose cell had already been relaxed in DFT, for the crystal's stability, keeps that cell, and only its atoms move. A large or difficult phase's cell was relaxed in the machine-learned potential that the table names, and only its atoms in DFT.

VASP's last line for each phase is this, with the cell that it's for.

```
Cl4             1 F= -.23795499E+02 E0= -.23795499E+02  d E =-.137388E-20
Tl64Cl96        1 F= -.41124883E+04 E0= -.41124883E+04  d E =-.179192E-18
Tl4Cl8          1 F= -.26953367E+03 E0= -.26953367E+03  d E =-.750515E-15
Cl4Zn2          1 F= -.48520244E+02 E0= -.48520244E+02  d E =-.170143E-24
Cl8Cs2Au2       1 F= -.21022363E+03 E0= -.21022363E+03  d E =-.517882E-11
Cl16K4Au4       1 F= -.34393675E+03 E0= -.34393675E+03  d E =-.212712E-25
Tl2Au2Cl8       1 F= -.26178573E+03 E0= -.26178573E+03  d E =-.975127E-23
Cl18Cs6Tl4      1 F= -.50758389E+03 E0= -.50758389E+03  d E =-.195733E-36
Cl16Zn4Cs8      1 F= -.37934231E+03 E0= -.37934231E+03  d E =-.931758E-32
K2Tl2Cl8        1 F= -.17982373E+03 E0= -.17982373E+03  d E =-.107606E-28
Cl48K24Zn12     1 F= -.67879325E+03 E0= -.67879325E+03  d E =-.553125E-27
Au1             1 F= -.50386404E+02 E0= -.50385856E+02  d E =-.109578E-02
K1              1 F= -.57113424E+01 E0= -.57087223E+01  d E =-.524014E-02
Cs1             1 F= -.24565724E+02 E0= -.24560810E+02  d E =-.982762E-02
Tl6Zn2Cl10      1 F= -.41495087E+03 E0= -.41495087E+03  d E =-.156381E-12
Zn2Tl4Cl8       1 F= -.29284023E+03 E0= -.29284023E+03  d E =-.877603E-21
Cs2Tl4Zn2Cl10   1 F= -.36341721E+03 E0= -.36341721E+03  d E =-.171975E-33
Cl8Zn2Cs2Tl2    1 F= -.24134012E+03 E0= -.24134012E+03  d E =-.370042E-17
Zn2             1 F= -.17116649E+02 E0= -.17116188E+02  d E =-.922897E-03
Tl2             1 F= -.10563659E+03 E0= -.10563469E+03  d E =-.380432E-02
```

A phase's energy is its E0 over its atoms, and its formation energy is that less the pure elements' in the same proportions. For the crystal that is −15.7212 − (0.1429 × (−24.5608) + 0.0238 × (−5.7087) + 0.0238 × (−52.8173) + 0.1429 × (−8.5581) + 0.0952 × (−50.3859) + 0.5714 × (−5.9489)) = −1.398 eV per atom.

| Phase | Space group | Energy (eV/atom) | Formation energy (eV/atom) | In the learned potential | Source | Wall time |
|---|---|---|---|---|---|---|
| Cl | Cmce | −5.9489 | 0.000 | 0.000 | DFT | 3 min on 16 CPU cores, with the cell's relaxation |
| Tl₂Cl₃ | Pnma | −25.7031 | −1.007 | −0.914 | DFT, in PET-MAD's cell | 50 min on 60 CPU cores, with the cell held |
| TlCl₂ | I4_1/a | −22.4611 | −0.889 | −0.834 | DFT | 6 min on 16 CPU cores, with the cell's relaxation |
| ZnCl₂ | P4_2/nmc | −8.0867 | −1.268 | −1.333 | DFT | 57 s on 16 CPU cores, with the cell held |
| CsAuCl₄ | C2/c | −17.5186 | −1.062 | −1.000 | DFT | 2 min on 16 CPU cores, with the cell held |
| KAuCl₄ | P2_1/c | −14.3307 | −1.016 | −0.955 | DFT | 7 min on 60 CPU cores, with the cell held |
| TlAuCl₄ | C2/c | −21.8155 | −0.649 | −0.550 | DFT | 9 min on 16 CPU cores, with the cell's relaxation |
| Cs₃Tl₂Cl₉ | R-3c | −18.1280 | −1.495 | −1.451 | DFT | 2 min on 60 CPU cores, with the cell held |
| Cs₂ZnCl₄ | Pnma | −13.5479 | −1.909 | −1.932 | DFT | 3 min on 60 CPU cores, with the cell held |
| KTlCl₄ | I4_1/a | −14.9853 | −1.265 | −1.245 | DFT | 6 min on 16 CPU cores, with the cell's relaxation |
| K₂ZnCl₄ | Pna2_1 | −8.0809 | −1.828 | −1.860 | DFT | 25 min on 60 CPU cores, with the cell held |
| Au | Fm-3m | −50.3859 | 0.000 | 0.000 | DFT | 22 s on 16 CPU cores, with the cell held |
| K | Fm-3m | −5.7087 | 0.000 | 0.000 | DFT | 1 min on 16 CPU cores, with the cell's relaxation |
| Cs | Im-3m | −24.5608 | 0.000 | 0.000 | DFT | 1 min on 16 CPU cores, with the cell's relaxation |
| Tl₃ZnCl₅ | I4/mcm | −23.0528 | −1.191 | −1.133 | DFT | 6 min on 60 CPU cores, with the cell's relaxation |
| Tl₂ZnCl₄ | P2_1 | −20.9172 | −1.205 | −1.164 | DFT | 17 min on 16 CPU cores, with the cell's relaxation |
| CsTl₂ZnCl₅ | I4/mcm | −20.1898 | −1.468 | −1.435 | DFT | 5 min on 60 CPU cores, with the cell's relaxation |
| CsTlZnCl₄ | P2_1/m | −17.2386 | −1.563 | −1.553 | DFT | 4 min on 16 CPU cores, with the cell held |
| Zn | P6_3/mmc | −8.5581 | 0.000 | 0.000 | DFT | 2 min on 16 CPU cores, with the cell's relaxation |
| Tl | P6_3/mmc | −52.8173 | 0.000 | 0.000 | DFT | 3 min on 16 CPU cores, with the cell's relaxation |
| Cs₆KTlZn₆Au₄Cl₂₄ | P1 | −15.7212 | −1.398 |  | DFT |  |

With these settings the crystal lies 41 meV per atom above a mixture of ZnCl₂, CsAuCl₄, KAuCl₄, Cs₂ZnCl₄, Au and CsTlZnCl₄, so no chemical potentials make it stable. A choice has to be made, and the one made here is to raise every other phase by those 41 meV per atom. The crystal then just touches that mixture, and the potentials can move only as far as the mixture's own can. This describes a metastable crystal that is kept from splitting, and a potential can exceed its pure element's by that much.

Writing Δμ for a potential less the pure element's, the crystal requires 0.1429 Δμ(Cs) + 0.0238 Δμ(K) + 0.0238 Δμ(Tl) + 0.1429 Δμ(Zn) + 0.0952 Δμ(Au) + 0.5714 Δμ(Cl) = −1.398 eV. The region's corners are these, in eV.

| Δμ(Cs) | Δμ(K) | Δμ(Tl) | Δμ(Zn) | Δμ(Au) | Δμ(Cl) | Phases that it touches |
|---|---|---|---|---|---|---|
| −4.21 | −3.93 | −1.78 | −2.70 | 0.04 | −0.49 | ZnCl₂, CsAuCl₄, KAuCl₄, Cs₂ZnCl₄, Au, CsTlZnCl₄ |

So the neighbouring phases leave the potentials no room, and there is only one condition, fixed by those rival phases.

### Choosing each defect's site

The small cell has 42 distinct sites, and the widest corners of the atoms' Voronoi cells give 8 distinct voids. Its vectors are (9.503, 0.000, 0.019), (0.070, 9.749, 0.050) and (3.105, 1.938, 13.570) Å.

| Site | Fractional coordinates | In the small cell | Nearest atom (Å) |
|---|---|---|---|
| Cs1 | 0.729 0.016 0.684 | 1 |  |
| Cs2 | 0.783 0.249 0.004 | 1 |  |
| Cs3 | 0.054 0.856 0.946 | 1 |  |
| Cs4 | 0.199 0.986 0.288 | 1 |  |
| Cs5 | 0.965 0.479 0.596 | 1 |  |
| Cs6 | 0.440 0.418 0.365 | 1 |  |
| K1 | 0.416 0.540 0.749 | 1 |  |
| Tl1 | 0.091 0.391 0.139 | 1 |  |
| Zn1 | 0.500 0.850 0.022 | 1 |  |
| Zn2 | 0.842 0.246 0.392 | 1 |  |
| Zn3 | 0.202 0.156 0.681 | 1 |  |
| Zn4 | 0.633 0.895 0.423 | 1 |  |
| Zn5 | 0.367 0.183 0.888 | 1 |  |
| Zn6 | 0.254 0.814 0.580 | 1 |  |
| Au1 | 0.774 0.612 0.893 | 1 |  |
| Au2 | 0.734 0.886 0.174 | 1 |  |
| Au3 | 0.427 0.492 0.042 | 1 |  |
| Au4 | 0.908 0.683 0.282 | 1 |  |
| Cl1 | 0.721 0.657 0.741 | 1 |  |
| Cl2 | 0.239 0.706 0.453 | 1 |  |
| Cl3 | 0.139 0.704 0.727 | 1 |  |
| Cl4 | 0.979 0.167 0.774 | 1 |  |
| Cl5 | 0.834 0.576 0.043 | 1 |  |
| Cl6 | 0.519 0.767 0.179 | 1 |  |
| Cl7 | 0.396 0.696 0.944 | 1 |  |
| Cl8 | 0.705 0.941 0.930 | 1 |  |
| Cl9 | 0.190 0.334 0.910 | 1 |  |
| Cl10 | 0.582 0.286 0.827 | 1 |  |
| Cl11 | 0.442 0.294 0.145 | 1 |  |
| Cl12 | 0.331 0.022 0.031 | 1 |  |
| Cl13 | 0.078 0.310 0.372 | 1 |  |
| Cl14 | 0.693 0.308 0.525 | 1 |  |
| Cl15 | 0.778 0.331 0.253 | 1 |  |
| Cl16 | 0.131 0.685 0.179 | 1 |  |
| Cl17 | 0.514 0.048 0.345 | 1 |  |
| Cl18 | 0.939 0.022 0.151 | 1 |  |
| Cl19 | 0.848 0.998 0.431 | 1 |  |
| Cl20 | 0.694 0.671 0.400 | 1 |  |
| Cl21 | 0.497 0.830 0.585 | 1 |  |
| Cl22 | 0.344 0.032 0.776 | 1 |  |
| Cl23 | 0.173 0.036 0.555 | 1 |  |
| Cl24 | 0.304 0.362 0.615 | 1 |  |
| void 1 | 0.947 0.785 0.572 | 1 | 2.96 |
| void 2 | 0.464 0.118 0.538 | 1 | 2.83 |
| void 3 | 0.992 0.448 0.800 | 1 | 2.82 |
| void 4 | 0.940 0.725 0.470 | 1 | 2.81 |
| void 5 | 0.844 0.733 0.540 | 1 | 2.8 |
| void 6 | 0.939 0.204 0.577 | 1 | 2.74 |
| void 7 | 0.928 0.890 0.779 | 1 | 2.74 |
| void 8 | 0.125 0.584 0.971 | 1 | 2.72 |

Every vacancy, interstitial and antisite was first relaxed, shaken and neutral, in the potential PET-MAD, with the far atoms held, and the lowest site of each kind went on to DFT. Cations and anions were put on one another's sites only where their electronegativities are close. Such a potential knows no charge states, so a charged defect may prefer another site. The table gives the energy that it returned for each, in eV, with a star where the relaxation hadn't ended. The perfect supercell's was −283.384.

| Defect | Sites | Chosen |
|---|---|---|
| Cs vacancy | Cs1 −278.276; Cs2 −278.356; Cs3 −278.431; Cs4 −278.312; Cs5 −278.221; Cs6 −278.097 | Cs3 |
| Cs interstitial | void 1 −285.758; void 2 −285.815; void 3 −286.177; void 4 −285.747; void 5 −285.755; void 6 −285.735*; void 7 −285.540*; void 8 −285.483* | void 3 |
| Cs-on-K antisite | K1 −283.115 | K1 |
| Cs-on-Tl antisite | Tl1 −283.748 | Tl1 |
| Cs-on-Zn antisite | Zn1 −282.911; Zn2 −282.397; Zn3 −282.829; Zn4 −282.739*; Zn5 −282.753; Zn6 −282.473 | Zn1 |
| Cs-on-Au antisite | Au1 −283.240*; Au2 −283.632; Au3 −283.338*; Au4 −283.704 | Au4 |
| K vacancy | K1 −278.307 | K1 |
| K interstitial | void 1 −286.243; void 2 −286.533; void 3 −286.646; void 4 −286.215; void 5 −286.219; void 6 −285.852*; void 7 −286.144; void 8 −286.103 | void 3 |
| K-on-Cs antisite | Cs1 −283.414; Cs2 −283.433; Cs3 −283.359; Cs4 −283.312; Cs5 −283.345; Cs6 −283.263 | Cs2 |
| K-on-Tl antisite | Tl1 −283.952 | Tl1 |
| K-on-Zn antisite | Zn1 −283.653; Zn2 −283.063; Zn3 −283.212; Zn4 −283.374; Zn5 −283.392; Zn6 −283.081 | Zn1 |
| K-on-Au antisite | Au1 −283.517; Au2 −284.078; Au3 −283.912*; Au4 −284.000 | Au2 |
| Tl vacancy | Tl1 −279.095 | Tl1 |
| Tl interstitial | void 1 −285.581; void 2 −285.767; void 3 −286.131; void 4 −285.544; void 5 −285.558; void 6 −285.284*; void 7 −285.512; void 8 −285.510 | void 3 |
| Tl-on-Cs antisite | Cs1 −282.718; Cs2 −282.807; Cs3 −282.716; Cs4 −282.662; Cs5 −282.674; Cs6 −282.618 | Cs2 |
| Tl-on-K antisite | K1 −282.639 | K1 |
| Tl-on-Zn antisite | Zn1 −283.125*; Zn2 −282.651; Zn3 −282.659; Zn4 −283.016*; Zn5 −282.792; Zn6 −282.478 | Zn1 |
| Tl-on-Au antisite | Au1 −283.017; Au2 −283.572; Au3 −283.305; Au4 −283.450 | Au2 |
| Zn vacancy | Zn1 −278.675*; Zn2 −277.453; Zn3 −277.590; Zn4 −278.658*; Zn5 −278.038; Zn6 −277.680 | Zn1 |
| Zn interstitial | void 1 −282.983; void 2 −283.017; void 3 −283.785*; void 4 −283.457*; void 5 −283.225*; void 6 −282.564; void 7 −282.968; void 8 −283.157* | void 3 |
| Zn-on-Cs antisite | Cs1 −280.048*; Cs2 −279.981*; Cs3 −279.911*; Cs4 −279.956*; Cs5 −280.435; Cs6 −279.542* | Cs5 |
| Zn-on-K antisite | K1 −280.468 | K1 |
| Zn-on-Tl antisite | Tl1 −281.320* | Tl1 |
| Zn-on-Au antisite | Au1 −282.257; Au2 −282.225; Au3 −282.226; Au4 −282.357 | Au4 |
| Au vacancy | Au1 −279.103; Au2 −279.665; Au3 −279.906; Au4 −279.583 | Au3 |
| Au interstitial | void 1 −284.595; void 2 −285.087; void 3 −285.434; void 4 −285.143; void 5 −284.671; void 6 −284.571; void 7 −284.987; void 8 −285.291* | void 3 |
| Au-on-Cs antisite | Cs1 −281.248*; Cs2 −281.301; Cs3 −281.425*; Cs4 −281.153; Cs5 −281.224*; Cs6 −280.788 | Cs3 |
| Au-on-K antisite | K1 −281.115 | K1 |
| Au-on-Tl antisite | Tl1 −282.149* | Tl1 |
| Au-on-Zn antisite | Zn1 −282.928; Zn2 −282.414; Zn3 −282.547; Zn4 −282.950; Zn5 −282.848; Zn6 −282.541 | Zn4 |
| Cl vacancy | Cl1 −278.717; Cl2 −278.693; Cl3 −278.774; Cl4 −278.836; Cl5 −278.679; Cl6 −278.181; Cl7 −278.888; Cl8 −278.736; Cl9 −278.701; Cl10 −278.595; Cl11 −278.252; Cl12 −278.752; Cl13 −278.932; Cl14 −278.916; Cl15 −279.075; Cl16 −278.849*; Cl17 −278.721; Cl18 −279.150*; Cl19 −278.592; Cl20 −278.764; Cl21 −278.790; Cl22 −278.461; Cl23 −278.646; Cl24 −278.636 | Cl18 |
| Cl interstitial | void 1 −285.560; void 2 −285.321; void 3 −284.975; void 4 −285.104; void 5 −285.155; void 6 −284.926*; void 7 −284.989; void 8 −284.966 | void 1 |

Together these 162 relaxations took 4 min of wall time on 60 CPU cores.

### How a charged supercell is read

A charged supercell has a neutralising background, and its charge meets its own images. The correction is that of Kumagai and Oba: the energy of a point charge's lattice in the permittivity above is taken away, and so is q times the constant by which the potential at the far atoms differs from that point charge's. The scatter about that constant, to which strain, shifted layers and any carrier held far from the defect also add, goes into the error bar. One thing is added to their method. A host atom whose potential misses the far atoms' median by over 1.5 V, and five times their median miss, has usually changed its charge or its bonds. So it and its nearest neighbours aren't counted among the far atoms.

Each defect's orbitals are measured from the perfect supercell's highest filled level, −0.091 eV, after aligning the two cells' mean potentials. Those well inside its gap, which ends at 3.61 eV on this scale, are listed, with the last filled and first empty ones. That highest level isn't E_v, since the supercell's one k-point misses the true band edges. In the same functional those lie at 0.01 and 3.56 eV on this scale. Atoms are numbered as in each supercell.

An orbital spans 1/Σw² atoms, where w are its shares in the atoms' spheres. The perfect supercell's highest filled and lowest empty orbitals span 7.6 and 18.3. A carrier counts as gone to a band if its orbital spans over 40% as many atoms as that band's, and lies no more than 0.35 eV into the gap from it. If the orbital closely resembles the band's own, twice that depth is allowed. An orbital that spans at most 12 atoms, and is centred within 3.2 Å of the defect, always counts as the defect's own. So does one that is mostly on a single ion, or whose band's edge is itself a level of single ions.

### The defects, one by one

Each energy's error bar adds these in quadrature, in this order: its change with the second sampling of k, the charge times the scatter of the far atoms' potentials, and the energy that the optimiser still expected to gain, or that of the last three steps where a large force was left. The sum goes up to the next 0.01 eV, unless it's within 0.003 eV of the one below, and is never under 0.01 eV. In VASP's lines F is the free energy and E0 the energy without smearing, which is the one used, and the count of steps starts again whenever the program did. Each defect's first charges were guessed from its ions' nominal charges or valence electrons, and go up to three steps towards neutral or just past it. The cheaper defects at least got a further charge where the last had a half-filled level or lost a carrier to a band, and some a second start where two charges had relaxed to different structures. Where a cation can lose or gain a lone pair, a charge two away from the nominal one was also started that way, though its carriers may have ended elsewhere, as its orbitals show. A transition level's error bar is found in the same way, from the difference of its two states' changes with k and from their other parts, over the change of charge.

The nominal charges, +1 for Cs, +1 for K, +1 for Tl, +2 for Zn, +1 for Au and −1 for Cl, balance the formula and choose the charges and dopants that are tried. They needn't be the ions' real ones.

#### The Cs vacancy, on site Cs3

##### Charge 0

VASP printed this energy after each step of the relaxation, in eV, and then these last iterations.

```
   1 F= -.12905718E+04 E0= -.12905688E+04  d E =-.594473E-02  mag=     1.0043
   1 F= -.12907580E+04 E0= -.12907564E+04  d E =-.129076E+04  mag=     0.9994
   2 F= -.12908663E+04 E0= -.12908648E+04  d E =-.129087E+04  mag=     0.9994
   3 F= -.12909085E+04 E0= -.12909076E+04  d E =-.129091E+04  mag=     0.9996
   4 F= -.12909367E+04 E0= -.12909363E+04  d E =-.129094E+04  mag=     1.0030
   5 F= -.12909534E+04 E0= -.12909531E+04  d E =-.129095E+04  mag=     1.0005
   6 F= -.12909681E+04 E0= -.12909680E+04  d E =-.129097E+04  mag=     1.0008
   7 F= -.12909782E+04 E0= -.12909782E+04  d E =-.129098E+04  mag=     0.9996
   8 F= -.12909862E+04 E0= -.12909862E+04  d E =-.129099E+04  mag=     0.9997
   9 F= -.12909931E+04 E0= -.12909931E+04  d E =-.129099E+04  mag=     1.0001
  10 F= -.12910005E+04 E0= -.12910005E+04  d E =-.129100E+04  mag=     1.0005
  11 F= -.12910046E+04 E0= -.12910046E+04  d E =-.129100E+04  mag=     0.9994
  12 F= -.12910080E+04 E0= -.12910080E+04  d E =-.129101E+04  mag=     0.9997
  13 F= -.12909945E+04 E0= -.12909945E+04  d E =-.129099E+04  mag=     0.9992
  14 F= -.12910139E+04 E0= -.12910139E+04  d E =-.129101E+04  mag=     1.0000
  15 F= -.12910159E+04 E0= -.12910159E+04  d E =-.129102E+04  mag=     0.9997
  16 F= -.12910183E+04 E0= -.12910183E+04  d E =-.129102E+04  mag=     1.0000
  17 F= -.12910179E+04 E0= -.12910179E+04  d E =-.129102E+04  mag=     0.9999
  18 F= -.12910200E+04 E0= -.12910200E+04  d E =-.129102E+04  mag=     0.9999
   1 F= -.12910194E+04 E0= -.12910194E+04  d E =-.276902E-21  mag=     1.0000

       N       E                     dE             d eps       ncg     rms          rms(c)
...
DAV:   5    -0.129102320848E+04    0.12271E-02   -0.26502E-02  2025   0.427E-01    0.508E-01
DAV:   6    -0.129102146956E+04    0.17389E-02   -0.32385E-03  1965   0.214E-01    0.222E-01
DAV:   7    -0.129101986486E+04    0.16047E-02   -0.22918E-03  2070   0.248E-01    0.824E-02
DAV:   8    -0.129101952056E+04    0.34430E-03   -0.18480E-03  1740   0.145E-01    0.950E-02
DAV:   9    -0.129101951211E+04    0.84487E-05   -0.18050E-03  1845   0.943E-02    0.737E-02
DAV:  10    -0.129101942767E+04    0.84438E-04   -0.12031E-04   855   0.739E-02
   1 F= -.12910194E+04 E0= -.12910194E+04  d E =-.276902E-21  mag=     1.0000

  free  energy   TOTEN  =     -1291.01942767 eV
  energy  without entropy=    -1291.01942767  energy(sigma->0) =    -1291.01942767
```

It started from PET-MAD's structure, with the bonds round one or two ions bent to hold the extra charge, slightly shaken. In 20 steps F fell by 0.45 eV, E0 ended at −1291.0194 eV, and the largest force ended at 0.055 eV/Å. The cell's moment is 1.00 μB. The relaxation and the second sampling of k took 26 min of wall time on 60 CPU cores.

Its atoms are Cl 1 to 48, K 49 to 50, Zn 51 to 62, Cs 63 to 73, Au 74 to 81 and Tl 82 to 83. These are the relaxed atoms nearest to the defect, and any others that moved far or hold much spin, with the moments that VASP found in their spheres.

| Atom | From the defect (Å) | Offset x, y, z (Å) | Moved (Å) | Moment (μB) |
|---|---|---|---|---|
| Cl29 | 2.86 | −1.25 −2.32 1.11 | 0.61 | 0.03 |
| Cl18 | 2.90 | −0.31 1.55 2.43 | 0.62 | 0.07 |
| Cl46 | 3.23 | 1.95 1.40 −2.16 | 0.33 | 0.00 |
| Cl32 | 3.27 | −3.17 0.76 0.17 | 0.42 | 0.09 |
| Cl7 | 3.40 | 3.07 −1.45 0.12 | 0.24 | 0.00 |
| Au79 | 3.42 | −2.11 0.18 2.69 | 0.74 | 0.34 |
| Au78 | 3.55 | −2.54 −2.35 −0.77 | 0.30 | 0.03 |
| Cl3 | 3.56 | 0.01 −1.89 −3.01 | 0.12 | 0.00 |
| Cl36 | 3.69 | 2.90 1.92 1.24 | 0.13 | 0.00 |
| Cl16 | 3.97 | 1.53 −1.29 3.43 | 0.27 | 0.04 |
| Zn61 | 4.15 | 2.67 3.09 −0.73 | 0.17 | 0.00 |
| Cl4 | 4.19 | −1.41 3.07 −2.48 | 0.44 | 0.00 |
| Zn59 | 4.33 | 0.46 2.47 −3.53 | 0.17 | 0.00 |
| Zn51 | 4.52 | 4.39 0.19 1.07 | 0.14 | 0.00 |
| Au81 | 4.68 | −0.45 −1.08 4.53 | 0.14 | 0.18 |
| Cl30 | 5.28 | −4.24 −0.83 3.03 | 0.47 | 0.03 |
| Cl17 | 6.73 | −3.76 2.39 5.04 | 0.48 | 0.01 |

VASP's levels round the last filled one were these, in eV.

```
 spin component 1
 k-point     1 :       0.2300   -0.2300    0.2500
  band No.  band energies     occupation
    349      -0.4619      1.00000
    350      -0.4429      1.00000
    351      -0.4263      1.00000
    352      -0.4115      1.00000
    353      -0.3371      1.00000
    354      -0.2352      1.00000
    355       3.1361      0.00000
    356       3.5979      0.00000
    357       3.7825      0.00000
    358       3.9169      0.00000
    359       4.0101      0.00000
    360       4.0661      0.00000
 spin component 2
 k-point     1 :       0.2300   -0.2300    0.2500
  band No.  band energies     occupation
    348      -0.4660      1.00000
    349      -0.4548      1.00000
    350      -0.4284      1.00000
    351      -0.4152      1.00000
    352      -0.3248      1.00000
    353      -0.2351      1.00000
    354       0.0434      0.00000
    355       3.2454      0.00000
    356       3.6283      0.00000
    357       3.7913      0.00000
    358       3.9247      0.00000
    359       4.0350      0.00000
```

The mean potential at the atoms differs from the perfect cell's so that +0.147 eV is added to each, and the perfect cell's highest filled level, −0.091 eV, is taken away. The shares are from VASP's projections on the atoms.

| Spin | Band | Level (eV) | Filling | Atoms spanned | Largest shares |
|---|---|---|---|---|---|
| up | 354 | 0.00 | 1.00 | 5 | Au75 38%, Au77 21%, Au74 7% |
| up | 355 | 3.37 | 0.00 | 7.8 | Au79 25%, Au81 20%, Cl18 10% |
| down | 353 | 0.00 | 1.00 | 4.9 | Au75 38%, Au77 21%, Au74 7% |
| down | 354 | 0.28 | 0.00 | 4.4 | Au79 40%, Au81 22%, Cl32 9% |
| down | 355 | 3.48 | 0.00 | 10.2 | Au79 20%, Au81 18%, Cl18 8% |

The orbital that holds the hole, or part of it, spans 4.4 atoms and lies near the valence band's edge, so the hole has gone to the band. From this start the defect doesn't localise that carrier, so this isn't counted as a charge state of its own. The carrier is taken as free, which leaves out any weaker binding.

##### Charge −1

VASP printed this energy after each step of the relaxation, in eV, and then these last iterations.

```
   1 F= -.12908194E+04 E0= -.12908194E+04  d E =-.374591E-33
   1 F= -.12909156E+04 E0= -.12909156E+04  d E =-.129092E+04
   2 F= -.12909828E+04 E0= -.12909828E+04  d E =-.129098E+04
   3 F= -.12910076E+04 E0= -.12910076E+04  d E =-.129101E+04
   4 F= -.12910282E+04 E0= -.12910282E+04  d E =-.129103E+04
   5 F= -.12910394E+04 E0= -.12910394E+04  d E =-.129104E+04
   6 F= -.12910460E+04 E0= -.12910460E+04  d E =-.129105E+04
   7 F= -.12910536E+04 E0= -.12910536E+04  d E =-.129105E+04
   8 F= -.12910568E+04 E0= -.12910568E+04  d E =-.129106E+04
   9 F= -.12910600E+04 E0= -.12910600E+04  d E =-.129106E+04
   1 F= -.12910614E+04 E0= -.12910614E+04  d E =-.300042E-18
   1 F= -.12910177E+04 E0= -.12910177E+04  d E =-.342866E-16
   1 F= -.12910621E+04 E0= -.12910621E+04  d E =-.254826E-14

       N       E                     dE             d eps       ncg     rms          rms(c)
...
DAV:   7    -0.129106580891E+04    0.33243E-01   -0.20813E-01   824   0.946E-01    0.755E-01
DAV:   8    -0.129106437741E+04    0.14315E-02   -0.30950E-02   768   0.514E-01    0.573E-01
DAV:   9    -0.129106286468E+04    0.15127E-02   -0.17781E-02  1000   0.449E-01    0.229E-01
DAV:  10    -0.129106196630E+04    0.89837E-03   -0.45059E-03   992   0.361E-01    0.130E-01
DAV:  11    -0.129106208683E+04   -0.12053E-03   -0.53963E-03   824   0.177E-01    0.154E-01
DAV:  12    -0.129106206493E+04    0.21904E-04   -0.12898E-03   696   0.901E-02
   1 F= -.12910621E+04 E0= -.12910621E+04  d E =-.254826E-14

  free  energy   TOTEN  =     -1291.06206493 eV
  energy  without entropy=    -1291.06206493  energy(sigma->0) =    -1291.06206493
```

At this charge every ion could keep its nominal one. It started from the perfect crystal's positions, slightly shaken. In 13 steps F fell by 0.24 eV, E0 ended at −1291.0621 eV, and the largest force ended at 0.050 eV/Å. Its electrons are even in number, and this run had no unpaired spins. The relaxation and the second sampling of k took 31 min of wall time on 16 CPU cores.

Its atoms are Cl 1 to 48, K 49 to 50, Zn 51 to 62, Cs 63 to 73, Au 74 to 81 and Tl 82 to 83. These are the relaxed atoms nearest to the defect, and any others that moved far.

| Atom | From the defect (Å) | Offset x, y, z (Å) | Moved (Å) |
|---|---|---|---|
| Cl29 | 3.05 | −1.46 −2.39 1.20 | 0.37 |
| Cl46 | 3.22 | 1.95 1.35 −2.18 | 0.33 |
| Cl32 | 3.37 | −3.28 0.73 −0.24 | 0.09 |
| Cl18 | 3.38 | −0.36 1.86 2.80 | 0.16 |
| Cl7 | 3.48 | 3.12 −1.53 0.10 | 0.18 |
| Cl3 | 3.57 | 0.01 −1.88 −3.03 | 0.11 |
| Cl36 | 3.64 | 2.89 1.83 1.24 | 0.09 |
| Au78 | 3.65 | −2.63 −2.42 −0.75 | 0.20 |
| Au79 | 3.84 | −2.26 0.62 3.05 | 0.13 |
| Zn61 | 4.08 | 2.65 3.01 −0.73 | 0.19 |
| Cl16 | 4.14 | 1.71 −1.26 3.55 | 0.45 |
| Cl4 | 4.23 | −1.41 3.06 −2.56 | 0.48 |
| Zn59 | 4.35 | 0.49 2.47 −3.55 | 0.14 |
| Cs64 | 4.44 | −2.20 3.79 0.74 | 0.21 |

VASP's levels round the last filled one were these, in eV.

```
 k-point     1 :       0.2300   -0.2300    0.2500
  band No.  band energies     occupation
    349      -0.4427      2.00000
    350      -0.3220      2.00000
    351      -0.3124      2.00000
    352      -0.2377      2.00000
    353      -0.2139      2.00000
    354      -0.0824      2.00000
    355       3.4162      0.00000
    356       3.7344      0.00000
    357       3.8661      0.00000
    358       3.9441      0.00000
    359       4.0517      0.00000
    360       4.1182      0.00000
```

The mean potential at the atoms differs from the perfect cell's so that +0.124 eV is added to each, and the perfect cell's highest filled level, −0.091 eV, is taken away. The shares are from VASP's projections on the atoms.

| Band | Level (eV) | Filling | Atoms spanned | Largest shares |
|---|---|---|---|---|
| 354 | 0.13 | 1.00 | 6 | Au79 30%, Au78 19%, Cl29 14% |
| 355 | 3.63 | 0.00 | 15.3 | Au75 15%, Au77 14%, Cl20 6% |

VASP's potentials at the atoms were these, in eV.

```
       1 -97.6586       2 -97.3811       3 -97.1586       4 -97.2166       5 -97.6272
       6 -98.6167       7 -98.7131       8 -97.6018       9 -97.5240      10 -97.4321
      11 -97.7348      12 -98.4153      13 -97.4229      14 -97.2435      15 -97.2768
      16 -97.6960      17 -97.3185      18 -97.3409      19 -98.2369      20 -98.7672
      21 -98.2288      22 -98.3505      23 -98.1273      24 -97.4309      25 -97.5135
      26 -97.4987      27 -97.4771      28 -97.4484      29 -97.2647      30 -98.5719
      31 -98.9125      32 -97.4096      33 -97.4793      34 -97.4116      35 -97.9115
      36 -98.1553      37 -97.4900      38 -97.2836      39 -97.2705      40 -98.0072
      41 -97.4096      42 -97.7491      43 -98.2428      44 -98.6808      45 -98.2326
      46 -98.1531      47 -98.0821      48 -97.3125      49 -15.4541      50 -15.4508
      51 -43.7816      52 -43.2909      53 -43.5415      54 -43.7690      55 -43.6122
      56 -43.3659      57 -43.8133      58 -43.2958      59 -43.3704      60 -43.7182
      61 -43.4810      62 -43.5297      63 -54.7534      64 -54.5697      65 -54.7871
      66 -54.9306      67 -54.9021      68 -54.8565      69 -54.7676      70 -54.9865
      71 -54.9280      72 -54.9531      73 -54.8712      74 -76.6855      75 -76.8984
      76 -77.0661      77 -77.0109      78 -76.3708      79 -76.5813      80 -77.1691
      81 -76.8020      82 -93.6704      83 -93.8687
```

The point-charge model gives +0.246 eV for the images. Beyond 6.78 Å the 40 far atoms' potentials differ from the model's by +0.107 V, with a scatter of 0.034 V. So E_corr = 0.246 − (−1)(0.107) = +0.353 eV.

E_defect − E_perfect = −1291.0621 − (−1320.6135) = 29.551 eV.

With the second sampling of k the same atoms gave this.

```
   1 F= -.12910638E+04 E0= -.12910638E+04  d E =-.488857E-15
```

There the difference is −1291.0638 − (−1320.6149) = 29.551 eV. The error bar is √(0.000² + 0.034² + 0.001²), which is rounded to 0.04 eV.

Against the pure elements, with E_F = 0, E_f = 29.551 + (0.353) + (−24.561) + (−1)(−0.590) = 5.93 ± 0.04 eV. It becomes 5.93 + (−4.21) = 1.73 eV when fixed by the rival phases.

##### Its transition levels

Only charge −1 counts as a state of its own, so no level is found.

#### The Cs interstitial, from void 3

##### Charge +1

VASP printed this energy after each step of the relaxation, in eV, and then these last iterations.

```
   1 F= -.13488214E+04 E0= -.13488214E+04  d E =-.743431E-30
   1 F= -.13489288E+04 E0= -.13489288E+04  d E =-.134893E+04
   2 F= -.13489904E+04 E0= -.13489904E+04  d E =-.134899E+04
   3 F= -.13490218E+04 E0= -.13490218E+04  d E =-.134902E+04
   4 F= -.13490406E+04 E0= -.13490406E+04  d E =-.134904E+04
   5 F= -.13490569E+04 E0= -.13490569E+04  d E =-.134906E+04
   6 F= -.13490704E+04 E0= -.13490704E+04  d E =-.134907E+04
   7 F= -.13490731E+04 E0= -.13490731E+04  d E =-.134907E+04
   8 F= -.13490804E+04 E0= -.13490804E+04  d E =-.134908E+04
   9 F= -.13490834E+04 E0= -.13490834E+04  d E =-.134908E+04
  10 F= -.13490874E+04 E0= -.13490874E+04  d E =-.134909E+04
  11 F= -.13490861E+04 E0= -.13490861E+04  d E =-.134909E+04
  12 F= -.13490937E+04 E0= -.13490937E+04  d E =-.134909E+04
  13 F= -.13490949E+04 E0= -.13490949E+04  d E =-.134909E+04
  14 F= -.13490972E+04 E0= -.13490972E+04  d E =-.134910E+04
  15 F= -.13490980E+04 E0= -.13490980E+04  d E =-.134910E+04
   1 F= -.13490987E+04 E0= -.13490987E+04  d E =-.413726E-27
   1 F= -.13490411E+04 E0= -.13490411E+04  d E =-.507447E-23
   1 F= -.13490970E+04 E0= -.13490970E+04  d E =-.617731E-28

       N       E                     dE             d eps       ncg     rms          rms(c)
...
DAV:   8    -0.134910112048E+04   -0.54488E-03   -0.65843E-02   784   0.617E-01    0.711E-01
DAV:   9    -0.134909822807E+04    0.28924E-02   -0.19239E-02   984   0.409E-01    0.347E-01
DAV:  10    -0.134909715620E+04    0.10719E-02   -0.88143E-03  1128   0.496E-01    0.176E-01
DAV:  11    -0.134909737256E+04   -0.21636E-03   -0.80334E-03   808   0.195E-01    0.237E-01
DAV:  12    -0.134909708861E+04    0.28395E-03   -0.15272E-03   768   0.964E-02    0.147E-01
DAV:  13    -0.134909698029E+04    0.10832E-03   -0.38597E-04   480   0.125E-01
   1 F= -.13490970E+04 E0= -.13490970E+04  d E =-.617731E-28

  free  energy   TOTEN  =     -1349.09698029 eV
  energy  without entropy=    -1349.09698029  energy(sigma->0) =    -1349.09698029
```

At this charge every ion could keep its nominal one. It started from PET-MAD's structure, slightly shaken. In 19 steps F fell by 0.28 eV, E0 ended at −1349.0970 eV, and the largest force ended at 0.077 eV/Å. Its electrons are even in number, and this run had no unpaired spins. The relaxation and the second sampling of k took 35 min of wall time on 16 CPU cores.

Its atoms are Cl 1 to 48, K 49 to 50, Zn 51 to 62, Cs 63 to 75, Au 76 to 83 and Tl 84 to 85. These are the relaxed atoms nearest to the defect, and any others that moved far.

| Atom | From the defect (Å) | Offset x, y, z (Å) | Moved (Å) |
|---|---|---|---|
| Cs75 (the defect's) | 0.00 | 0.00 0.00 0.00 |  |
| Cl4 | 3.19 | 0.62 −3.11 0.36 | 0.89 |
| Cl48 | 3.36 | 2.67 −0.79 −1.87 | 0.25 |
| Cl1 | 3.37 | −2.20 2.54 −0.15 | 0.14 |
| Au76 | 3.38 | −1.33 2.39 1.98 | 0.20 |
| Cl33 | 3.43 | 2.79 −0.42 1.95 | 0.13 |
| Cl27 | 3.45 | 1.70 2.95 −0.59 | 0.18 |
| Cl10 | 3.53 | −3.21 −0.99 1.11 | 0.21 |
| Zn59 | 3.83 | 2.28 −2.86 −1.12 | 0.33 |
| Cs67 | 3.84 | −0.88 1.60 −3.37 | 1.73 |
| Cl14 | 4.20 | −2.79 −1.18 −2.92 | 0.54 |
| Cs64 | 4.24 | −1.12 −1.14 3.92 | 0.68 |
| Cl5 | 4.54 | −0.27 2.17 3.98 | 0.12 |
| Cs63 | 4.66 | −2.34 −3.93 −0.92 | 0.13 |
| Cl26 | 5.38 | 2.20 2.46 −4.25 | 0.42 |
| Cs65 | 6.13 | 1.64 −5.27 2.68 | 0.34 |
| Cl20 | 6.70 | −3.79 1.86 −5.20 | 0.42 |
| Cl11 | 6.71 | −3.96 −0.26 5.41 | 0.37 |
| Au79 | 7.24 | −2.04 1.76 −6.72 | 0.32 |

These pairs are much closer than any of their kind in the perfect crystal: Cs–Cs at 3.84 Å.

VASP's levels round the last filled one were these, in eV.

```
 k-point     1 :       0.2300   -0.2300    0.2500
  band No.  band energies     occupation
    357      -0.3399      2.00000
    358      -0.1747      2.00000
    359      -0.1563      2.00000
    360      -0.1150      2.00000
    361       0.0293      2.00000
    362       0.0957      2.00000
    363       3.6425      0.00000
    364       3.9564      0.00000
    365       4.0716      0.00000
    366       4.2024      0.00000
    367       4.2934      0.00000
    368       4.3343      0.00000
```

The mean potential at the atoms differs from the perfect cell's so that −0.124 eV is added to each, and the perfect cell's highest filled level, −0.091 eV, is taken away. The shares are from VASP's projections on the atoms.

| Band | Level (eV) | Filling | Atoms spanned | Largest shares |
|---|---|---|---|---|
| 362 | 0.06 | 1.00 | 4.8 | Au81 37%, Au83 24%, Au80 5% |
| 363 | 3.61 | 0.00 | 17.6 | Au79 13%, Au77 11%, Au81 10% |

VASP's potentials at the atoms were these, in eV.

```
       1 -97.6162       2 -97.0358       3 -96.9886       4 -97.1305       5 -97.5093
       6 -98.2923       7 -98.6494       8 -97.3547       9 -97.1921      10 -97.3601
      11 -97.7024      12 -98.0766      13 -97.1119      14 -97.1029      15 -97.0385
      16 -97.5456      17 -97.0792      18 -97.3810      19 -97.9778      20 -98.4594
      21 -97.9336      22 -98.0667      23 -97.9426      24 -97.1231      25 -97.2579
      26 -97.2663      27 -97.3525      28 -97.1012      29 -97.2567      30 -98.2724
      31 -98.5510      32 -97.2406      33 -97.3065      34 -97.1182      35 -97.4768
      36 -98.0451      37 -97.1378      38 -96.9784      39 -96.9287      40 -97.7212
      41 -96.9974      42 -97.4212      43 -97.9126      44 -98.3667      45 -97.9935
      46 -97.9557      47 -97.7879      48 -97.2093      49 -15.1000      50 -15.2655
      51 -43.5272      52 -43.0130      53 -43.2056      54 -43.4042      55 -43.3488
      56 -43.0665      57 -43.5144      58 -42.9629      59 -43.1966      60 -43.4103
      61 -43.2837      62 -43.2974      63 -54.4176      64 -54.6328      65 -54.3540
      66 -54.4554      67 -55.2316      68 -54.4584      69 -54.4364      70 -54.3050
      71 -54.6260      72 -54.6014      73 -54.5905      74 -54.3709      75 -54.8943
      76 -76.6970      77 -76.6028      78 -76.8248      79 -76.7866      80 -76.3283
      81 -76.4994      82 -76.7548      83 -76.5712      84 -93.3669      85 -93.5796
```

The point-charge model gives +0.246 eV for the images. Beyond 6.78 Å the 40 far atoms' potentials differ from the model's by −0.082 V, with a scatter of 0.062 V. So E_corr = 0.246 − (+1)(−0.082) = +0.328 eV.

E_defect − E_perfect = −1349.0970 − (−1320.6135) = −28.484 eV.

With the second sampling of k the same atoms gave this.

```
   1 F= -.13490988E+04 E0= -.13490988E+04  d E =-.184475E-31
```

There the difference is −1349.0988 − (−1320.6149) = −28.484 eV. The error bar is √(0.000² + 0.062² + 0.004²), which is rounded to 0.06 eV.

Against the pure elements, with E_F = 0, E_f = −28.484 + (0.328) − (−24.561) + (+1)(−0.590) = −4.18 ± 0.06 eV. It becomes −4.18 − (−4.21) = 0.02 eV when fixed by the rival phases.

##### Charge 0

VASP printed this energy after each step of the relaxation, in eV, and then these last iterations.

```
   1 F= -.13448565E+04 E0= -.13448564E+04  d E =-.113063E-04  mag=     1.0032
   1 F= -.13453409E+04 E0= -.13453409E+04  d E =-.134534E+04  mag=     1.0002
   2 F= -.13455363E+04 E0= -.13455363E+04  d E =-.134554E+04  mag=     1.0004
   3 F= -.13456185E+04 E0= -.13456185E+04  d E =-.134562E+04  mag=     0.9997
   4 F= -.13457544E+04 E0= -.13457544E+04  d E =-.134575E+04  mag=     0.9997
   5 F= -.13454670E+04 E0= -.13454670E+04  d E =-.134547E+04  mag=     1.0001
   6 F= -.13458846E+04 E0= -.13458846E+04  d E =-.134588E+04  mag=     1.0001
   7 F= -.13459915E+04 E0= -.13459915E+04  d E =-.134599E+04  mag=     1.0001
   8 F= -.13461560E+04 E0= -.13461560E+04  d E =-.134616E+04  mag=     0.9999
   9 F= -.13463103E+04 E0= -.13463103E+04  d E =-.134631E+04  mag=     1.0000
  10 F= -.13463959E+04 E0= -.13463959E+04  d E =-.134640E+04  mag=     1.0001
  11 F= -.13464412E+04 E0= -.13464412E+04  d E =-.134644E+04  mag=     1.0000
  12 F= -.13464645E+04 E0= -.13464645E+04  d E =-.134646E+04  mag=     0.9999
  13 F= -.13464789E+04 E0= -.13464789E+04  d E =-.134648E+04  mag=     1.0000
  14 F= -.13464885E+04 E0= -.13464885E+04  d E =-.134649E+04  mag=     1.0001
  15 F= -.13464929E+04 E0= -.13464929E+04  d E =-.134649E+04  mag=     1.0000
  16 F= -.13464975E+04 E0= -.13464975E+04  d E =-.134650E+04  mag=     1.0001
  17 F= -.13464988E+04 E0= -.13464988E+04  d E =-.134650E+04  mag=     0.9999
  18 F= -.13465010E+04 E0= -.13465010E+04  d E =-.134650E+04  mag=     1.0000
   1 F= -.13465013E+04 E0= -.13465013E+04  d E =-.146959E-15  mag=     1.0000

       N       E                     dE             d eps       ncg     rms          rms(c)
...
DAV:   5    -0.134650745845E+04    0.15413E-02   -0.34271E-02  1650   0.408E-01    0.569E-01
DAV:   6    -0.134650493906E+04    0.25194E-02   -0.42354E-03  1695   0.206E-01    0.241E-01
DAV:   7    -0.134650228899E+04    0.26501E-02   -0.34800E-03  2055   0.323E-01    0.101E-01
DAV:   8    -0.134650144875E+04    0.84024E-03   -0.27892E-03  2025   0.233E-01    0.122E-01
DAV:   9    -0.134650141931E+04    0.29442E-04   -0.36335E-03  1935   0.139E-01    0.970E-02
DAV:  10    -0.134650130661E+04    0.11270E-03   -0.42494E-04  1050   0.784E-02
   1 F= -.13465013E+04 E0= -.13465013E+04  d E =-.146959E-15  mag=     1.0000

  free  energy   TOTEN  =     -1346.50130661 eV
  energy  without entropy=    -1346.50130661  energy(sigma->0) =    -1346.50130661
```

It has 1 electron more than the nominal charges would give. It started from PET-MAD's structure, with the bonds round one or two ions bent to hold the extra charge, slightly shaken. In 20 steps F fell by 1.64 eV, E0 ended at −1346.5013 eV, and the largest force ended at 0.033 eV/Å. The cell's moment is 1.00 μB. The relaxation and the second sampling of k took 27 min of wall time on 60 CPU cores.

Its atoms are Cl 1 to 48, K 49 to 50, Zn 51 to 62, Cs 63 to 75, Au 76 to 83 and Tl 84 to 85. These are the relaxed atoms nearest to the defect, and any others that moved far or hold much spin, with the moments that VASP found in their spheres.

| Atom | From the defect (Å) | Offset x, y, z (Å) | Moved (Å) | Moment (μB) |
|---|---|---|---|---|
| Cs75 (the defect's) | 0.00 | 0.00 0.00 0.00 |  | 0.00 |
| Cl4 | 3.19 | 0.29 −3.17 −0.24 | 0.66 | 0.00 |
| Cl33 | 3.30 | 2.83 −0.76 1.52 | 0.30 | 0.00 |
| Cl1 | 3.32 | −2.27 2.26 −0.85 | 0.18 | 0.03 |
| Cl5 | 3.35 | 0.01 1.58 2.96 | 0.67 | 0.11 |
| Cl27 | 3.38 | 1.66 2.75 −1.06 | 0.22 | 0.00 |
| Au76 | 3.42 | −2.09 2.18 1.61 | 0.75 | 0.22 |
| Cl48 | 3.44 | 2.25 −0.88 −2.45 | 0.47 | 0.00 |
| Cl10 | 3.61 | −3.34 −1.29 0.48 | 0.18 | 0.00 |
| Zn59 | 3.95 | 2.01 −2.97 −1.66 | 0.17 | 0.00 |
| Cs67 | 3.96 | −0.92 0.88 −3.75 | 1.26 | 0.00 |
| Cs64 | 4.20 | −1.63 −1.53 3.56 | 1.03 | 0.00 |
| K50 | 4.48 | 4.31 0.92 −0.83 | 0.23 | 0.00 |
| Tl85 | 5.12 | 2.31 0.32 4.55 | 0.08 | 0.01 |
| Zn61 | 5.15 | 4.41 −2.35 1.23 | 0.31 | 0.00 |
| Au78 | 5.21 | −3.56 1.31 3.57 | 0.79 | 0.13 |
| Cl26 | 5.64 | 1.95 2.22 −4.80 | 0.37 | 0.00 |
| Zn51 | 6.13 | −3.58 4.04 2.90 | 0.56 | 0.03 |
| Cl7 | 6.31 | −5.28 2.92 1.84 | 0.43 | 0.11 |
| Cl11 | 6.70 | −4.44 −0.36 5.01 | 0.73 | 0.04 |

These pairs are much closer than any of their kind in the perfect crystal: Zn–Au at 2.71 Å, Zn–Au at 2.81 Å and Cs–Cs at 3.96 Å.

VASP's levels round the last filled one were these, in eV.

```
 spin component 1
 k-point     1 :       0.2300   -0.2300    0.2500
  band No.  band energies     occupation
    358      -0.2112      1.00000
    359      -0.1833      1.00000
    360      -0.0325      1.00000
    361      -0.0048      1.00000
    362       0.0289      1.00000
    363       1.2581      1.00000
    364       3.5996      0.00000
    365       3.9403      0.00000
    366       4.0967      0.00000
    367       4.2317      0.00000
    368       4.3012      0.00000
    369       4.4743      0.00000
 spin component 2
 k-point     1 :       0.2300   -0.2300    0.2500
  band No.  band energies     occupation
    357      -0.2193      1.00000
    358      -0.1683      1.00000
    359      -0.1388      1.00000
    360      -0.0232      1.00000
    361       0.0114      1.00000
    362       0.1410      1.00000
    363       1.7855      0.00000
    364       3.6074      0.00000
    365       3.9531      0.00000
    366       4.1271      0.00000
    367       4.2594      0.00000
    368       4.3239      0.00000
```

The mean potential at the atoms differs from the perfect cell's so that −0.144 eV is added to each, and the perfect cell's highest filled level, −0.091 eV, is taken away. The shares are from VASP's projections on the atoms.

| Spin | Band | Level (eV) | Filling | Atoms spanned | Largest shares |
|---|---|---|---|---|---|
| up | 363 | 1.20 | 1.00 | 5.9 | Au76 30%, Au78 19%, Cl7 13% |
| up | 364 | 3.55 | 0.00 | 14.2 | Au81 18%, Au79 9%, Au83 9% |
| down | 362 | 0.09 | 1.00 | 4.8 | Au78 37%, Au76 25%, Cl11 7% |
| down | 363 | 1.73 | 0.00 | 5.4 | Au76 32%, Au78 20%, Cl5 13% |

E_defect − E_perfect = −1346.5013 − (−1320.6135) = −25.888 eV.

With the second sampling of k the same atoms gave this.

```
   1 F= -.13465032E+04 E0= -.13465032E+04  d E =-.312515E-16  mag=     1.0000
```

There the difference is −1346.5032 − (−1320.6149) = −25.888 eV. The error bar is √(0.000² + 0.002²), which is rounded to 0.01 eV.

Against the pure elements, with E_F = 0, E_f = −25.888 − (−24.561) = −1.33 ± 0.01 eV. It becomes −1.33 − (−4.21) = 2.88 eV when fixed by the rival phases.

##### Charge −1

VASP printed this energy after each step of the relaxation, in eV, and then these last iterations.

```
   1 F= -.13410888E+04 E0= -.13410888E+04  d E =-.201321E-09  mag=    -0.0001
   1 F= -.13421503E+04 E0= -.13421503E+04  d E =-.134215E+04  mag=    -0.0000
   2 F= -.13428826E+04 E0= -.13428826E+04  d E =-.134288E+04  mag=     0.0000
   3 F= -.13428476E+04 E0= -.13428476E+04  d E =-.134285E+04  mag=    -0.0000
   4 F= -.13431420E+04 E0= -.13431420E+04  d E =-.134314E+04  mag=    -0.0000
   5 F= -.13436827E+04 E0= -.13436827E+04  d E =-.134368E+04  mag=    -0.0000
   6 F= -.13441763E+04 E0= -.13441763E+04  d E =-.134418E+04  mag=     0.0000
   7 F= -.13444793E+04 E0= -.13444793E+04  d E =-.134448E+04  mag=     0.0000
   8 F= -.13447740E+04 E0= -.13447740E+04  d E =-.134477E+04  mag=     0.0000
   9 F= -.13450552E+04 E0= -.13450552E+04  d E =-.134506E+04  mag=    -0.0000
  10 F= -.13451714E+04 E0= -.13451714E+04  d E =-.134517E+04  mag=    -0.0000
  11 F= -.13452270E+04 E0= -.13452270E+04  d E =-.134523E+04  mag=    -0.0000
  12 F= -.13452817E+04 E0= -.13452817E+04  d E =-.134528E+04  mag=     0.0000
  13 F= -.13453064E+04 E0= -.13453064E+04  d E =-.134531E+04  mag=    -0.0000
  14 F= -.13453238E+04 E0= -.13453238E+04  d E =-.134532E+04  mag=     0.0000
  15 F= -.13453376E+04 E0= -.13453376E+04  d E =-.134534E+04  mag=    -0.0000
  16 F= -.13453501E+04 E0= -.13453501E+04  d E =-.134535E+04  mag=     0.0000
  17 F= -.13453640E+04 E0= -.13453640E+04  d E =-.134536E+04  mag=     0.0000
  18 F= -.13453732E+04 E0= -.13453732E+04  d E =-.134537E+04  mag=     0.0000
  19 F= -.13453759E+04 E0= -.13453759E+04  d E =-.134538E+04  mag=    -0.0000
  20 F= -.13453899E+04 E0= -.13453899E+04  d E =-.134539E+04  mag=     0.0000
  21 F= -.13453950E+04 E0= -.13453950E+04  d E =-.134539E+04  mag=    -0.0000
  22 F= -.13454027E+04 E0= -.13454027E+04  d E =-.134540E+04  mag=     0.0000
  23 F= -.13454049E+04 E0= -.13454049E+04  d E =-.134540E+04  mag=    -0.0000
  24 F= -.13454092E+04 E0= -.13454092E+04  d E =-.134541E+04  mag=    -0.0000
  25 F= -.13454101E+04 E0= -.13454101E+04  d E =-.134541E+04  mag=     0.0000
  26 F= -.13454139E+04 E0= -.13454139E+04  d E =-.134541E+04  mag=     0.0000
  27 F= -.13454152E+04 E0= -.13454152E+04  d E =-.134542E+04  mag=     0.0000
   1 F= -.13454170E+04 E0= -.13454170E+04  d E =-.100382E-34  mag=    -0.0000
   1 F= -.13454083E+04 E0= -.13454083E+04  d E =-.981711E-21  mag=     0.0000
   1 F= -.13454189E+04 E0= -.13454189E+04  d E =-.199753E-16  mag=     0.0000
   1 F= -.13454172E+04 E0= -.13454172E+04  d E =-.338662E-11  mag=     0.0000

       N       E                     dE             d eps       ncg     rms          rms(c)
...
DAV:   9    -0.134542828749E+04    0.47359E-02   -0.34533E-02  2220   0.563E-01    0.352E-01
DAV:  10    -0.134541959423E+04    0.86933E-02   -0.88044E-03  2220   0.799E-01    0.288E-01
DAV:  11    -0.134541730310E+04    0.22911E-02   -0.17067E-02  2010   0.425E-01    0.238E-01
DAV:  12    -0.134541748696E+04   -0.18386E-03   -0.72515E-03  1680   0.206E-01    0.226E-01
DAV:  13    -0.134541726126E+04    0.22570E-03   -0.88602E-04  1470   0.139E-01    0.114E-01
DAV:  14    -0.134541719184E+04    0.69428E-04   -0.28595E-04  1020   0.960E-02
   1 F= -.13454172E+04 E0= -.13454172E+04  d E =-.338662E-11  mag=     0.0000

  free  energy   TOTEN  =     -1345.41719184 eV
  energy  without entropy=    -1345.41719184  energy(sigma->0) =    -1345.41719184
```

It has 2 electrons more than the nominal charges would give. It started from PET-MAD's structure, with the bonds round one or two ions bent to hold the extra charge, slightly shaken. In 32 steps F fell by 4.33 eV, E0 ended at −1345.4172 eV, and the largest force ended at 0.071 eV/Å. The cell's moment is 0.00 μB. The relaxation and the second sampling of k took 31 min of wall time on 60 CPU cores.

Its atoms are Cl 1 to 48, K 49 to 50, Zn 51 to 62, Cs 63 to 75, Au 76 to 83 and Tl 84 to 85. These are the relaxed atoms nearest to the defect, and any others that moved far or hold much spin, with the moments that VASP found in their spheres.

| Atom | From the defect (Å) | Offset x, y, z (Å) | Moved (Å) | Moment (μB) |
|---|---|---|---|---|
| Cs75 (the defect's) | 0.00 | 0.00 0.00 0.00 |  | 0.00 |
| Cl4 | 3.20 | 0.23 −3.17 −0.38 | 0.47 | 0.00 |
| Cl33 | 3.24 | 2.88 −0.73 1.30 | 0.37 | 0.00 |
| Cl5 | 3.28 | 0.36 1.29 3.00 | 0.93 | 0.00 |
| Cl27 | 3.31 | 1.66 2.63 −1.13 | 0.24 | 0.00 |
| Cl1 | 3.31 | −2.32 1.98 −1.29 | 0.52 | 0.00 |
| Au76 | 3.33 | −2.62 1.75 1.08 | 1.25 | 0.00 |
| Cl48 | 3.56 | 2.27 −0.96 −2.56 | 0.51 | 0.00 |
| Cl10 | 3.74 | −3.40 −1.51 0.39 | 0.08 | 0.00 |
| Cs67 | 4.01 | −0.77 0.56 −3.89 | 1.27 | 0.00 |
| Zn59 | 4.04 | 2.01 −3.04 −1.75 | 0.16 | 0.00 |
| Cs64 | 4.05 | −1.37 −1.70 3.41 | 0.81 | 0.00 |
| K50 | 4.54 | 4.37 0.78 −0.98 | 0.34 | 0.00 |
| Au78 | 4.85 | −3.41 0.88 3.34 | 0.82 | 0.00 |
| K49 | 5.51 | −5.39 1.07 −0.45 | 0.34 | 0.00 |
| Zn51 | 5.59 | −3.44 3.40 2.81 | 1.06 | 0.00 |
| Cs65 | 5.66 | 1.26 −5.11 2.09 | 0.35 | 0.00 |
| Cl26 | 5.68 | 2.03 2.09 −4.88 | 0.42 | 0.00 |
| Cl18 | 6.24 | 0.83 −3.55 5.06 | 0.37 | 0.00 |
| Cl11 | 6.58 | −4.22 −0.62 5.01 | 0.57 | 0.00 |
| Cl7 | 6.65 | −5.61 2.89 2.12 | 0.80 | 0.00 |
| Tl84 | 8.24 | −7.02 0.54 4.30 | 0.47 | 0.00 |
| Cl16 | 9.07 | 2.95 −6.58 5.50 | 0.38 | 0.00 |

These pairs are much closer than any of their kind in the perfect crystal: Zn–Au at 2.53 Å, Au–Au at 2.54 Å, Zn–Au at 2.58 Å and K–Au at 3.24 Å.

VASP's levels round the last filled one were these, in eV. The second spin's were the same.

```
 spin component 1
 k-point     1 :       0.2300   -0.2300    0.2500
  band No.  band energies     occupation
    358      -0.1651      1.00000
    359      -0.1140      1.00000
    360      -0.0683      1.00000
    361      -0.0147      1.00000
    362       0.0687      1.00000
    363       0.5597      1.00000
    364       3.6223      0.00000
    365       3.9987      0.00000
    366       4.1239      0.00000
    367       4.2741      0.00000
    368       4.3374      0.00000
    369       4.5347      0.00000
```

The mean potential at the atoms differs from the perfect cell's so that −0.155 eV is added to each, and the perfect cell's highest filled level, −0.091 eV, is taken away. The shares are from VASP's projections on the atoms.

| Band | Level (eV) | Filling | Atoms spanned | Largest shares |
|---|---|---|---|---|
| 363 | 0.50 | 1.00 | 7.3 | Au78 21%, Au76 19%, Cl7 18% |
| 364 | 3.56 | 0.00 | 13.4 | Au81 20%, Au79 10%, Cl18 7% |

VASP's potentials at the atoms were these, in eV.

```
       1 -97.2127       2 -97.1455       3 -97.1148       4 -97.3186       5 -96.0667
       6 -97.9174       7 -96.6696       8 -96.8749       9 -97.3248      10 -97.4004
      11 -97.2425      12 -98.2169      13 -97.0409      14 -97.0969      15 -97.0013
      16 -97.4809      17 -97.2238      18 -97.5361      19 -98.0189      20 -98.5184
      21 -97.9650      22 -98.2011      23 -98.0576      24 -97.2975      25 -97.4748
      26 -97.4567      27 -97.4794      28 -97.3032      29 -97.3846      30 -98.5389
      31 -98.6687      32 -97.4444      33 -97.1354      34 -97.1177      35 -97.4689
      36 -96.7705      37 -97.1555      38 -97.1504      39 -96.9277      40 -97.5790
      41 -97.1616      42 -97.4366      43 -98.0682      44 -98.5542      45 -98.1208
      46 -97.8497      47 -97.8848      48 -97.4836      49 -15.0857      50 -15.4203
      51 -42.7596      52 -43.0860      53 -43.4013      54 -43.5255      55 -43.4745
      56 -43.1801      57 -43.7346      58 -43.0436      59 -43.3369      60 -43.5887
      61 -42.9633      62 -43.4600      63 -54.5298      64 -54.7356      65 -54.2095
      66 -54.4328      67 -55.0241      68 -54.5622      69 -54.4937      70 -54.4738
      71 -54.6318      72 -54.7396      73 -54.7953      74 -54.7015      75 -54.6018
      76 -76.1968      77 -76.5269      78 -76.1346      79 -76.7342      80 -76.4656
      81 -76.7845      82 -76.8395      83 -76.6297      84 -93.2915      85 -93.1892
```

The point-charge model gives +0.246 eV for the images. Beyond 6.78 Å the 40 far atoms' potentials differ from the model's by −0.159 V, with a scatter of 0.145 V. So E_corr = 0.246 − (−1)(−0.159) = +0.087 eV.

E_defect − E_perfect = −1345.4172 − (−1320.6135) = −24.804 eV.

With the second sampling of k the same atoms gave this.

```
   1 F= -.13454203E+04 E0= -.13454203E+04  d E =-.858118E-22  mag=     0.0000
```

There the difference is −1345.4204 − (−1320.6149) = −24.805 eV. The error bar is √(0.002² + 0.145² + 0.005²), which is rounded to 0.15 eV.

Against the pure elements, with E_F = 0, E_f = −24.804 + (0.087) − (−24.561) + (−1)(−0.590) = 0.43 ± 0.15 eV. It becomes 0.43 − (−4.21) = 4.64 eV when fixed by the rival phases.

##### Its transition levels

Its lowest states cross where E_F = (0.43 − (−4.18))/2 = 2.31 eV, from +1 to −1.

#### The Cs-on-K antisite, on site K1

##### Charge +2, started with one Tl oxidised by two

VASP printed this energy after each step of the relaxation, in eV, and then these last iterations.

```
   1 F= -.13379405E+04 E0= -.13379338E+04  d E =-.134102E-01
   1 F= -.13389870E+04 E0= -.13389805E+04  d E =-.133899E+04
   2 F= -.13390926E+04 E0= -.13390862E+04  d E =-.133909E+04
   3 F= -.13391913E+04 E0= -.13391858E+04  d E =-.133919E+04
   4 F= -.13392458E+04 E0= -.13392419E+04  d E =-.133925E+04
   5 F= -.13392778E+04 E0= -.13392746E+04  d E =-.133928E+04
   6 F= -.13393075E+04 E0= -.13393049E+04  d E =-.133931E+04
   7 F= -.13393277E+04 E0= -.13393259E+04  d E =-.133933E+04
   8 F= -.13393471E+04 E0= -.13393456E+04  d E =-.133935E+04
   9 F= -.13393621E+04 E0= -.13393607E+04  d E =-.133936E+04
  10 F= -.13393745E+04 E0= -.13393734E+04  d E =-.133937E+04
  11 F= -.13393822E+04 E0= -.13393814E+04  d E =-.133938E+04
  12 F= -.13393899E+04 E0= -.13393892E+04  d E =-.133939E+04
  13 F= -.13393970E+04 E0= -.13393962E+04  d E =-.133940E+04
  14 F= -.13394024E+04 E0= -.13394017E+04  d E =-.133940E+04
  15 F= -.13394072E+04 E0= -.13394064E+04  d E =-.133941E+04
  16 F= -.13394100E+04 E0= -.13394093E+04  d E =-.133941E+04
  17 F= -.13394133E+04 E0= -.13394125E+04  d E =-.133941E+04
  18 F= -.13394150E+04 E0= -.13394142E+04  d E =-.133941E+04
   1 F= -.13394154E+04 E0= -.13394147E+04  d E =-.144204E-02

       N       E                     dE             d eps       ncg     rms          rms(c)
...
DAV:   6    -0.133941919257E+04   -0.75988E-02   -0.18133E-01   776   0.459E-01    0.185E+00
DAV:   7    -0.133941692815E+04    0.22644E-02   -0.14503E-01   776   0.307E-01    0.154E+00
DAV:   8    -0.133941919064E+04   -0.22625E-02   -0.14618E-01   736   0.278E-01    0.184E+00
DAV:   9    -0.133941369125E+04    0.54994E-02   -0.29697E-02   696   0.190E-01    0.397E-01
DAV:  10    -0.133941529483E+04   -0.16036E-02   -0.23683E-03   720   0.892E-02    0.964E-02
DAV:  11    -0.133941543338E+04   -0.13854E-03   -0.32669E-04   424   0.386E-02
   1 F= -.13394154E+04 E0= -.13394147E+04  d E =-.144204E-02

  free  energy   TOTEN  =     -1339.41543338 eV
  energy  without entropy=    -1339.41399134  energy(sigma->0) =    -1339.41471236
```

It started from the atoms of charge 0, with that cation's neighbours drawn in. In 20 steps F fell by 1.47 eV, E0 ended at −1339.4147 eV, and the largest force ended at 0.028 eV/Å. Its electrons are even in number, and this run had no unpaired spins. The relaxation and the second sampling of k took 47 min of wall time on 16 CPU cores.

Its atoms are Cl 1 to 48, K 49, Zn 50 to 61, Cs 62 to 74, Au 75 to 82 and Tl 83 to 84. These are the relaxed atoms nearest to the defect, and any others that moved far.

| Atom | From the defect (Å) | Offset x, y, z (Å) | Moved (Å) |
|---|---|---|---|
| Cs62 (the defect's) | 0.00 | 0.00 0.00 0.00 | 0.43 |
| Cl24 | 3.28 | −1.83 −2.07 −1.76 | 0.44 |
| Cl1 | 3.35 | 3.04 1.32 0.49 | 0.32 |
| Cl10 | 3.38 | 1.82 −2.32 1.67 | 0.24 |
| Cl3 | 3.46 | −2.92 1.85 −0.03 | 0.26 |
| Cl21 | 3.50 | 0.15 2.94 −1.89 | 0.38 |
| Cl9 | 3.53 | −1.74 −1.57 2.64 | 0.10 |
| Cl7 | 3.62 | 0.33 2.05 2.96 | 0.12 |
| Zn54 | 3.89 | −0.14 −3.08 2.37 | 0.10 |
| Zn55 | 3.94 | −2.19 2.61 −1.98 | 0.21 |
| Cl14 | 4.05 | 1.79 −2.57 −2.58 | 0.08 |
| Au77 | 4.34 | 0.99 0.22 4.23 | 0.17 |
| Cl20 | 4.55 | 1.40 0.71 −4.27 | 0.09 |
| Zn52 | 4.59 | −2.46 −3.84 −0.58 | 0.12 |
| Au75 | 4.78 | 3.77 1.28 2.64 | 0.33 |
| Cs64 | 6.21 | 4.42 −2.07 3.84 | 0.32 |
| Cl8 | 6.43 | 3.26 4.50 3.23 | 0.39 |
| Cl29 | 6.71 | −4.74 1.26 4.58 | 0.32 |
| Cl5 | 6.80 | 4.72 1.33 4.71 | 0.44 |
| Cl41 | 6.86 | −0.14 3.94 −5.62 | 0.69 |
| Cl32 | 6.98 | 3.23 −5.27 3.23 | 0.44 |
| Cl17 | 8.09 | −0.22 −5.85 −5.58 | 0.64 |

VASP's levels round the last filled one were these, in eV.

```
 k-point     1 :       0.2300   -0.2300    0.2500
  band No.  band energies     occupation
    353      -0.4631      2.00000
    354      -0.4289      2.00000
    355      -0.4112      2.00000
    356      -0.3197      2.00000
    357      -0.2933      2.00000
    358      -0.0889      1.98099
    359      -0.0226      0.01901
    360       3.3747      0.00000
    361       3.6941      0.00000
    362       3.9921      0.00000
    363       4.1037      0.00000
    364       4.2143      0.00000
```

The mean potential at the atoms differs from the perfect cell's so that −0.035 eV is added to each, and the perfect cell's highest filled level, −0.091 eV, is taken away. The shares are from VASP's projections on the atoms.

| Band | Level (eV) | Filling | Atoms spanned | Largest shares |
|---|---|---|---|---|
| 358 | −0.03 | 0.99 | 10.4 | Au76 19%, Au80 19%, Au82 6% |
| 359 | 0.03 | 0.01 | 10.1 | Au76 20%, Au80 19%, Au82 7% |
| 360 | 3.43 | 0.00 | 13.8 | Au80 14%, Au76 13%, Au82 11% |

The orbital that holds the hole, or part of it, spans 10.1 atoms and lies near the valence band's edge, so the hole has gone to the band. From this start the defect doesn't localise that carrier, so this isn't counted as a charge state of its own. The carrier is taken as free, which leaves out any weaker binding.

##### Charge 0

VASP printed this energy after each step of the relaxation, in eV, and then these last iterations.

```
   1 F= -.13394644E+04 E0= -.13394644E+04  d E =-.190895E-17
   1 F= -.13394943E+04 E0= -.13394943E+04  d E =-.133949E+04
   2 F= -.13395088E+04 E0= -.13395088E+04  d E =-.133951E+04
   3 F= -.13395134E+04 E0= -.13395134E+04  d E =-.133951E+04
   4 F= -.13395175E+04 E0= -.13395175E+04  d E =-.133952E+04
   5 F= -.13395193E+04 E0= -.13395193E+04  d E =-.133952E+04
   6 F= -.13395200E+04 E0= -.13395200E+04  d E =-.133952E+04
   7 F= -.13395227E+04 E0= -.13395227E+04  d E =-.133952E+04
   8 F= -.13395202E+04 E0= -.13395202E+04  d E =-.133952E+04
   9 F= -.13395233E+04 E0= -.13395233E+04  d E =-.133952E+04
   1 F= -.13395240E+04 E0= -.13395240E+04  d E =-.805189E-13
   1 F= -.13394913E+04 E0= -.13394913E+04  d E =-.138601E-16
   1 F= -.13395243E+04 E0= -.13395243E+04  d E =-.646255E-13

       N       E                     dE             d eps       ncg     rms          rms(c)
...
DAV:   7    -0.133952648864E+04    0.15234E-01   -0.90275E-02  1024   0.849E-01    0.476E-01
DAV:   8    -0.133952566416E+04    0.82448E-03   -0.15988E-02   824   0.413E-01    0.365E-01
DAV:   9    -0.133952506298E+04    0.60118E-03   -0.90397E-03  1000   0.275E-01    0.186E-01
DAV:  10    -0.133952457662E+04    0.48636E-03   -0.15045E-03   832   0.214E-01    0.867E-02
DAV:  11    -0.133952433135E+04    0.24527E-03   -0.15227E-03   784   0.146E-01    0.722E-02
DAV:  12    -0.133952431087E+04    0.20479E-04   -0.11269E-03   672   0.837E-02
   1 F= -.13395243E+04 E0= -.13395243E+04  d E =-.646255E-13

  free  energy   TOTEN  =     -1339.52431087 eV
  energy  without entropy=    -1339.52431087  energy(sigma->0) =    -1339.52431087
```

At this charge every ion could keep its nominal one. It started from PET-MAD's structure, slightly shaken. In 13 steps F fell by 0.06 eV, E0 ended at −1339.5243 eV, and the largest force ended at 0.052 eV/Å. Its electrons are even in number, and this run had no unpaired spins. The relaxation and the second sampling of k took 26 min of wall time on 16 CPU cores.

Its atoms are Cl 1 to 48, K 49, Zn 50 to 61, Cs 62 to 74, Au 75 to 82 and Tl 83 to 84. These are the relaxed atoms nearest to the defect, and any others that moved far.

| Atom | From the defect (Å) | Offset x, y, z (Å) | Moved (Å) |
|---|---|---|---|
| Cs62 (the defect's) | 0.00 | 0.00 0.00 0.00 | 0.24 |
| Cl24 | 3.30 | −1.68 −2.13 −1.87 | 0.37 |
| Cl1 | 3.33 | 3.09 1.24 0.08 | 0.22 |
| Cl10 | 3.34 | 1.83 −2.43 1.38 | 0.15 |
| Cl3 | 3.42 | −2.90 1.81 −0.20 | 0.32 |
| Cl21 | 3.44 | 0.24 2.75 −2.04 | 0.25 |
| Cl9 | 3.49 | −1.71 −1.77 2.48 | 0.11 |
| Cl7 | 3.53 | 0.48 1.92 2.92 | 0.06 |
| Zn54 | 3.89 | −0.08 −3.23 2.16 | 0.06 |
| Zn55 | 3.92 | −2.08 2.52 −2.15 | 0.19 |
| Cl14 | 4.30 | 1.90 −2.66 −2.80 | 0.02 |
| Au77 | 4.31 | 1.04 0.08 4.19 | 0.04 |
| Au75 | 4.63 | 3.94 1.04 2.19 | 0.09 |
| Zn52 | 4.64 | −2.36 −3.92 −0.76 | 0.13 |

VASP's levels round the last filled one were these, in eV.

```
 k-point     1 :       0.2300   -0.2300    0.2500
  band No.  band energies     occupation
    354      -0.2923      2.00000
    355      -0.2764      2.00000
    356      -0.2331      2.00000
    357      -0.2117      2.00000
    358      -0.0522      2.00000
    359      -0.0158      2.00000
    360       3.5936      0.00000
    361       3.8916      0.00000
    362       4.0644      0.00000
    363       4.1481      0.00000
    364       4.2684      0.00000
    365       4.2873      0.00000
```

The mean potential at the atoms differs from the perfect cell's so that −0.081 eV is added to each, and the perfect cell's highest filled level, −0.091 eV, is taken away. The shares are from VASP's projections on the atoms.

| Band | Level (eV) | Filling | Atoms spanned | Largest shares |
|---|---|---|---|---|
| 359 | −0.01 | 1.00 | 6.9 | Au76 27%, Au78 20%, Au80 13% |
| 360 | 3.60 | 0.00 | 17.7 | Au76 13%, Au80 10%, Au78 10% |

E_defect − E_perfect = −1339.5243 − (−1320.6135) = −18.911 eV.

With the second sampling of k the same atoms gave this.

```
   1 F= -.13395257E+04 E0= -.13395257E+04  d E =-.899625E-13
```

There the difference is −1339.5257 − (−1320.6149) = −18.911 eV. The error bar is √(0.000² + 0.001²), which is rounded to 0.01 eV.

Against the pure elements, with E_F = 0, E_f = −18.911 − (−24.561) + (−5.709) = −0.06 ± 0.01 eV. It becomes −0.06 − (−4.21) + (−3.93) = 0.22 eV when fixed by the rival phases.

##### Its transition levels

Only charge 0 counts as a state of its own, so no level is found.

#### The Cs-on-Tl antisite, on site Tl1

##### Charge +2, started with one Tl oxidised by two

VASP printed this energy after each step of the relaxation, in eV, and then these last iterations.

```
   1 F= -.12927851E+04 E0= -.12927804E+04  d E =-.935621E-02
   1 F= -.12937716E+04 E0= -.12937687E+04  d E =-.129377E+04
   2 F= -.12938883E+04 E0= -.12938863E+04  d E =-.129389E+04
   3 F= -.12939905E+04 E0= -.12939878E+04  d E =-.129399E+04
   4 F= -.12940513E+04 E0= -.12940481E+04  d E =-.129405E+04
   5 F= -.12940915E+04 E0= -.12940877E+04  d E =-.129409E+04
   6 F= -.12941272E+04 E0= -.12941237E+04  d E =-.129413E+04
   7 F= -.12941256E+04 E0= -.12941231E+04  d E =-.129413E+04
   8 F= -.12941575E+04 E0= -.12941550E+04  d E =-.129416E+04
   9 F= -.12941665E+04 E0= -.12941642E+04  d E =-.129417E+04
  10 F= -.12941764E+04 E0= -.12941745E+04  d E =-.129418E+04
  11 F= -.12941838E+04 E0= -.12941824E+04  d E =-.129418E+04
  12 F= -.12941841E+04 E0= -.12941832E+04  d E =-.129418E+04
  13 F= -.12941931E+04 E0= -.12941920E+04  d E =-.129419E+04
  14 F= -.12941952E+04 E0= -.12941939E+04  d E =-.129420E+04
  15 F= -.12941974E+04 E0= -.12941962E+04  d E =-.129420E+04
  16 F= -.12941990E+04 E0= -.12941978E+04  d E =-.129420E+04
   1 F= -.12941992E+04 E0= -.12941980E+04  d E =-.223448E-02

       N       E                     dE             d eps       ncg     rms          rms(c)
...
DAV:  10    -0.129420000063E+04   -0.45598E-03   -0.11159E-02   664   0.120E-01    0.771E-01
DAV:  11    -0.129420056570E+04   -0.56507E-03   -0.46709E-02   656   0.167E-01    0.112E+00
DAV:  12    -0.129419869487E+04    0.18708E-02   -0.69873E-03   672   0.947E-02    0.471E-01
DAV:  13    -0.129419919945E+04   -0.50458E-03   -0.25816E-04   400   0.326E-02    0.397E-01
DAV:  14    -0.129419904541E+04    0.15404E-03   -0.29740E-03   416   0.540E-02    0.778E-02
DAV:  15    -0.129419916252E+04   -0.11711E-03   -0.14562E-04   400   0.312E-02
   1 F= -.12941992E+04 E0= -.12941980E+04  d E =-.223448E-02

  free  energy   TOTEN  =     -1294.19916252 eV
  energy  without entropy=    -1294.19692805  energy(sigma->0) =    -1294.19804528
```

It started from the atoms of charge 0, with that cation's neighbours drawn in. In 18 steps F fell by 1.41 eV, E0 ended at −1294.1980 eV, and the largest force ended at 0.028 eV/Å. Its electrons are even in number, and this run had no unpaired spins. The relaxation and the second sampling of k took 100 min of wall time on 16 CPU cores.

Its atoms are Cl 1 to 48, K 49 to 50, Zn 51 to 62, Cs 63 to 75, Au 76 to 83 and Tl 84. These are the relaxed atoms nearest to the defect, and any others that moved far.

| Atom | From the defect (Å) | Offset x, y, z (Å) | Moved (Å) |
|---|---|---|---|
| Cs69 (the defect's) | 0.00 | 0.00 0.00 0.00 | 0.27 |
| Cl39 | 3.29 | −2.81 −0.21 1.70 | 0.14 |
| Cl9 | 3.35 | 0.12 −0.77 −3.25 | 0.20 |
| Cl16 | 3.35 | 0.31 3.30 0.52 | 0.19 |
| Cl13 | 3.43 | 0.42 −0.16 3.40 | 0.20 |
| Cl11 | 3.50 | 3.44 −0.59 −0.18 | 0.41 |
| Au78 | 3.60 | 3.02 1.13 −1.60 | 0.45 |
| Cl29 | 3.77 | −2.99 2.03 −1.08 | 0.29 |
| Cl42 | 3.96 | −1.77 −3.54 0.17 | 0.23 |
| Zn58 | 4.07 | −1.77 −0.69 3.60 | 0.14 |
| Cs71 | 4.09 | −3.38 −1.29 −1.90 | 0.21 |
| Au83 | 4.14 | −1.56 3.37 1.83 | 0.21 |
| Cl12 | 4.14 | 1.68 −3.50 −1.43 | 0.14 |
| Cs73 | 4.29 | 1.25 −3.52 2.12 | 0.12 |
| Cl6 | 5.39 | 3.87 3.70 0.57 | 0.30 |
| Cl17 | 6.02 | 4.62 −3.01 2.43 | 0.49 |
| Cl41 | 6.19 | −4.81 −3.16 2.28 | 0.69 |
| Cs64 | 6.69 | 6.26 −1.31 −1.96 | 0.33 |
| Cl8 | 6.77 | −4.45 −4.49 −2.43 | 0.43 |

VASP's levels round the last filled one were these, in eV.

```
 k-point     1 :       0.2300   -0.2300    0.2500
  band No.  band energies     occupation
    350      -0.5550      2.00000
    351      -0.5156      2.00000
    352      -0.4853      2.00000
    353      -0.3850      2.00000
    354      -0.3573      2.00000
    355      -0.2247      1.96849
    356      -0.1639      0.03151
    357       3.2429      0.00000
    358       3.5854      0.00000
    359       3.8441      0.00000
    360       3.9481      0.00000
    361       4.1202      0.00000
```

The mean potential at the atoms differs from the perfect cell's so that +0.053 eV is added to each, and the perfect cell's highest filled level, −0.091 eV, is taken away. The shares are from VASP's projections on the atoms.

| Band | Level (eV) | Filling | Atoms spanned | Largest shares |
|---|---|---|---|---|
| 355 | −0.08 | 0.98 | 11.8 | Au81 20%, Au77 14%, Au83 9% |
| 356 | −0.02 | 0.02 | 10.5 | Au77 21%, Au81 16%, Au83 8% |
| 357 | 3.39 | 0.00 | 12.6 | Au77 17%, Au79 13%, Au81 10% |

The orbital that holds the hole, or part of it, spans 10.5 atoms and lies near the valence band's edge, so the hole has gone to the band. From this start the defect doesn't localise that carrier, so this isn't counted as a charge state of its own. The carrier is taken as free, which leaves out any weaker binding.

##### Charge 0

VASP printed this energy after each step of the relaxation, in eV, and then these last iterations.

```
   1 F= -.12944721E+04 E0= -.12944721E+04  d E =-.406327E-25
   1 F= -.12944985E+04 E0= -.12944985E+04  d E =-.129450E+04
   2 F= -.12945165E+04 E0= -.12945165E+04  d E =-.129452E+04
   3 F= -.12945201E+04 E0= -.12945201E+04  d E =-.129452E+04
   4 F= -.12945230E+04 E0= -.12945230E+04  d E =-.129452E+04
   5 F= -.12945233E+04 E0= -.12945233E+04  d E =-.129452E+04
   6 F= -.12945252E+04 E0= -.12945252E+04  d E =-.129453E+04
   7 F= -.12945221E+04 E0= -.12945221E+04  d E =-.129452E+04
   8 F= -.12945270E+04 E0= -.12945270E+04  d E =-.129453E+04
   1 F= -.12945264E+04 E0= -.12945264E+04  d E =-.341132E-31

       N       E                     dE             d eps       ncg     rms          rms(c)
...
DAV:   3    -0.129452823490E+04    0.73073E-01   -0.38695E-01   816   0.103E+00    0.896E-01
DAV:   4    -0.129452820324E+04    0.31662E-04   -0.12290E-01   944   0.729E-01    0.658E-01
DAV:   5    -0.129452796597E+04    0.23727E-03   -0.15260E-02   776   0.270E-01    0.428E-01
DAV:   6    -0.129452704084E+04    0.92513E-03   -0.16302E-03   856   0.177E-01    0.202E-01
DAV:   7    -0.129452646516E+04    0.57567E-03   -0.14429E-03   792   0.154E-01    0.795E-02
DAV:   8    -0.129452643320E+04    0.31961E-04   -0.10448E-03   704   0.801E-02
   1 F= -.12945264E+04 E0= -.12945264E+04  d E =-.341132E-31

  free  energy   TOTEN  =     -1294.52643320 eV
  energy  without entropy=    -1294.52643320  energy(sigma->0) =    -1294.52643320
```

At this charge every ion could keep its nominal one. It started from PET-MAD's structure, slightly shaken. In 10 steps F fell by 0.05 eV, E0 ended at −1294.5264 eV, and the largest force ended at 0.029 eV/Å. Its electrons are even in number, and this run had no unpaired spins. The relaxation and the second sampling of k took 21 min of wall time on 16 CPU cores.

Its atoms are Cl 1 to 48, K 49 to 50, Zn 51 to 62, Cs 63 to 75, Au 76 to 83 and Tl 84. These are the relaxed atoms nearest to the defect, and any others that moved far.

| Atom | From the defect (Å) | Offset x, y, z (Å) | Moved (Å) |
|---|---|---|---|
| Cs69 (the defect's) | 0.00 | 0.00 0.00 0.00 | 0.22 |
| Cl39 | 3.27 | −2.77 −0.23 1.71 | 0.13 |
| Cl9 | 3.33 | 0.19 −0.87 −3.21 | 0.18 |
| Cl16 | 3.34 | 0.55 3.23 0.64 | 0.13 |
| Cl13 | 3.43 | 0.51 −0.18 3.39 | 0.16 |
| Cl11 | 3.52 | 3.46 −0.65 −0.01 | 0.26 |
| Au78 | 3.57 | 3.09 1.09 −1.43 | 0.34 |
| Cl29 | 3.60 | −2.87 1.81 −1.18 | 0.09 |
| Cl42 | 3.69 | −1.48 −3.38 0.19 | 0.05 |
| Zn58 | 4.02 | −1.69 −0.72 3.58 | 0.08 |
| Au83 | 4.10 | −1.29 3.34 2.00 | 0.08 |
| Cs71 | 4.17 | −3.48 −1.46 −1.78 | 0.07 |
| Cl12 | 4.28 | 1.88 −3.58 −1.42 | 0.07 |
| Cs73 | 4.33 | 1.40 −3.51 2.11 | 0.06 |

VASP's levels round the last filled one were these, in eV.

```
 k-point     1 :       0.2300   -0.2300    0.2500
  band No.  band energies     occupation
    351      -0.4003      2.00000
    352      -0.3816      2.00000
    353      -0.3506      2.00000
    354      -0.3365      2.00000
    355      -0.1620      2.00000
    356      -0.0995      2.00000
    357       3.4934      0.00000
    358       3.8203      0.00000
    359       3.9359      0.00000
    360       4.0271      0.00000
    361       4.1908      0.00000
    362       4.2890      0.00000
```

The mean potential at the atoms differs from the perfect cell's so that +0.007 eV is added to each, and the perfect cell's highest filled level, −0.091 eV, is taken away. The shares are from VASP's projections on the atoms.

| Band | Level (eV) | Filling | Atoms spanned | Largest shares |
|---|---|---|---|---|
| 356 | 0.00 | 1.00 | 4.4 | Au81 36%, Au83 30%, Cl18 5% |
| 357 | 3.59 | 0.00 | 18.3 | Au77 12%, Au81 10%, Au79 10% |

E_defect − E_perfect = −1294.5264 − (−1320.6135) = 26.087 eV.

With the second sampling of k the same atoms gave this.

```
   1 F= -.12945306E+04 E0= -.12945306E+04  d E =-.191823E-26
```

There the difference is −1294.5306 − (−1320.6149) = 26.084 eV. The error bar is √(0.003² + 0.001²), which is rounded to 0.01 eV.

Against the pure elements, with E_F = 0, E_f = 26.087 − (−24.561) + (−52.817) = −2.17 ± 0.01 eV. It becomes −2.17 − (−4.21) + (−1.78) = 0.25 eV when fixed by the rival phases.

##### Its transition levels

Only charge 0 counts as a state of its own, so no level is found.

#### The Cs-on-Zn antisite, on site Zn1

##### Charge +1

VASP printed this energy after each step of the relaxation, in eV, and then these last iterations.

```
   1 F= -.13253056E+04 E0= -.13253015E+04  d E =-.818701E-02  mag=    -0.4180
   1 F= -.13309574E+04 E0= -.13309507E+04  d E =-.133096E+04  mag=    -1.1787
   2 F= -.13329230E+04 E0= -.13329174E+04  d E =-.133292E+04  mag=    -1.1280
   3 F= -.13340691E+04 E0= -.13340635E+04  d E =-.133407E+04  mag=    -1.1231
   4 F= -.13348315E+04 E0= -.13348260E+04  d E =-.133483E+04  mag=    -1.1694
   5 F= -.13352449E+04 E0= -.13352396E+04  d E =-.133524E+04  mag=    -1.2428
   6 F= -.13354645E+04 E0= -.13354592E+04  d E =-.133546E+04  mag=    -1.2690
   7 F= -.13355858E+04 E0= -.13355806E+04  d E =-.133559E+04  mag=    -1.3095
   8 F= -.13356530E+04 E0= -.13356479E+04  d E =-.133565E+04  mag=    -1.3524
   9 F= -.13355243E+04 E0= -.13355199E+04  d E =-.133552E+04  mag=    -1.5176
  10 F= -.13357129E+04 E0= -.13357080E+04  d E =-.133571E+04  mag=    -1.4063
  11 F= -.13357372E+04 E0= -.13357322E+04  d E =-.133574E+04  mag=    -1.3690
  12 F= -.13357628E+04 E0= -.13357576E+04  d E =-.133576E+04  mag=    -1.3267
  13 F= -.13356021E+04 E0= -.13355966E+04  d E =-.133560E+04  mag=    -1.2199
  14 F= -.13357860E+04 E0= -.13357808E+04  d E =-.133579E+04  mag=    -1.3129
  15 F= -.13358258E+04 E0= -.13358205E+04  d E =-.133583E+04  mag=    -1.2916
  16 F= -.13358615E+04 E0= -.13358563E+04  d E =-.133586E+04  mag=    -1.3065
  17 F= -.13358858E+04 E0= -.13358807E+04  d E =-.133589E+04  mag=    -1.3175
  18 F= -.13359085E+04 E0= -.13359033E+04  d E =-.133591E+04  mag=    -1.3370
  19 F= -.13358034E+04 E0= -.13357986E+04  d E =-.133580E+04  mag=    -1.4208
  20 F= -.13359424E+04 E0= -.13359373E+04  d E =-.133594E+04  mag=    -1.3658
  21 F= -.13359480E+04 E0= -.13359428E+04  d E =-.133595E+04  mag=    -1.3139
  22 F= -.13359665E+04 E0= -.13359613E+04  d E =-.133597E+04  mag=    -1.3048
  23 F= -.13359928E+04 E0= -.13359875E+04  d E =-.133599E+04  mag=    -1.2922
  24 F= -.13360257E+04 E0= -.13360203E+04  d E =-.133603E+04  mag=    -1.2524
  25 F= -.13360874E+04 E0= -.13360820E+04  d E =-.133609E+04  mag=    -1.1965
  26 F= -.13362045E+04 E0= -.13361990E+04  d E =-.133620E+04  mag=    -1.1851
  27 F= -.13362919E+04 E0= -.13362864E+04  d E =-.133629E+04  mag=    -1.1923
   1 F= -.13362922E+04 E0= -.13362867E+04  d E =-.110572E-01  mag=    -1.1818
   1 F= -.13362756E+04 E0= -.13362710E+04  d E =-.932143E-02  mag=     1.3786
   1 F= -.13362756E+04 E0= -.13362655E+04  d E =-.133628E+04  mag=    -0.0117
   2 F= -.13363782E+04 E0= -.13363697E+04  d E =-.133638E+04  mag=     0.0379
   3 F= -.13363980E+04 E0= -.13363932E+04  d E =-.133640E+04  mag=    -0.0390
   4 F= -.13364680E+04 E0= -.13364623E+04  d E =-.133647E+04  mag=     0.0244
   5 F= -.13365683E+04 E0= -.13365637E+04  d E =-.133657E+04  mag=     0.0676
   6 F= -.13366707E+04 E0= -.13366651E+04  d E =-.133667E+04  mag=    -0.4585
   1 F= -.13365213E+04 E0= -.13365146E+04  d E =-.134472E-01  mag=     1.1931
   1 F= -.13366622E+04 E0= -.13366570E+04  d E =-.103808E-01  mag=     1.3248
   1 F= -.13366886E+04 E0= -.13366832E+04  d E =-.108291E-01  mag=     1.3350
   1 F= -.13365685E+04 E0= -.13365602E+04  d E =-.164819E-01  mag=     0.0038
   1 F= -.13366285E+04 E0= -.13366206E+04  d E =-.157920E-01  mag=    -0.0002
   1 F= -.13366659E+04 E0= -.13366603E+04  d E =-.112493E-01  mag=     0.9685
   1 F= -.13367056E+04 E0= -.13367001E+04  d E =-.110913E-01  mag=     1.1287
   1 F= -.13367101E+04 E0= -.13367046E+04  d E =-.110070E-01  mag=     1.1759

       N       E                     dE             d eps       ncg     rms          rms(c)
...
DAV:  10    -0.133670996832E+04   -0.87924E-02   -0.12294E-02  1680   0.241E-01    0.445E-01
DAV:  11    -0.133671061979E+04   -0.65147E-03   -0.22634E-03  1560   0.103E-01    0.277E-01
DAV:  12    -0.133671031912E+04    0.30067E-03   -0.18996E-03  1035   0.144E-01    0.905E-02
DAV:  13    -0.133671035479E+04   -0.35666E-04   -0.55024E-03  1845   0.254E-01    0.314E-01
DAV:  14    -0.133671001776E+04    0.33702E-03   -0.23353E-03  1410   0.105E-01    0.187E-01
DAV:  15    -0.133671006218E+04   -0.44420E-04   -0.14503E-04   870   0.305E-02
   1 F= -.13367101E+04 E0= -.13367046E+04  d E =-.110070E-01  mag=     1.1759

  free  energy   TOTEN  =     -1336.71006218 eV
  energy  without entropy=    -1336.69905523  energy(sigma->0) =    -1336.70455871
```

It started from the perfect crystal's positions, with the bonds round one or two ions bent to hold the extra charge, slightly shaken. In 44 steps F fell by 11.40 eV, E0 ended at −1336.7046 eV, and the largest force ended at 0.058 eV/Å. The cell's moment is 1.18 μB. The last 15 of those steps, a run of their own, and the second sampling of k took 67 min of wall time on 60 CPU cores.

Its atoms are Cl 1 to 48, K 49 to 50, Zn 51 to 61, Cs 62 to 74, Au 75 to 82 and Tl 83 to 84. These are the relaxed atoms nearest to the defect, and any others that moved far or hold much spin, with the moments that VASP found in their spheres.

| Atom | From the defect (Å) | Offset x, y, z (Å) | Moved (Å) | Moment (μB) |
|---|---|---|---|---|
| Cs62 (the defect's) | 0.00 | 0.00 0.00 0.00 | 0.93 | 0.00 |
| Cl36 | 3.27 | −2.86 1.57 0.21 | 1.35 | 0.00 |
| Cl6 | 3.30 | 0.61 −1.41 2.92 | 0.84 | 0.01 |
| Cl8 | 3.37 | 2.39 −0.98 −2.16 | 1.50 | 0.14 |
| Cl7 | 3.41 | −1.76 −2.53 −1.47 | 0.47 | 0.01 |
| Au76 | 3.58 | 2.62 −0.43 2.40 | 0.44 | 0.04 |
| Cl34 | 3.73 | −0.20 2.94 −2.28 | 0.43 | 0.00 |
| Cl35 | 3.75 | −0.08 3.38 1.62 | 0.39 | 0.00 |
| Au75 | 3.80 | 1.40 −3.14 −1.61 | 0.69 | 0.21 |
| Zn60 | 3.88 | −2.36 2.55 −1.75 | 0.69 | 0.00 |
| Cl5 | 4.04 | 2.35 −3.25 0.47 | 0.76 | 0.04 |
| Cs70 | 4.04 | 2.78 2.91 −0.36 | 0.32 | 0.00 |
| Cl46 | 4.24 | −2.65 0.69 −3.23 | 0.39 | 0.00 |
| Au77 | 4.30 | −0.81 −4.22 −0.25 | 0.47 | 0.05 |
| Cs69 | 4.72 | 0.59 0.32 −4.67 | 0.43 | 0.00 |
| Cl42 | 4.78 | 4.45 0.71 1.61 | 0.33 | 0.00 |
| Au81 | 5.19 | −0.52 5.16 0.28 | 0.35 | 0.00 |
| Cl28 | 5.25 | 3.36 1.94 −3.54 | 0.36 | 0.01 |
| Cs71 | 5.56 | 5.22 −1.75 −0.75 | 0.92 | 0.00 |
| Cl18 | 5.84 | −5.42 0.91 1.96 | 0.41 | 0.03 |
| Tl84 | 5.85 | −3.35 4.50 1.65 | 0.37 | 0.00 |
| Cl33 | 5.96 | −3.66 4.35 −1.78 | 0.82 | 0.00 |
| Cl11 | 6.01 | −0.25 −5.88 1.22 | 0.45 | 0.01 |
| Au78 | 6.35 | 4.57 −2.11 3.87 | 0.40 | 0.04 |
| Au82 | 6.57 | −5.18 −1.95 3.53 | 0.18 | 0.10 |
| Au80 | 7.55 | −7.22 −0.45 2.16 | 0.33 | 0.15 |

VASP's levels round the last filled one were these, in eV.

```
 spin component 1
 k-point     1 :       0.2300   -0.2300    0.2500
  band No.  band energies     occupation
    352      -0.3526      1.00000
    353      -0.3292      1.00000
    354      -0.2716      1.00000
    355      -0.2262      1.00000
    356      -0.1292      1.00000
    357      -0.0165      0.58822
    358       3.4761      0.00000
    359       3.6031      0.00000
    360       3.8244      0.00000
    361       4.0543      0.00000
    362       4.1721      0.00000
    363       4.2569      0.00000
 spin component 2
 k-point     1 :       0.2300   -0.2300    0.2500
  band No.  band energies     occupation
    350      -0.4392      1.00000
    351      -0.3493      1.00000
    352      -0.3349      1.00000
    353      -0.3060      1.00000
    354      -0.2581      1.00000
    355      -0.0777      1.00000
    356      -0.0102      0.41178
    357       0.3957      0.00000
    358       3.5409      0.00000
    359       3.6725      0.00000
    360       3.8483      0.00000
    361       4.0679      0.00000
```

The mean potential at the atoms differs from the perfect cell's so that −0.053 eV is added to each, and the perfect cell's highest filled level, −0.091 eV, is taken away. The shares are from VASP's projections on the atoms.

| Spin | Band | Level (eV) | Filling | Atoms spanned | Largest shares |
|---|---|---|---|---|---|
| up | 357 | 0.02 | 0.59 | 5.4 | Au75 33%, Au77 19%, Cl8 17% |
| up | 358 | 3.51 | 0.00 | 12.2 | Au75 19%, Au77 14%, Cl5 8% |
| down | 355 | −0.04 | 1.00 | 5.3 | Au76 31%, Au78 28%, Au80 8% |
| down | 356 | 0.03 | 0.41 | 6.4 | Au80 30%, Au82 21%, Au76 9% |
| down | 357 | 0.43 | 0.00 | 4.2 | Au75 40%, Cl8 22%, Au77 15% |

The orbital that holds the hole, or part of it, spans 5.4 atoms and lies near the valence band's edge, so the hole has gone to the band. From this start the defect doesn't localise that carrier, so this isn't counted as a charge state of its own. The carrier is taken as free, which leaves out any weaker binding.

##### Charge 0

VASP printed this energy after each step of the relaxation, in eV, and then these last iterations.

```
   1 F= -.13355450E+04 E0= -.13355411E+04  d E =-.788951E-02  mag=     1.0003
   1 F= -.13358740E+04 E0= -.13358683E+04  d E =-.133587E+04  mag=     0.1565
   2 F= -.13361026E+04 E0= -.13360969E+04  d E =-.133610E+04  mag=     0.2010
   3 F= -.13362172E+04 E0= -.13362123E+04  d E =-.133622E+04  mag=    -0.0802
   4 F= -.13362892E+04 E0= -.13362883E+04  d E =-.133629E+04  mag=    -0.6514
   5 F= -.13362160E+04 E0= -.13362160E+04  d E =-.133622E+04  mag=    -1.0007
   6 F= -.13363946E+04 E0= -.13363941E+04  d E =-.133639E+04  mag=    -1.0048
   7 F= -.13364989E+04 E0= -.13364989E+04  d E =-.133650E+04  mag=    -0.8731
   8 F= -.13365399E+04 E0= -.13365399E+04  d E =-.133654E+04  mag=    -0.9515
   9 F= -.13366129E+04 E0= -.13366129E+04  d E =-.133661E+04  mag=    -0.8930
  10 F= -.13366660E+04 E0= -.13366660E+04  d E =-.133667E+04  mag=    -0.9942
  11 F= -.13366953E+04 E0= -.13366953E+04  d E =-.133670E+04  mag=    -1.0012
  12 F= -.13367161E+04 E0= -.13367161E+04  d E =-.133672E+04  mag=    -1.0024
  13 F= -.13367477E+04 E0= -.13367477E+04  d E =-.133675E+04  mag=    -1.0031
  14 F= -.13367671E+04 E0= -.13367671E+04  d E =-.133677E+04  mag=    -1.0023
  15 F= -.13367853E+04 E0= -.13367853E+04  d E =-.133679E+04  mag=    -0.9970
  16 F= -.13367954E+04 E0= -.13367954E+04  d E =-.133680E+04  mag=    -1.0007
  17 F= -.13368027E+04 E0= -.13368027E+04  d E =-.133680E+04  mag=    -0.9985
  18 F= -.13368065E+04 E0= -.13368065E+04  d E =-.133681E+04  mag=    -0.9997
  19 F= -.13368090E+04 E0= -.13368090E+04  d E =-.133681E+04  mag=    -0.9999
   1 F= -.13368096E+04 E0= -.13368096E+04  d E =-.306355E-24  mag=    -1.0000

       N       E                     dE             d eps       ncg     rms          rms(c)
...
DAV:   4    -0.133681373128E+04    0.28967E-03   -0.12134E-01  2070   0.791E-01    0.722E-01
DAV:   5    -0.133681267257E+04    0.10587E-02   -0.15985E-02  1755   0.286E-01    0.434E-01
DAV:   6    -0.133681103129E+04    0.16413E-02   -0.21113E-03  2010   0.201E-01    0.171E-01
DAV:   7    -0.133680990532E+04    0.11260E-02   -0.15959E-03  1920   0.210E-01    0.939E-02
DAV:   8    -0.133680960191E+04    0.30340E-03   -0.16498E-03  1845   0.143E-01    0.776E-02
DAV:   9    -0.133680962117E+04   -0.19258E-04   -0.13078E-03  1515   0.780E-02
   1 F= -.13368096E+04 E0= -.13368096E+04  d E =-.306355E-24  mag=    -1.0000

  free  energy   TOTEN  =     -1336.80962117 eV
  energy  without entropy=    -1336.80962117  energy(sigma->0) =    -1336.80962117
```

It has 1 hole more than the nominal charges would give. It started from PET-MAD's structure, with the bonds round one or two ions bent to hold the extra charge, slightly shaken. In 21 steps F fell by 1.26 eV, E0 ended at −1336.8096 eV, and the largest force ended at 0.055 eV/Å. The cell's moment is −1.00 μB. The relaxation and the second sampling of k took 30 min of wall time on 60 CPU cores.

Its atoms are Cl 1 to 48, K 49 to 50, Zn 51 to 61, Cs 62 to 74, Au 75 to 82 and Tl 83 to 84. These are the relaxed atoms nearest to the defect, and any others that moved far or hold much spin, with the moments that VASP found in their spheres.

| Atom | From the defect (Å) | Offset x, y, z (Å) | Moved (Å) | Moment (μB) |
|---|---|---|---|---|
| Cs62 (the defect's) | 0.00 | 0.00 0.00 0.00 | 0.76 | 0.00 |
| Cl36 | 3.25 | −2.60 1.93 −0.33 | 1.17 | 0.00 |
| Cl8 | 3.33 | 2.25 −0.34 −2.43 | 1.08 | −0.22 |
| Cl6 | 3.33 | 1.18 −0.67 3.04 | 1.64 | 0.00 |
| Cl7 | 3.38 | −1.68 −2.14 −2.02 | 0.49 | −0.02 |
| Cl5 | 3.64 | 2.36 −2.77 0.09 | 0.91 | −0.06 |
| Au76 | 3.66 | 3.04 0.24 2.02 | 0.71 | 0.00 |
| Cl16 | 3.73 | −2.92 −1.62 1.65 | 0.28 | 0.00 |
| Au75 | 3.74 | 1.53 −2.72 −2.07 | 0.69 | −0.35 |
| Cl35 | 3.95 | 0.06 3.78 1.16 | 0.44 | 0.00 |
| Au77 | 3.97 | −0.84 −3.82 −0.70 | 0.40 | −0.09 |
| Cs66 | 4.09 | −2.04 1.52 3.21 | 0.25 | 0.00 |
| Zn60 | 4.32 | −2.23 2.89 −2.31 | 0.60 | 0.00 |
| Cs70 | 4.34 | 2.75 3.21 −1.01 | 0.32 | 0.00 |
| Cl34 | 4.49 | −0.13 3.38 −2.95 | 0.33 | 0.00 |
| Cl46 | 4.71 | −2.63 1.04 −3.76 | 0.39 | 0.00 |
| Cl42 | 4.96 | 4.71 1.27 0.88 | 0.43 | 0.00 |
| Cl41 | 5.19 | 1.01 2.46 4.46 | 0.74 | 0.00 |
| Cs69 | 5.29 | 0.59 0.61 −5.22 | 0.45 | 0.00 |
| Cl11 | 5.53 | −0.30 −5.47 0.80 | 0.33 | −0.01 |
| Au81 | 5.56 | −0.43 5.54 −0.20 | 0.39 | 0.00 |
| Cs71 | 5.56 | 5.22 −1.33 −1.39 | 0.85 | 0.00 |
| Cl18 | 5.61 | −5.24 1.40 1.44 | 0.34 | 0.00 |
| Cl28 | 5.89 | 3.40 2.34 −4.21 | 0.46 | −0.01 |

VASP's levels round the last filled one were these, in eV.

```
 spin component 1
 k-point     1 :       0.2300   -0.2300    0.2500
  band No.  band energies     occupation
    351      -0.4237      1.00000
    352      -0.3368      1.00000
    353      -0.2947      1.00000
    354      -0.2575      1.00000
    355      -0.1942      1.00000
    356      -0.0936      1.00000
    357       0.5099      0.00000
    358       3.6254      0.00000
    359       3.7949      0.00000
    360       3.9077      0.00000
    361       4.0631      0.00000
    362       4.2211      0.00000
 spin component 2
 k-point     1 :       0.2300   -0.2300    0.2500
  band No.  band energies     occupation
    352      -0.3380      1.00000
    353      -0.3135      1.00000
    354      -0.2822      1.00000
    355      -0.1973      1.00000
    356      -0.1337      1.00000
    357      -0.0939      1.00000
    358       3.5817      0.00000
    359       3.7068      0.00000
    360       3.8845      0.00000
    361       4.0509      0.00000
    362       4.2043      0.00000
    363       4.2736      0.00000
```

The mean potential at the atoms differs from the perfect cell's so that −0.080 eV is added to each, and the perfect cell's highest filled level, −0.091 eV, is taken away. The shares are from VASP's projections on the atoms.

| Spin | Band | Level (eV) | Filling | Atoms spanned | Largest shares |
|---|---|---|---|---|---|
| up | 356 | −0.08 | 1.00 | 4.3 | Au80 39%, Au82 27%, Cl18 7% |
| up | 357 | 0.52 | 0.00 | 3.7 | Au75 44%, Cl8 23%, Au77 11% |
| down | 357 | −0.08 | 1.00 | 4.3 | Au80 39%, Au82 27%, Cl18 8% |
| down | 358 | 3.59 | 0.00 | 15.5 | Au75 17%, Au77 10%, Cl5 7% |

E_defect − E_perfect = −1336.8096 − (−1320.6135) = −16.196 eV.

With the second sampling of k the same atoms gave this.

```
   1 F= -.13368133E+04 E0= -.13368133E+04  d E =-.228189E-25  mag=    -1.0000
```

There the difference is −1336.8133 − (−1320.6149) = −16.198 eV. The error bar is √(0.002² + 0.002²), which is rounded to 0.01 eV.

Against the pure elements, with E_F = 0, E_f = −16.196 − (−24.561) + (−8.558) = −0.19 ± 0.01 eV. It becomes −0.19 − (−4.21) + (−2.70) = 1.31 eV when fixed by the rival phases.

##### Charge −1

VASP printed this energy after each step of the relaxation, in eV, and then these last iterations.

```
   1 F= -.13233594E+04 E0= -.13233594E+04  d E =-.342310E-16
   1 F= -.13300886E+04 E0= -.13300886E+04  d E =-.133009E+04
   2 F= -.13332069E+04 E0= -.13332069E+04  d E =-.133321E+04
   3 F= -.13346234E+04 E0= -.13346234E+04  d E =-.133462E+04
   4 F= -.13354818E+04 E0= -.13354818E+04  d E =-.133548E+04
   5 F= -.13359727E+04 E0= -.13359727E+04  d E =-.133597E+04
   6 F= -.13362562E+04 E0= -.13362562E+04  d E =-.133626E+04
   7 F= -.13363423E+04 E0= -.13363423E+04  d E =-.133634E+04
   8 F= -.13363954E+04 E0= -.13363954E+04  d E =-.133640E+04
   9 F= -.13364178E+04 E0= -.13364178E+04  d E =-.133642E+04
  10 F= -.13364421E+04 E0= -.13364421E+04  d E =-.133644E+04
  11 F= -.13364537E+04 E0= -.13364537E+04  d E =-.133645E+04
  12 F= -.13364629E+04 E0= -.13364629E+04  d E =-.133646E+04
  13 F= -.13364667E+04 E0= -.13364667E+04  d E =-.133647E+04
  14 F= -.13364698E+04 E0= -.13364698E+04  d E =-.133647E+04
  15 F= -.13364713E+04 E0= -.13364713E+04  d E =-.133647E+04
  16 F= -.13364720E+04 E0= -.13364720E+04  d E =-.133647E+04
   1 F= -.13364726E+04 E0= -.13364726E+04  d E =-.162022E-27

       N       E                     dE             d eps       ncg     rms          rms(c)
...
DAV:   3    -0.133647093020E+04    0.90581E-01   -0.39481E-01   824   0.102E+00    0.703E-01
DAV:   4    -0.133647394899E+04   -0.30188E-02   -0.11049E-01   832   0.583E-01    0.769E-01
DAV:   5    -0.133647379969E+04    0.14931E-03   -0.73826E-03   880   0.215E-01    0.386E-01
DAV:   6    -0.133647298288E+04    0.81681E-03   -0.15239E-03   912   0.189E-01    0.170E-01
DAV:   7    -0.133647263679E+04    0.34609E-03   -0.12838E-03   728   0.102E-01    0.107E-01
DAV:   8    -0.133647262386E+04    0.12924E-04   -0.79114E-04   648   0.577E-02
   1 F= -.13364726E+04 E0= -.13364726E+04  d E =-.162022E-27

  free  energy   TOTEN  =     -1336.47262386 eV
  energy  without entropy=    -1336.47262386  energy(sigma->0) =    -1336.47262386
```

At this charge every ion could keep its nominal one. It started from the perfect crystal's positions, slightly shaken. In 18 steps F fell by 13.11 eV, E0 ended at −1336.4726 eV, and the largest force ended at 0.024 eV/Å. Its electrons are even in number, and this run had no unpaired spins. The relaxation and the second sampling of k took 27 min of wall time on 16 CPU cores.

Its atoms are Cl 1 to 48, K 49 to 50, Zn 51 to 61, Cs 62 to 74, Au 75 to 82 and Tl 83 to 84. These are the relaxed atoms nearest to the defect, and any others that moved far.

| Atom | From the defect (Å) | Offset x, y, z (Å) | Moved (Å) |
|---|---|---|---|
| Cs62 (the defect's) | 0.00 | 0.00 0.00 0.00 | 1.17 |
| Cl8 | 3.10 | 1.64 1.57 −2.11 | 0.24 |
| Cl6 | 3.24 | 1.13 0.72 2.95 | 1.81 |
| Cl7 | 3.31 | −2.10 −1.52 −2.04 | 0.95 |
| Cl36 | 3.37 | −1.96 2.67 −0.63 | 0.20 |
| Au77 | 3.43 | −1.25 −3.13 −0.65 | 0.63 |
| Cl16 | 3.51 | −3.18 −0.44 1.42 | 0.12 |
| Cl5 | 3.55 | 3.03 −1.77 −0.56 | 0.08 |
| Au75 | 3.69 | 1.99 −1.70 −2.60 | 0.08 |
| Au76 | 3.89 | 2.91 1.75 1.88 | 0.82 |
| Cs66 | 4.53 | −2.07 2.86 2.83 | 0.27 |
| Cl11 | 4.63 | −0.38 −4.52 0.94 | 0.21 |
| Cs68 | 4.70 | 0.28 −2.69 3.85 | 0.08 |
| Cl1 | 4.99 | 0.94 −1.61 −4.62 | 0.05 |
| Cl42 | 5.47 | 4.55 2.93 0.82 | 0.32 |
| Au78 | 5.78 | 4.85 −0.26 3.13 | 0.58 |
| Cl41 | 5.81 | 0.89 3.85 4.27 | 0.81 |
| Cl20 | 6.16 | 3.57 −0.07 5.02 | 1.09 |
| Cl9 | 6.48 | −3.77 −4.69 −2.40 | 0.33 |

These pairs are much closer than any of their kind in the perfect crystal: Zn–Au at 2.91 Å.

VASP's levels round the last filled one were these, in eV.

```
 k-point     1 :       0.2300   -0.2300    0.2500
  band No.  band energies     occupation
    352      -0.3645      2.00000
    353      -0.3372      2.00000
    354      -0.2823      2.00000
    355      -0.1849      2.00000
    356      -0.1519      2.00000
    357      -0.0430      2.00000
    358       3.5995      0.00000
    359       3.8319      0.00000
    360       3.9700      0.00000
    361       4.1474      0.00000
    362       4.1940      0.00000
    363       4.2698      0.00000
```

The mean potential at the atoms differs from the perfect cell's so that −0.086 eV is added to each, and the perfect cell's highest filled level, −0.091 eV, is taken away. The shares are from VASP's projections on the atoms.

| Band | Level (eV) | Filling | Atoms spanned | Largest shares |
|---|---|---|---|---|
| 357 | −0.04 | 1.00 | 2.7 | Cl8 49%, Au75 35%, Cl1 3% |
| 358 | 3.61 | 0.00 | 17.6 | Au80 14%, Au81 8%, Au76 8% |

VASP's potentials at the atoms were these, in eV.

```
       1 -97.4129       2 -97.2212       3 -97.1135       4 -97.1950       5 -97.5822
       6 -98.3402       7 -97.5494       8 -95.7269       9 -97.2489      10 -97.3846
      11 -97.6466      12 -98.2514      13 -97.1713      14 -97.1180      15 -97.1666
      16 -97.8158      17 -97.2407      18 -97.5374      19 -97.8556      20 -97.8999
      21 -97.9313      22 -98.1742      23 -97.9475      24 -97.2920      25 -97.5198
      26 -97.3152      27 -97.2868      28 -97.0794      29 -97.5265      30 -98.5707
      31 -98.7989      32 -97.5298      33 -97.1808      34 -97.1344      35 -97.7078
      36 -97.1060      37 -97.3287      38 -96.9207      39 -97.0578      40 -97.7421
      41 -96.7030      42 -97.7222      43 -98.0994      44 -98.5881      45 -98.1380
      46 -97.9353      47 -97.9317      48 -97.2202      49 -15.0592      50 -15.2326
      51 -43.1673      52 -43.3118      53 -43.4461      54 -43.4682      55 -43.2456
      56 -43.7864      57 -42.9599      58 -43.2654      59 -43.6125      60 -43.0958
      61 -43.3468      62 -54.5168      63 -54.6824      64 -54.6260      65 -54.5953
      66 -54.8040      67 -54.6254      68 -54.8697      69 -54.3442      70 -54.3854
      71 -54.5453      72 -54.6919      73 -54.5829      74 -54.5510      75 -76.4895
      76 -77.0389      77 -76.9594      78 -76.6907      79 -76.5810      80 -76.7356
      81 -77.0360      82 -76.7795      83 -93.6234      84 -93.7290
```

The point-charge model gives +0.246 eV for the images. Beyond 6.78 Å the 44 far atoms' potentials differ from the model's by −0.097 V, with a scatter of 0.075 V. So E_corr = 0.246 − (−1)(−0.097) = +0.149 eV.

E_defect − E_perfect = −1336.4726 − (−1320.6135) = −15.859 eV.

With the second sampling of k the same atoms gave this.

```
   1 F= -.13364733E+04 E0= -.13364733E+04  d E =-.411974E-28
```

There the difference is −1336.4733 − (−1320.6149) = −15.858 eV. The error bar is √(0.001² + 0.075² + 0.003²), which is rounded to 0.08 eV.

Against the pure elements, with E_F = 0, E_f = −15.859 + (0.149) − (−24.561) + (−8.558) + (−1)(−0.590) = 0.88 ± 0.08 eV. It becomes 0.88 − (−4.21) + (−2.70) = 2.39 eV when fixed by the rival phases.

##### Its transition levels

Its lowest states cross where E_F = (0.88 − (−0.19))/1 = 1.08 eV, from 0 to −1.

#### The Cs-on-Au antisite, on site Au4

##### Charge 0

VASP printed this energy after each step of the relaxation, in eV, and then these last iterations.

```
   1 F= -.12980707E+04 E0= -.12980707E+04  d E =-.151872E-11
   1 F= -.12981457E+04 E0= -.12981457E+04  d E =-.129815E+04
   2 F= -.12982316E+04 E0= -.12982316E+04  d E =-.129823E+04
   3 F= -.12982741E+04 E0= -.12982741E+04  d E =-.129827E+04
   4 F= -.12983063E+04 E0= -.12983063E+04  d E =-.129831E+04
   5 F= -.12983222E+04 E0= -.12983222E+04  d E =-.129832E+04
   6 F= -.12983304E+04 E0= -.12983304E+04  d E =-.129833E+04
   7 F= -.12983378E+04 E0= -.12983378E+04  d E =-.129834E+04
   8 F= -.12983423E+04 E0= -.12983423E+04  d E =-.129834E+04
   9 F= -.12983431E+04 E0= -.12983431E+04  d E =-.129834E+04
  10 F= -.12983472E+04 E0= -.12983472E+04  d E =-.129835E+04
  11 F= -.12983482E+04 E0= -.12983482E+04  d E =-.129835E+04
  12 F= -.12983504E+04 E0= -.12983504E+04  d E =-.129835E+04
  13 F= -.12983502E+04 E0= -.12983502E+04  d E =-.129835E+04
  14 F= -.12983525E+04 E0= -.12983525E+04  d E =-.129835E+04
  15 F= -.12983549E+04 E0= -.12983549E+04  d E =-.129835E+04
  16 F= -.12983561E+04 E0= -.12983561E+04  d E =-.129836E+04
  17 F= -.12983655E+04 E0= -.12983655E+04  d E =-.129837E+04
  18 F= -.12983151E+04 E0= -.12983151E+04  d E =-.129832E+04
  19 F= -.12983801E+04 E0= -.12983801E+04  d E =-.129838E+04
  20 F= -.12983937E+04 E0= -.12983937E+04  d E =-.129839E+04
  21 F= -.12984035E+04 E0= -.12984035E+04  d E =-.129840E+04
  22 F= -.12984079E+04 E0= -.12984079E+04  d E =-.129841E+04
  23 F= -.12984120E+04 E0= -.12984120E+04  d E =-.129841E+04
  24 F= -.12984124E+04 E0= -.12984124E+04  d E =-.129841E+04
  25 F= -.12984161E+04 E0= -.12984161E+04  d E =-.129842E+04
   1 F= -.12984173E+04 E0= -.12984173E+04  d E =-.272689E-19
   1 F= -.12984083E+04 E0= -.12984083E+04  d E =-.593080E-22
   1 F= -.12984188E+04 E0= -.12984188E+04  d E =-.541223E-19

       N       E                     dE             d eps       ncg     rms          rms(c)
...
DAV:   8    -0.129841906236E+04    0.33719E-02   -0.12888E-02   928   0.441E-01    0.380E-01
DAV:   9    -0.129841942579E+04   -0.36343E-03   -0.21577E-02   960   0.400E-01    0.251E-01
DAV:  10    -0.129841919933E+04    0.22646E-03   -0.25145E-03   904   0.319E-01    0.190E-01
DAV:  11    -0.129841878369E+04    0.41564E-03   -0.64336E-04   584   0.216E-01    0.984E-02
DAV:  12    -0.129841872421E+04    0.59477E-04   -0.20474E-03   768   0.122E-01    0.826E-02
DAV:  13    -0.129841875074E+04   -0.26527E-04   -0.65300E-04   504   0.111E-01
   1 F= -.12984188E+04 E0= -.12984188E+04  d E =-.541223E-19

  free  energy   TOTEN  =     -1298.41875074 eV
  energy  without entropy=    -1298.41875074  energy(sigma->0) =    -1298.41875074
```

At this charge every ion could keep its nominal one. It started from PET-MAD's structure, slightly shaken. In 29 steps F fell by 0.35 eV, E0 ended at −1298.4188 eV, and the largest force ended at 0.042 eV/Å. Its electrons are even in number, and this run had no unpaired spins. The relaxation and the second sampling of k took 45 min of wall time on 16 CPU cores.

Its atoms are Cl 1 to 48, K 49 to 50, Zn 51 to 62, Cs 63 to 75, Au 76 to 82 and Tl 83 to 84. These are the relaxed atoms nearest to the defect, and any others that moved far.

| Atom | From the defect (Å) | Offset x, y, z (Å) | Moved (Å) |
|---|---|---|---|
| Cs69 (the defect's) | 0.00 | 0.00 0.00 0.00 | 0.87 |
| Cl20 | 3.20 | −2.96 0.61 1.02 | 0.74 |
| Cl40 | 3.29 | 2.09 0.29 −2.52 | 1.03 |
| Cl37 | 3.50 | 1.48 −3.11 0.62 | 0.21 |
| Cl26 | 3.56 | 2.95 0.91 1.77 | 0.17 |
| Cl15 | 3.57 | −1.71 −2.98 −0.95 | 0.28 |
| Cl42 | 3.68 | −0.71 2.91 −2.14 | 0.52 |
| Zn52 | 3.87 | −0.72 −3.69 0.92 | 0.19 |
| Cl19 | 3.94 | −0.77 3.58 1.45 | 0.18 |
| Au77 | 3.95 | −2.77 1.97 −2.00 | 0.27 |
| Tl84 | 4.05 | 1.06 −2.73 −2.80 | 0.47 |
| Cl14 | 4.14 | −1.62 −2.68 2.71 | 0.32 |
| Cs73 | 4.22 | 2.39 3.44 −0.55 | 0.20 |
| Zn54 | 4.33 | −3.00 2.79 1.41 | 0.31 |
| Cs67 | 4.45 | 1.04 −1.11 4.19 | 0.55 |
| Cl30 | 5.53 | 5.13 1.09 −1.74 | 0.32 |
| Zn57 | 5.63 | 3.93 1.21 −3.85 | 0.48 |
| Cl21 | 5.83 | −3.71 2.60 3.67 | 0.33 |
| Cl41 | 6.04 | −4.21 4.32 0.42 | 0.34 |
| Cl35 | 6.07 | 4.20 −3.36 −2.81 | 0.53 |
| Au81 | 6.10 | 3.86 −1.73 −4.40 | 0.66 |
| Cl31 | 6.54 | 3.05 −0.05 −5.79 | 0.65 |
| Cl47 | 6.87 | 2.50 −5.52 3.25 | 0.33 |
| Cl32 | 7.87 | 5.70 2.04 −5.03 | 0.40 |

VASP's levels round the last filled one were these, in eV.

```
 k-point     1 :       0.2300   -0.2300    0.2500
  band No.  band energies     occupation
    352      -0.3963      2.00000
    353      -0.3275      2.00000
    354      -0.3161      2.00000
    355      -0.2330      2.00000
    356      -0.0330      2.00000
    357       0.0247      2.00000
    358       3.6199      0.00000
    359       3.8565      0.00000
    360       3.9478      0.00000
    361       4.0809      0.00000
    362       4.2454      0.00000
    363       4.3025      0.00000
```

The mean potential at the atoms differs from the perfect cell's so that −0.057 eV is added to each, and the perfect cell's highest filled level, −0.091 eV, is taken away. The shares are from VASP's projections on the atoms.

| Band | Level (eV) | Filling | Atoms spanned | Largest shares |
|---|---|---|---|---|
| 357 | 0.06 | 1.00 | 4.6 | Au79 36%, Au81 27%, Au80 6% |
| 358 | 3.65 | 0.00 | 18.3 | Au82 13%, Au80 12%, Au78 7% |

E_defect − E_perfect = −1298.4188 − (−1320.6135) = 22.195 eV.

With the second sampling of k the same atoms gave this.

```
   1 F= -.12984216E+04 E0= -.12984216E+04  d E =-.222159E-27
```

There the difference is −1298.4216 − (−1320.6149) = 22.193 eV. The error bar is √(0.001² + 0.002²), which is rounded to 0.01 eV.

Against the pure elements, with E_F = 0, E_f = 22.195 − (−24.561) + (−50.386) = −3.63 ± 0.01 eV. It becomes −3.63 − (−4.21) + (0.04) = 0.62 eV when fixed by the rival phases.

##### Its transition levels

Only charge 0 counts as a state of its own, so no level is found.

#### The K vacancy, on site K1

##### Charge 0

VASP printed this energy after each step of the relaxation, in eV, and then these last iterations.

```
   1 F= -.13095697E+04 E0= -.13095647E+04  d E =-.100512E-01  mag=     0.9980
   1 F= -.13097193E+04 E0= -.13097138E+04  d E =-.130972E+04  mag=     0.5924
   2 F= -.13098275E+04 E0= -.13098228E+04  d E =-.130983E+04  mag=     0.6046
   3 F= -.13098522E+04 E0= -.13098479E+04  d E =-.130985E+04  mag=     0.6425
   4 F= -.13098747E+04 E0= -.13098708E+04  d E =-.130987E+04  mag=     0.6418
   5 F= -.13098859E+04 E0= -.13098821E+04  d E =-.130989E+04  mag=     0.6445
   6 F= -.13098936E+04 E0= -.13098902E+04  d E =-.130989E+04  mag=     0.6478
   7 F= -.13098983E+04 E0= -.13098948E+04  d E =-.130990E+04  mag=     0.6609
   8 F= -.13099014E+04 E0= -.13098982E+04  d E =-.130990E+04  mag=     0.6681
   9 F= -.13099037E+04 E0= -.13099001E+04  d E =-.130990E+04  mag=     0.6706
  10 F= -.13099056E+04 E0= -.13099022E+04  d E =-.130991E+04  mag=     0.6750
   1 F= -.13099084E+04 E0= -.13099043E+04  d E =-.831662E-02  mag=     0.6028
   1 F= -.13098872E+04 E0= -.13098869E+04  d E =-.623683E-03  mag=     1.0004
   1 F= -.13099181E+04 E0= -.13099174E+04  d E =-.136625E-02  mag=     1.0001

       N       E                     dE             d eps       ncg     rms          rms(c)
...
DAV:  12    -0.130991909576E+04    0.23951E-02   -0.22735E-02  2055   0.399E-01    0.233E-01
DAV:  13    -0.130991892325E+04    0.17251E-03   -0.81729E-03  1665   0.182E-01    0.271E-01
DAV:  14    -0.130991827836E+04    0.64489E-03   -0.17472E-03  1770   0.158E-01    0.106E-01
DAV:  15    -0.130991804241E+04    0.23595E-03   -0.16649E-03  1605   0.236E-01    0.225E-01
DAV:  16    -0.130991805390E+04   -0.11487E-04   -0.30683E-03  1500   0.919E-02    0.110E-01
DAV:  17    -0.130991809290E+04   -0.39002E-04   -0.19679E-04   855   0.309E-02
   1 F= -.13099181E+04 E0= -.13099174E+04  d E =-.136625E-02  mag=     1.0001

  free  energy   TOTEN  =     -1309.91809290 eV
  energy  without entropy=    -1309.91672665  energy(sigma->0) =    -1309.91740977
```

It started from PET-MAD's structure, with the bonds round one or two ions bent to hold the extra charge, slightly shaken. In 14 steps F fell by 0.35 eV, E0 ended at −1309.9174 eV, and the largest force ended at 0.062 eV/Å. The cell's moment is 1.00 μB. The relaxation and the second sampling of k took 15 min of wall time on 60 CPU cores.

Its atoms are Cl 1 to 48, K 49, Zn 50 to 61, Cs 62 to 73, Au 74 to 81 and Tl 82 to 83. These are the relaxed atoms nearest to the defect, and any others that moved far or hold much spin, with the moments that VASP found in their spheres.

| Atom | From the defect (Å) | Offset x, y, z (Å) | Moved (Å) | Moment (μB) |
|---|---|---|---|---|
| Cl24 | 2.91 | −1.49 −1.83 −1.70 | 0.23 | 0.00 |
| Cl1 | 3.05 | 2.83 1.13 0.04 | 0.14 | 0.02 |
| Cl10 | 3.13 | 1.85 −2.27 1.09 | 0.11 | 0.00 |
| Cl7 | 3.16 | 0.41 1.84 2.53 | 0.12 | 0.00 |
| Cl21 | 3.38 | 0.28 2.53 −2.22 | 0.06 | 0.00 |
| Cl9 | 3.44 | −1.80 −1.78 2.33 | 0.21 | 0.00 |
| Cl3 | 3.50 | −2.99 1.78 −0.40 | 0.37 | 0.00 |
| Zn54 | 3.53 | −0.07 −3.04 1.80 | 0.22 | 0.00 |
| Zn55 | 3.86 | −2.04 2.31 −2.32 | 0.01 | 0.00 |
| Au76 | 4.02 | 1.02 0.08 3.89 | 0.08 | 0.00 |
| Zn52 | 4.48 | −2.21 −3.77 −0.99 | 0.15 | 0.00 |
| Au74 | 4.51 | 3.88 1.07 2.04 | 0.13 | 0.05 |
| Cl14 | 4.54 | 1.90 −2.79 −3.03 | 0.08 | 0.00 |
| Cl22 | 4.86 | −0.59 −4.81 0.31 | 0.13 | 0.00 |
| Cl41 | 7.02 | −0.11 3.87 −5.86 | 0.51 | 0.05 |
| Au77 | 7.10 | 3.12 0.45 −6.37 | 0.12 | 0.12 |
| Au75 | 8.14 | 1.19 1.99 −7.81 | 0.25 | 0.25 |

VASP's levels round the last filled one were these, in eV.

```
 spin component 1
 k-point     1 :       0.2300   -0.2300    0.2500
  band No.  band energies     occupation
    350      -0.4444      1.00000
    351      -0.4333      1.00000
    352      -0.3903      1.00000
    353      -0.3793      1.00000
    354      -0.3342      1.00000
    355      -0.2611      1.00000
    356       3.2363      0.00000
    357       3.5706      0.00000
    358       3.8405      0.00000
    359       3.9953      0.00000
    360       4.0537      0.00000
    361       4.1173      0.00000
 spin component 2
 k-point     1 :       0.2300   -0.2300    0.2500
  band No.  band energies     occupation
    349      -0.4422      1.00000
    350      -0.4283      1.00000
    351      -0.3691      1.00000
    352      -0.3585      1.00000
    353      -0.3133      1.00000
    354      -0.1729      0.98006
    355      -0.1148      0.01994
    356       3.3000      0.00000
    357       3.6175      0.00000
    358       3.8506      0.00000
    359       4.0069      0.00000
    360       4.0835      0.00000
```

The mean potential at the atoms differs from the perfect cell's so that +0.067 eV is added to each, and the perfect cell's highest filled level, −0.091 eV, is taken away. The shares are from VASP's projections on the atoms.

| Spin | Band | Level (eV) | Filling | Atoms spanned | Largest shares |
|---|---|---|---|---|---|
| up | 355 | −0.10 | 1.00 | 6.1 | Au79 32%, Au81 19%, Au78 10% |
| up | 356 | 3.39 | 0.00 | 10.6 | Au75 22%, Au77 15%, Cl42 8% |
| down | 354 | −0.02 | 0.98 | 6.5 | Au79 31%, Au81 20%, Au75 7% |
| down | 355 | 0.04 | 0.02 | 7.5 | Au75 30%, Au77 14%, Au79 8% |
| down | 356 | 3.46 | 0.00 | 12.7 | Au75 17%, Au77 13%, Au79 9% |

The orbital that holds the hole, or part of it, spans 7.5 atoms and lies near the valence band's edge, so the hole has gone to the band. From this start the defect doesn't localise that carrier, so this isn't counted as a charge state of its own. The carrier is taken as free, which leaves out any weaker binding.

##### Charge −1

VASP printed this energy after each step of the relaxation, in eV, and then these last iterations.

```
   1 F= -.13098630E+04 E0= -.13098630E+04  d E =-.141644E-32
   1 F= -.13099697E+04 E0= -.13099697E+04  d E =-.130997E+04
   2 F= -.13100311E+04 E0= -.13100311E+04  d E =-.131003E+04
   3 F= -.13100417E+04 E0= -.13100417E+04  d E =-.131004E+04
   4 F= -.13100467E+04 E0= -.13100467E+04  d E =-.131005E+04
   5 F= -.13100511E+04 E0= -.13100511E+04  d E =-.131005E+04
   6 F= -.13100544E+04 E0= -.13100544E+04  d E =-.131005E+04
   7 F= -.13100559E+04 E0= -.13100559E+04  d E =-.131006E+04
   8 F= -.13100570E+04 E0= -.13100570E+04  d E =-.131006E+04
   1 F= -.13100583E+04 E0= -.13100583E+04  d E =-.357341E-31
   1 F= -.13100144E+04 E0= -.13100144E+04  d E =-.157208E-27
   1 F= -.13100591E+04 E0= -.13100591E+04  d E =-.195649E-32

       N       E                     dE             d eps       ncg     rms          rms(c)
...
DAV:   8    -0.131006190382E+04    0.19101E-02   -0.33399E-02   792   0.537E-01    0.582E-01
DAV:   9    -0.131006039219E+04    0.15116E-02   -0.21838E-02   976   0.379E-01    0.249E-01
DAV:  10    -0.131005956754E+04    0.82464E-03   -0.34198E-03  1016   0.274E-01    0.124E-01
DAV:  11    -0.131005926573E+04    0.30181E-03   -0.26498E-03   920   0.171E-01    0.106E-01
DAV:  12    -0.131005911650E+04    0.14924E-03   -0.17564E-03   728   0.119E-01    0.820E-02
DAV:  13    -0.131005911288E+04    0.36166E-05   -0.44160E-04   496   0.104E-01
   1 F= -.13100591E+04 E0= -.13100591E+04  d E =-.195649E-32

  free  energy   TOTEN  =     -1310.05911288 eV
  energy  without entropy=    -1310.05911288  energy(sigma->0) =    -1310.05911288
```

At this charge every ion could keep its nominal one. It started from the perfect crystal's positions, slightly shaken. In 12 steps F fell by 0.20 eV, E0 ended at −1310.0591 eV, and the largest force ended at 0.043 eV/Å. Its electrons are even in number, and this run had no unpaired spins. The relaxation and the second sampling of k took 25 min of wall time on 16 CPU cores.

Its atoms are Cl 1 to 48, K 49, Zn 50 to 61, Cs 62 to 73, Au 74 to 81 and Tl 82 to 83. These are the relaxed atoms nearest to the defect, and any others that moved far.

| Atom | From the defect (Å) | Offset x, y, z (Å) | Moved (Å) |
|---|---|---|---|
| Cl24 | 3.00 | −1.48 −1.93 −1.77 | 0.10 |
| Cl1 | 3.06 | 2.84 1.14 0.00 | 0.11 |
| Cl10 | 3.12 | 1.81 −2.30 1.07 | 0.04 |
| Cl7 | 3.22 | 0.44 1.85 2.60 | 0.07 |
| Cl3 | 3.32 | −2.87 1.63 −0.32 | 0.18 |
| Cl21 | 3.35 | 0.30 2.50 −2.21 | 0.00 |
| Cl9 | 3.45 | −1.84 −1.80 2.30 | 0.23 |
| Zn54 | 3.55 | −0.10 −3.06 1.79 | 0.19 |
| Zn55 | 3.76 | −2.00 2.25 −2.24 | 0.11 |
| Au76 | 4.08 | 1.03 0.08 3.95 | 0.02 |
| Au74 | 4.50 | 3.90 1.00 2.00 | 0.05 |
| Zn52 | 4.54 | −2.24 −3.82 −0.98 | 0.08 |
| Cl14 | 4.55 | 1.90 −2.77 −3.07 | 0.08 |
| Cl2 | 4.89 | −2.56 1.03 −4.04 | 0.02 |

VASP's levels round the last filled one were these, in eV.

```
 k-point     1 :       0.2300   -0.2300    0.2500
  band No.  band energies     occupation
    350      -0.4472      2.00000
    351      -0.3466      2.00000
    352      -0.2458      2.00000
    353      -0.2152      2.00000
    354      -0.1859      2.00000
    355      -0.1371      2.00000
    356       3.4467      0.00000
    357       3.7463      0.00000
    358       3.8975      0.00000
    359       4.0271      0.00000
    360       4.1205      0.00000
    361       4.1625      0.00000
```

The mean potential at the atoms differs from the perfect cell's so that +0.043 eV is added to each, and the perfect cell's highest filled level, −0.091 eV, is taken away. The shares are from VASP's projections on the atoms.

| Band | Level (eV) | Filling | Atoms spanned | Largest shares |
|---|---|---|---|---|
| 355 | 0.00 | 1.00 | 6.7 | Au74 24%, Au75 21%, Cl1 13% |
| 356 | 3.58 | 0.00 | 16.7 | Au79 14%, Au81 10%, Au75 9% |

VASP's potentials at the atoms were these, in eV.

```
       1 -97.0932       2 -97.2478       3 -96.9623       4 -97.3111       5 -97.5051
       6 -98.5524       7 -98.5906       8 -97.5243       9 -97.1945      10 -97.0220
      11 -97.7475      12 -98.1383      13 -97.3592      14 -97.1433      15 -97.2075
      16 -97.8809      17 -97.3303      18 -97.6751      19 -98.1079      20 -98.5521
      21 -97.9434      22 -98.0991      23 -98.0000      24 -96.9136      25 -97.5704
      26 -97.3776      27 -97.3568      28 -97.2297      29 -97.5462      30 -98.6197
      31 -98.8320      32 -97.5605      33 -97.4861      34 -97.4186      35 -97.8401
      36 -98.3105      37 -97.4089      38 -97.1728      39 -97.1907      40 -97.8830
      41 -97.2882      42 -97.6522      43 -98.1753      44 -98.6677      45 -98.2155
      46 -98.2102      47 -97.8933      48 -97.3422      49 -15.4304      50 -43.7407
      51 -43.2089      52 -43.2383      53 -43.5775      54 -43.2971      55 -43.1810
      56 -43.7990      57 -43.1925      58 -43.3910      59 -43.7006      60 -43.5581
      61 -43.4163      62 -54.7073      63 -54.6366      64 -54.7711      65 -54.8384
      66 -54.8531      67 -54.7182      68 -54.6407      69 -54.6395      70 -54.8004
      71 -54.8550      72 -54.7837      73 -54.8418      74 -76.4716      75 -76.7674
      76 -76.9493      77 -76.8563      78 -76.6218      79 -76.8276      80 -77.0942
      81 -76.8814      82 -93.7172      83 -93.7647
```

The point-charge model gives +0.246 eV for the images. Beyond 6.78 Å the 39 far atoms' potentials differ from the model's by +0.023 V, with a scatter of 0.028 V. So E_corr = 0.246 − (−1)(0.023) = +0.269 eV.

E_defect − E_perfect = −1310.0591 − (−1320.6135) = 10.554 eV.

With the second sampling of k the same atoms gave this.

```
   1 F= -.13100607E+04 E0= -.13100607E+04  d E =-.182491E-30
```

There the difference is −1310.0607 − (−1320.6149) = 10.554 eV. The error bar is √(0.000² + 0.028² + 0.001²), which is rounded to 0.03 eV.

Against the pure elements, with E_F = 0, E_f = 10.554 + (0.269) + (−5.709) + (−1)(−0.590) = 5.70 ± 0.03 eV. It becomes 5.70 + (−3.93) = 1.77 eV when fixed by the rival phases.

##### Its transition levels

Only charge −1 counts as a state of its own, so no level is found.

#### The K interstitial, from void 3

##### Charge +1

VASP printed this energy after each step of the relaxation, in eV, and then these last iterations.

```
   1 F= -.13300282E+04 E0= -.13300282E+04  d E =-.713637E-20
   1 F= -.13301126E+04 E0= -.13301126E+04  d E =-.133011E+04
   2 F= -.13301566E+04 E0= -.13301566E+04  d E =-.133016E+04
   3 F= -.13301778E+04 E0= -.13301778E+04  d E =-.133018E+04
   4 F= -.13301891E+04 E0= -.13301891E+04  d E =-.133019E+04
   5 F= -.13301969E+04 E0= -.13301969E+04  d E =-.133020E+04
   6 F= -.13302013E+04 E0= -.13302013E+04  d E =-.133020E+04
   7 F= -.13302032E+04 E0= -.13302032E+04  d E =-.133020E+04
   8 F= -.13301975E+04 E0= -.13301975E+04  d E =-.133020E+04
   9 F= -.13302075E+04 E0= -.13302075E+04  d E =-.133021E+04
  10 F= -.13302081E+04 E0= -.13302081E+04  d E =-.133021E+04
  11 F= -.13302103E+04 E0= -.13302103E+04  d E =-.133021E+04
   1 F= -.13302106E+04 E0= -.13302106E+04  d E =-.532535E-13

       N       E                     dE             d eps       ncg     rms          rms(c)
...
DAV:   3    -0.133021042314E+04    0.10204E+00   -0.46494E-01   840   0.121E+00    0.115E+00
DAV:   4    -0.133021250861E+04   -0.20855E-02   -0.18159E-01  1008   0.930E-01    0.785E-01
DAV:   5    -0.133021251024E+04   -0.16245E-05   -0.21473E-02   816   0.345E-01    0.549E-01
DAV:   6    -0.133021124195E+04    0.12683E-02   -0.32550E-03   936   0.244E-01    0.219E-01
DAV:   7    -0.133021068872E+04    0.55323E-03   -0.15501E-03   824   0.144E-01    0.865E-02
DAV:   8    -0.133021062072E+04    0.67999E-04   -0.10406E-03   688   0.805E-02
   1 F= -.13302106E+04 E0= -.13302106E+04  d E =-.532535E-13

  free  energy   TOTEN  =     -1330.21062072 eV
  energy  without entropy=    -1330.21062072  energy(sigma->0) =    -1330.21062072
```

At this charge every ion could keep its nominal one. It started from PET-MAD's structure, slightly shaken. In 13 steps F fell by 0.18 eV, E0 ended at −1330.2106 eV, and the largest force ended at 0.028 eV/Å. Its electrons are even in number, and this run had no unpaired spins. The relaxation and the second sampling of k took 24 min of wall time on 16 CPU cores.

Its atoms are Cl 1 to 48, K 49 to 51, Zn 52 to 63, Cs 64 to 75, Au 76 to 83 and Tl 84 to 85. These are the relaxed atoms nearest to the defect, and any others that moved far.

| Atom | From the defect (Å) | Offset x, y, z (Å) | Moved (Å) |
|---|---|---|---|
| K51 (the defect's) | 0.00 | 0.00 0.00 0.00 |  |
| Cl4 | 2.98 | 0.03 −2.98 0.16 | 0.45 |
| Cl33 | 3.06 | 2.43 −0.64 1.75 | 0.18 |
| Cl27 | 3.07 | 1.37 2.65 −0.72 | 0.15 |
| Cl48 | 3.09 | 2.03 −0.92 −2.14 | 0.46 |
| Au76 | 3.16 | −1.75 2.00 1.70 | 0.13 |
| Cl1 | 3.22 | −2.48 1.99 −0.48 | 0.20 |
| Zn60 | 3.70 | 1.71 −2.99 −1.34 | 0.11 |
| Cs68 | 3.82 | −1.20 0.75 −3.54 | 1.33 |
| Cl10 | 3.92 | −3.62 −1.32 0.76 | 0.14 |
| Cs65 | 4.09 | −1.52 −1.47 3.50 | 0.51 |
| Cl5 | 4.25 | −0.72 1.90 3.73 | 0.13 |
| K50 | 4.26 | 4.12 0.96 −0.54 | 0.24 |
| Zn62 | 4.79 | 4.00 −2.22 1.44 | 0.12 |
| Cl26 | 5.23 | 1.70 2.13 −4.47 | 0.34 |

These pairs are much closer than any of their kind in the perfect crystal: Au–K at 3.16 Å, Cs–K at 3.82 Å, Cs–K at 4.09 Å and K–K at 4.26 Å.

VASP's levels round the last filled one were these, in eV.

```
 k-point     1 :       0.2300   -0.2300    0.2500
  band No.  band energies     occupation
    356      -0.4286      2.00000
    357      -0.2477      2.00000
    358      -0.2269      2.00000
    359      -0.1794      2.00000
    360      -0.0821      2.00000
    361       0.0394      2.00000
    362       3.5698      0.00000
    363       3.8867      0.00000
    364       3.9831      0.00000
    365       4.1220      0.00000
    366       4.2317      0.00000
    367       4.2622      0.00000
```

The mean potential at the atoms differs from the perfect cell's so that −0.043 eV is added to each, and the perfect cell's highest filled level, −0.091 eV, is taken away. The shares are from VASP's projections on the atoms.

| Band | Level (eV) | Filling | Atoms spanned | Largest shares |
|---|---|---|---|---|
| 361 | 0.09 | 1.00 | 4.2 | Au81 38%, Au83 28%, Cl18 5% |
| 362 | 3.62 | 0.00 | 18.5 | Au79 12%, Au77 11%, Au81 9% |

VASP's potentials at the atoms were these, in eV.

```
       1 -97.7867       2 -97.1112       3 -97.1017       4 -97.3535       5 -97.5795
       6 -98.4127       7 -98.7549       8 -97.4770       9 -97.2197      10 -97.3148
      11 -97.7217      12 -98.1073      13 -97.1380      14 -97.0355      15 -97.0642
      16 -97.6239      17 -97.1126      18 -97.4417      19 -98.0284      20 -98.5434
      21 -98.0266      22 -98.0674      23 -97.9492      24 -97.1448      25 -97.3376
      26 -97.3492      27 -97.4884      28 -97.1339      29 -97.3262      30 -98.3397
      31 -98.6053      32 -97.2954      33 -97.5593      34 -97.2660      35 -97.5551
      36 -98.2513      37 -97.2806      38 -97.0542      39 -96.9846      40 -97.7906
      41 -97.0776      42 -97.5099      43 -97.9922      44 -98.4099      45 -98.0460
      46 -98.1192      47 -97.9661      48 -97.5103      49 -15.1971      50 -15.4005
      51 -15.6540      52 -43.6714      53 -43.0463      54 -43.2228      55 -43.4635
      56 -43.3577      57 -43.1816      58 -43.5582      59 -43.0138      60 -43.3951
      61 -43.4449      62 -43.4721      63 -43.3675      64 -54.4580      65 -54.6497
      66 -54.4892      67 -54.5120      68 -55.2223      69 -54.4902      70 -54.5719
      71 -54.4129      72 -54.7004      73 -54.6353      74 -54.6441      75 -54.5314
      76 -76.8563      77 -76.6754      78 -76.8872      79 -76.8679      80 -76.3806
      81 -76.5764      82 -76.8253      83 -76.6133      84 -93.4353      85 -93.6192
```

The point-charge model gives +0.246 eV for the images. Beyond 6.78 Å the 42 far atoms' potentials differ from the model's by −0.018 V, with a scatter of 0.057 V. So E_corr = 0.246 − (+1)(−0.018) = +0.264 eV.

E_defect − E_perfect = −1330.2106 − (−1320.6135) = −9.597 eV.

With the second sampling of k the same atoms gave this.

```
   1 F= -.13302126E+04 E0= -.13302126E+04  d E =-.259915E-33
```

There the difference is −1330.2126 − (−1320.6149) = −9.598 eV. The error bar is √(0.001² + 0.057² + 0.001²), which is rounded to 0.06 eV.

Against the pure elements, with E_F = 0, E_f = −9.597 + (0.264) − (−5.709) + (+1)(−0.590) = −4.21 ± 0.06 eV. It becomes −4.21 − (−3.93) = −0.28 eV when fixed by the rival phases.

##### Charge 0

VASP printed this energy after each step of the relaxation, in eV, and then these last iterations.

```
   1 F= -.13262695E+04 E0= -.13262695E+04  d E =-.231166E-04  mag=     1.0037
   1 F= -.13266434E+04 E0= -.13266434E+04  d E =-.132664E+04  mag=     1.0000
   2 F= -.13267879E+04 E0= -.13267879E+04  d E =-.132679E+04  mag=     1.0000
   3 F= -.13269546E+04 E0= -.13269546E+04  d E =-.132695E+04  mag=     1.0000
   4 F= -.13269568E+04 E0= -.13269568E+04  d E =-.132696E+04  mag=     1.0000
   5 F= -.13271545E+04 E0= -.13271545E+04  d E =-.132715E+04  mag=     1.0000
   6 F= -.13272067E+04 E0= -.13272067E+04  d E =-.132721E+04  mag=     1.0000
   7 F= -.13272547E+04 E0= -.13272547E+04  d E =-.132725E+04  mag=     1.0000
   8 F= -.13272892E+04 E0= -.13272892E+04  d E =-.132729E+04  mag=     1.0000
   9 F= -.13273541E+04 E0= -.13273541E+04  d E =-.132735E+04  mag=     1.0000
  10 F= -.13274137E+04 E0= -.13274137E+04  d E =-.132741E+04  mag=     1.0000
  11 F= -.13274517E+04 E0= -.13274517E+04  d E =-.132745E+04  mag=     1.0000
  12 F= -.13274829E+04 E0= -.13274829E+04  d E =-.132748E+04  mag=     1.0000
  13 F= -.13274920E+04 E0= -.13274920E+04  d E =-.132749E+04  mag=     1.0000
  14 F= -.13275064E+04 E0= -.13275064E+04  d E =-.132751E+04  mag=     1.0000
  15 F= -.13275201E+04 E0= -.13275201E+04  d E =-.132752E+04  mag=     1.0000
  16 F= -.13275271E+04 E0= -.13275271E+04  d E =-.132753E+04  mag=     1.0000
  17 F= -.13275293E+04 E0= -.13275293E+04  d E =-.132753E+04  mag=     1.0000
  18 F= -.13275347E+04 E0= -.13275347E+04  d E =-.132753E+04  mag=     1.0000
  19 F= -.13275374E+04 E0= -.13275374E+04  d E =-.132754E+04  mag=     1.0000
  20 F= -.13275383E+04 E0= -.13275383E+04  d E =-.132754E+04  mag=     1.0000
  21 F= -.13275403E+04 E0= -.13275403E+04  d E =-.132754E+04  mag=     1.0000
   1 F= -.13275422E+04 E0= -.13275422E+04  d E =-.641966E-12  mag=     1.0000

       N       E                     dE             d eps       ncg     rms          rms(c)
...
DAV:   3    -0.132754470906E+04    0.70253E-01   -0.30760E-01  1635   0.946E-01    0.725E-01
DAV:   4    -0.132754459701E+04    0.11205E-03   -0.98261E-02  1830   0.681E-01    0.657E-01
DAV:   5    -0.132754429567E+04    0.30134E-03   -0.10821E-02  1845   0.276E-01    0.404E-01
DAV:   6    -0.132754318142E+04    0.11143E-02   -0.13648E-03  1815   0.193E-01    0.192E-01
DAV:   7    -0.132754227680E+04    0.90462E-03   -0.18759E-03  1800   0.166E-01    0.105E-01
DAV:   8    -0.132754215579E+04    0.12100E-03   -0.13216E-03  1515   0.783E-02
   1 F= -.13275422E+04 E0= -.13275422E+04  d E =-.641966E-12  mag=     1.0000

  free  energy   TOTEN  =     -1327.54215579 eV
  energy  without entropy=    -1327.54215579  energy(sigma->0) =    -1327.54215579
```

It has 1 electron more than the nominal charges would give. It started from PET-MAD's structure, with the bonds round one or two ions bent to hold the extra charge, slightly shaken. In 23 steps F fell by 1.27 eV, E0 ended at −1327.5422 eV, and the largest force ended at 0.025 eV/Å. The cell's moment is 1.00 μB. The relaxation and the second sampling of k took 35 min of wall time on 60 CPU cores.

Its atoms are Cl 1 to 48, K 49 to 51, Zn 52 to 63, Cs 64 to 75, Au 76 to 83 and Tl 84 to 85. These are the relaxed atoms nearest to the defect, and any others that moved far or hold much spin, with the moments that VASP found in their spheres.

| Atom | From the defect (Å) | Offset x, y, z (Å) | Moved (Å) | Moment (μB) |
|---|---|---|---|---|
| K51 (the defect's) | 0.00 | 0.00 0.00 0.00 |  | 0.00 |
| Cl4 | 2.99 | 0.02 −2.95 0.49 | 0.43 | 0.00 |
| Cl48 | 3.03 | 2.01 −1.06 −2.00 | 0.45 | 0.00 |
| Cl27 | 3.07 | 1.50 2.65 −0.34 | 0.33 | 0.00 |
| Au76 | 3.12 | −1.83 1.96 1.59 | 0.30 | 0.00 |
| Cl33 | 3.13 | 2.42 −0.62 1.89 | 0.30 | 0.00 |
| Cl1 | 3.19 | −2.47 1.93 −0.62 | 0.46 | 0.00 |
| Zn60 | 3.63 | 1.61 −3.07 −1.09 | 0.11 | 0.00 |
| Cl10 | 3.97 | −3.60 −1.38 0.96 | 0.17 | 0.00 |
| Cs68 | 4.19 | −1.36 0.74 −3.90 | 1.90 | 0.00 |
| Cl5 | 4.23 | −0.94 1.86 3.68 | 0.35 | 0.01 |
| K50 | 4.23 | 4.12 0.85 −0.47 | 0.39 | 0.00 |
| Cs65 | 4.31 | −1.58 −1.51 3.71 | 0.51 | 0.00 |
| Zn63 | 4.67 | 2.12 3.44 −2.35 | 0.29 | 0.00 |
| Cl26 | 4.88 | 1.73 2.08 −4.06 | 0.40 | 0.00 |
| Tl85 | 5.54 | 1.90 0.50 5.18 | 0.34 | 0.00 |
| Cl20 | 6.80 | −4.40 1.49 −4.96 | 0.42 | 0.02 |
| Cl11 | 6.95 | −4.39 −0.63 5.36 | 0.35 | 0.00 |
| Au79 | 7.08 | 1.21 3.46 6.06 | 1.15 | 0.17 |
| Cl40 | 7.14 | 0.35 0.88 −7.08 | 1.18 | 0.08 |
| Au77 | 7.55 | −0.96 4.84 5.72 | 0.35 | 0.26 |
| Cl42 | 8.52 | 0.71 6.61 5.33 | 0.27 | 0.12 |

These pairs are much closer than any of their kind in the perfect crystal: Au–K at 3.12 Å, Cs–K at 4.19 Å, K–K at 4.23 Å and Cs–K at 4.31 Å.

VASP's levels round the last filled one were these, in eV.

```
 spin component 1
 k-point     1 :       0.2300   -0.2300    0.2500
  band No.  band energies     occupation
    357      -0.3086      1.00000
    358      -0.2506      1.00000
    359      -0.2289      1.00000
    360      -0.1971      1.00000
    361      -0.0081      1.00000
    362       1.5740      1.00000
    363       3.6467      0.00000
    364       3.8551      0.00000
    365       3.9751      0.00000
    366       4.1303      0.00000
    367       4.2836      0.00000
    368       4.3676      0.00000
 spin component 2
 k-point     1 :       0.2300   -0.2300    0.2500
  band No.  band energies     occupation
    356      -0.3357      1.00000
    357      -0.3080      1.00000
    358      -0.2240      1.00000
    359      -0.1878      1.00000
    360      -0.1275      1.00000
    361       0.0001      1.00000
    362       2.1719      0.00000
    363       3.6906      0.00000
    364       3.9448      0.00000
    365       3.9953      0.00000
    366       4.1501      0.00000
    367       4.2967      0.00000
```

The mean potential at the atoms differs from the perfect cell's so that −0.062 eV is added to each, and the perfect cell's highest filled level, −0.091 eV, is taken away. The shares are from VASP's projections on the atoms.

| Spin | Band | Level (eV) | Filling | Atoms spanned | Largest shares |
|---|---|---|---|---|---|
| up | 362 | 1.60 | 1.00 | 4.5 | Au77 36%, Au79 23%, Cl42 15% |
| up | 363 | 3.68 | 0.00 | 15.8 | Au81 13%, Au83 11%, Au77 10% |
| down | 361 | 0.03 | 1.00 | 4.8 | Au81 33%, Au83 30%, Au79 5% |
| down | 362 | 2.20 | 0.00 | 4.4 | Au77 37%, Au79 25%, Cl42 14% |

The extra carrier sits on Au77, 7.6 Å away, so this state is a polaron at a distance from the defect, and a nearer ion might bind it more strongly.

E_defect − E_perfect = −1327.5422 − (−1320.6135) = −6.929 eV.

With the second sampling of k the same atoms gave this.

```
   1 F= -.13275425E+04 E0= -.13275425E+04  d E =-.446351E-29  mag=     1.0000
```

There the difference is −1327.5425 − (−1320.6149) = −6.928 eV. The error bar is √(0.001² + 0.003²), which is rounded to 0.01 eV.

Against the pure elements, with E_F = 0, E_f = −6.929 − (−5.709) = −1.22 ± 0.01 eV. It becomes −1.22 − (−3.93) = 2.71 eV when fixed by the rival phases.

##### Charge −1

VASP printed this energy after each step of the relaxation, in eV, and then these last iterations.

```
   1 F= -.13225738E+04 E0= -.13225738E+04  d E =-.582671E-10  mag=     0.0000
   1 F= -.13234118E+04 E0= -.13234118E+04  d E =-.132341E+04  mag=     0.0000
   2 F= -.13239582E+04 E0= -.13239582E+04  d E =-.132396E+04  mag=     0.0000
   3 F= -.13239905E+04 E0= -.13239905E+04  d E =-.132399E+04  mag=    -0.0000
   4 F= -.13246378E+04 E0= -.13246378E+04  d E =-.132464E+04  mag=    -0.0000
   5 F= -.13251556E+04 E0= -.13251556E+04  d E =-.132516E+04  mag=    -0.0000
   6 F= -.13256145E+04 E0= -.13256145E+04  d E =-.132561E+04  mag=    -0.0000
   7 F= -.13260198E+04 E0= -.13260198E+04  d E =-.132602E+04  mag=    -0.0000
   8 F= -.13263300E+04 E0= -.13263300E+04  d E =-.132633E+04  mag=    -0.0000
   9 F= -.13264354E+04 E0= -.13264354E+04  d E =-.132644E+04  mag=     0.0000
  10 F= -.13265405E+04 E0= -.13265405E+04  d E =-.132654E+04  mag=     0.0000
  11 F= -.13266267E+04 E0= -.13266267E+04  d E =-.132663E+04  mag=     0.0000
  12 F= -.13266658E+04 E0= -.13266658E+04  d E =-.132667E+04  mag=    -0.0000
  13 F= -.13266918E+04 E0= -.13266918E+04  d E =-.132669E+04  mag=     0.0000
  14 F= -.13267144E+04 E0= -.13267144E+04  d E =-.132671E+04  mag=    -0.0000
  15 F= -.13267334E+04 E0= -.13267334E+04  d E =-.132673E+04  mag=    -0.0000
  16 F= -.13267559E+04 E0= -.13267559E+04  d E =-.132676E+04  mag=    -0.0000
  17 F= -.13267859E+04 E0= -.13267859E+04  d E =-.132679E+04  mag=    -0.0000
  18 F= -.13268063E+04 E0= -.13268063E+04  d E =-.132681E+04  mag=     0.0000
  19 F= -.13268242E+04 E0= -.13268242E+04  d E =-.132682E+04  mag=     0.0000
  20 F= -.13268367E+04 E0= -.13268367E+04  d E =-.132684E+04  mag=     0.0000
  21 F= -.13268436E+04 E0= -.13268436E+04  d E =-.132684E+04  mag=    -0.0000
  22 F= -.13268476E+04 E0= -.13268476E+04  d E =-.132685E+04  mag=     0.0000
  23 F= -.13268502E+04 E0= -.13268502E+04  d E =-.132685E+04  mag=    -0.0000
  24 F= -.13268518E+04 E0= -.13268518E+04  d E =-.132685E+04  mag=     0.0000
  25 F= -.13268546E+04 E0= -.13268546E+04  d E =-.132685E+04  mag=    -0.0000
  26 F= -.13268540E+04 E0= -.13268540E+04  d E =-.132685E+04  mag=     0.0000
   1 F= -.13268555E+04 E0= -.13268555E+04  d E =-.215659E-26  mag=     0.0000

       N       E                     dE             d eps       ncg     rms          rms(c)
...
DAV:   4    -0.132685888199E+04   -0.13866E-02   -0.14669E-01  1860   0.773E-01    0.850E-01
DAV:   5    -0.132685825278E+04    0.62921E-03   -0.13724E-02  1650   0.246E-01    0.480E-01
DAV:   6    -0.132685658890E+04    0.16639E-02   -0.19699E-03  1860   0.181E-01    0.208E-01
DAV:   7    -0.132685568221E+04    0.90669E-03   -0.20818E-03  1950   0.194E-01    0.118E-01
DAV:   8    -0.132685554219E+04    0.14002E-03   -0.17290E-03  1740   0.944E-02    0.825E-02
DAV:   9    -0.132685552506E+04    0.17126E-04   -0.52812E-04  1170   0.627E-02
   1 F= -.13268555E+04 E0= -.13268555E+04  d E =-.215659E-26  mag=     0.0000

  free  energy   TOTEN  =     -1326.85552506 eV
  energy  without entropy=    -1326.85552506  energy(sigma->0) =    -1326.85552506
```

It has 2 electrons more than the nominal charges would give. It started from PET-MAD's structure, with the bonds round one or two ions bent to hold the extra charge, slightly shaken. In 28 steps F fell by 4.28 eV, E0 ended at −1326.8555 eV, and the largest force ended at 0.051 eV/Å. The cell's moment is 0.00 μB. The relaxation and the second sampling of k took 35 min of wall time on 60 CPU cores.

Its atoms are Cl 1 to 48, K 49 to 51, Zn 52 to 63, Cs 64 to 75, Au 76 to 83 and Tl 84 to 85. These are the relaxed atoms nearest to the defect, and any others that moved far or hold much spin, with the moments that VASP found in their spheres.

| Atom | From the defect (Å) | Offset x, y, z (Å) | Moved (Å) | Moment (μB) |
|---|---|---|---|---|
| K51 (the defect's) | 0.00 | 0.00 0.00 0.00 |  | 0.00 |
| Cl33 | 3.00 | 2.59 −0.89 1.23 | 0.57 | 0.00 |
| Cl27 | 3.00 | 1.46 2.42 −1.00 | 0.40 | 0.00 |
| Cl5 | 3.02 | 0.07 1.02 2.85 | 1.08 | 0.00 |
| Cl4 | 3.02 | −0.21 −3.02 −0.10 | 0.18 | 0.00 |
| Cl1 | 3.08 | −2.41 1.53 −1.14 | 0.58 | 0.00 |
| Cl48 | 3.30 | 1.82 −1.17 −2.49 | 0.61 | 0.00 |
| Au76 | 3.34 | −2.83 1.30 1.21 | 1.12 | 0.00 |
| Zn60 | 3.85 | 1.52 −3.18 −1.55 | 0.14 | 0.00 |
| Cs68 | 4.05 | −1.16 0.14 −3.88 | 1.28 | 0.00 |
| Cs65 | 4.13 | −1.64 −1.97 3.23 | 0.54 | 0.00 |
| Cl10 | 4.19 | −3.76 −1.81 0.39 | 0.11 | 0.00 |
| K50 | 4.28 | 4.12 0.47 −1.07 | 0.54 | 0.00 |
| Cs72 | 4.69 | 0.98 4.08 2.10 | 0.10 | 0.00 |
| Zn63 | 4.83 | 2.09 3.14 −3.02 | 0.34 | 0.00 |
| Tl85 | 4.85 | 2.10 −0.29 4.37 | 0.39 | 0.00 |
| Au78 | 5.14 | −3.78 0.53 3.44 | 0.84 | 0.00 |
| Cl26 | 5.33 | 1.66 1.78 −4.74 | 0.41 | 0.00 |
| Zn52 | 5.55 | −3.68 3.01 2.85 | 1.17 | 0.00 |
| K49 | 5.72 | −5.66 0.77 −0.37 | 0.31 | 0.00 |
| Cl36 | 6.14 | 3.80 −3.65 3.15 | 0.31 | 0.00 |
| Cl23 | 6.36 | 1.29 5.23 −3.37 | 0.35 | 0.00 |
| Cl7 | 6.74 | −5.80 2.76 2.02 | 0.67 | 0.00 |
| Cl11 | 6.93 | −4.60 −0.98 5.08 | 0.56 | 0.00 |

These pairs are much closer than any of their kind in the perfect crystal: Zn–Au at 2.53 Å, Au–Au at 2.55 Å, Zn–Au at 2.56 Å and K–Au at 3.28 Å.

VASP's levels round the last filled one were these, in eV. The second spin's were the same.

```
 spin component 1
 k-point     1 :       0.2300   -0.2300    0.2500
  band No.  band energies     occupation
    357      -0.2668      1.00000
    358      -0.1841      1.00000
    359      -0.1479      1.00000
    360      -0.0653      1.00000
    361      -0.0308      1.00000
    362       0.4826      1.00000
    363       3.5386      0.00000
    364       3.8742      0.00000
    365       4.0351      0.00000
    366       4.1647      0.00000
    367       4.2309      0.00000
    368       4.4447      0.00000
```

The mean potential at the atoms differs from the perfect cell's so that −0.073 eV is added to each, and the perfect cell's highest filled level, −0.091 eV, is taken away. The shares are from VASP's projections on the atoms.

| Band | Level (eV) | Filling | Atoms spanned | Largest shares |
|---|---|---|---|---|
| 362 | 0.50 | 1.00 | 7.2 | Au76 24%, Cl7 17%, Au78 16% |
| 363 | 3.56 | 0.00 | 14 | Au81 17%, Au79 12%, Au83 7% |

VASP's potentials at the atoms were these, in eV.

```
       1 -97.3867       2 -97.2429       3 -97.1948       4 -97.5353       5 -96.1862
       6 -97.9698       7 -96.6195       8 -96.9273       9 -97.3683      10 -97.3655
      11 -97.2965      12 -98.2707      13 -97.1883      14 -97.1442      15 -97.0895
      16 -97.5974      17 -97.2661      18 -97.5907      19 -98.1511      20 -98.6536
      21 -98.1062      22 -98.1991      23 -98.1054      24 -97.3514      25 -97.5545
      26 -97.5518      27 -97.5195      28 -97.3630      29 -97.4542      30 -98.5969
      31 -98.6826      32 -97.4925      33 -97.1865      34 -97.2078      35 -97.5293
      36 -96.8302      37 -97.2450      38 -97.2458      39 -97.0459      40 -97.6903
      41 -97.2644      42 -97.5533      43 -98.1133      44 -98.6417      45 -98.1841
      46 -97.9704      47 -98.0581      48 -97.6443      49 -15.1244      50 -15.4995
      51 -15.2017      52 -42.7329      53 -43.1637      54 -43.4414      55 -43.6460
      56 -43.4840      57 -43.3087      58 -43.7762      59 -43.1613      60 -43.4934
      61 -43.6357      62 -43.0432      63 -43.5334      64 -54.6922      65 -54.7057
      66 -54.3427      67 -54.4851      68 -55.0870      69 -54.6643      70 -54.6512
      71 -54.5817      72 -54.6854      73 -54.8392      74 -54.8713      75 -54.8170
      76 -76.2338      77 -76.6428      78 -76.2374      79 -76.8619      80 -76.5462
      81 -76.8381      82 -76.9217      83 -76.7211      84 -93.4510      85 -93.2965
```

The point-charge model gives +0.246 eV for the images. Beyond 6.78 Å the 41 far atoms' potentials differ from the model's by −0.084 V, with a scatter of 0.150 V. So E_corr = 0.246 − (−1)(−0.084) = +0.162 eV.

E_defect − E_perfect = −1326.8555 − (−1320.6135) = −6.242 eV.

With the second sampling of k the same atoms gave this.

```
   1 F= -.13268575E+04 E0= -.13268575E+04  d E =-.344355E-27  mag=     0.0000
```

There the difference is −1326.8575 − (−1320.6149) = −6.243 eV. The error bar is √(0.000² + 0.150² + 0.003²), which is rounded to 0.15 eV.

Against the pure elements, with E_F = 0, E_f = −6.242 + (0.162) − (−5.709) + (−1)(−0.590) = 0.22 ± 0.15 eV. It becomes 0.22 − (−3.93) = 4.15 eV when fixed by the rival phases.

##### Its transition levels

Its lowest states cross where E_F = (0.22 − (−4.21))/2 = 2.22 eV, from +1 to −1.

#### The K-on-Cs antisite, on site Cs2

##### Charge +2, started with one Tl oxidised by two

VASP printed this energy after each step of the relaxation, in eV, and then these last iterations.

```
   1 F= -.12997611E+04 E0= -.12997552E+04  d E =-.117693E-01
   1 F= -.13006811E+04 E0= -.13006765E+04  d E =-.130068E+04
   2 F= -.13007986E+04 E0= -.13007945E+04  d E =-.130080E+04
   3 F= -.13008893E+04 E0= -.13008854E+04  d E =-.130089E+04
   4 F= -.13009263E+04 E0= -.13009231E+04  d E =-.130093E+04
   5 F= -.13009583E+04 E0= -.13009549E+04  d E =-.130096E+04
   6 F= -.13009910E+04 E0= -.13009877E+04  d E =-.130099E+04
   7 F= -.13010174E+04 E0= -.13010144E+04  d E =-.130102E+04
   8 F= -.13010320E+04 E0= -.13010293E+04  d E =-.130103E+04
   9 F= -.13010409E+04 E0= -.13010386E+04  d E =-.130104E+04
  10 F= -.13010452E+04 E0= -.13010433E+04  d E =-.130105E+04
  11 F= -.13010520E+04 E0= -.13010500E+04  d E =-.130105E+04
  12 F= -.13010572E+04 E0= -.13010553E+04  d E =-.130106E+04
  13 F= -.13010613E+04 E0= -.13010593E+04  d E =-.130106E+04
  14 F= -.13010637E+04 E0= -.13010617E+04  d E =-.130106E+04
  15 F= -.13010657E+04 E0= -.13010636E+04  d E =-.130107E+04
  16 F= -.13010677E+04 E0= -.13010656E+04  d E =-.130107E+04
  17 F= -.13010685E+04 E0= -.13010664E+04  d E =-.130107E+04
   1 F= -.13010692E+04 E0= -.13010671E+04  d E =-.416944E-02

       N       E                     dE             d eps       ncg     rms          rms(c)
...
DAV:   9    -0.130107238018E+04   -0.75534E-02   -0.48992E-03   664   0.135E-01    0.193E+00
DAV:  10    -0.130106619626E+04    0.61839E-02   -0.60630E-02   616   0.191E-01    0.305E-01
DAV:  11    -0.130106946621E+04   -0.32699E-02   -0.77154E-03   712   0.992E-02    0.410E-01
DAV:  12    -0.130106914696E+04    0.31924E-03   -0.54321E-03   424   0.614E-02    0.255E-01
DAV:  13    -0.130106920004E+04   -0.53072E-04   -0.17364E-03   432   0.474E-02    0.107E-01
DAV:  14    -0.130106922578E+04   -0.25747E-04   -0.47144E-04   400   0.308E-02
   1 F= -.13010692E+04 E0= -.13010671E+04  d E =-.416944E-02

  free  energy   TOTEN  =     -1301.06922578 eV
  energy  without entropy=    -1301.06505634  energy(sigma->0) =    -1301.06714106
```

It started from the atoms of charge 0, with that cation's neighbours drawn in. In 19 steps F fell by 1.31 eV, E0 ended at −1301.0671 eV, and the largest force ended at 0.019 eV/Å. Its electrons are even in number, and this run had no unpaired spins. The relaxation and the second sampling of k took 58 min of wall time on 16 CPU cores.

Its atoms are Cl 1 to 48, K 49 to 51, Zn 52 to 63, Cs 64 to 74, Au 75 to 82 and Tl 83 to 84. These are the relaxed atoms nearest to the defect, and any others that moved far.

| Atom | From the defect (Å) | Offset x, y, z (Å) | Moved (Å) |
|---|---|---|---|
| K50 (the defect's) | 0.00 | 0.00 0.00 0.00 | 0.22 |
| Cl5 | 3.16 | 0.50 3.03 0.74 | 0.18 |
| Cl32 | 3.22 | −1.11 −2.99 −0.39 | 0.49 |
| Cl10 | 3.23 | −2.51 −0.01 −2.03 | 0.19 |
| Cl18 | 3.23 | 1.56 −1.93 2.07 | 0.28 |
| Cl11 | 3.24 | −2.58 0.61 1.87 | 0.41 |
| Cl4 | 3.28 | 1.03 −1.27 −2.85 | 0.09 |
| Au75 | 3.51 | −0.62 3.22 −1.24 | 0.13 |
| Cl33 | 3.61 | 3.42 0.60 −1.01 | 0.07 |
| Cl15 | 3.93 | 0.71 1.31 3.63 | 0.16 |
| Au77 | 4.00 | −3.17 2.37 0.56 | 0.25 |
| Au80 | 4.11 | −0.25 −3.32 2.42 | 0.19 |
| Tl84 | 4.20 | 3.34 1.49 2.06 | 0.16 |
| Cs65 | 4.61 | 2.21 −3.97 −0.74 | 0.13 |
| Cl17 | 4.94 | −1.49 −1.57 4.44 | 0.45 |
| Au82 | 6.43 | 1.63 −4.92 3.80 | 0.33 |
| Cl16 | 6.61 | 3.48 −5.05 2.47 | 0.30 |
| Cl8 | 6.66 | −1.01 6.57 −0.44 | 0.35 |
| Cl41 | 9.28 | 8.01 −1.61 4.39 | 0.52 |

These pairs are much closer than any of their kind in the perfect crystal: K–Tl at 4.20 Å.

VASP's levels round the last filled one were these, in eV.

```
 k-point     1 :       0.2300   -0.2300    0.2500
  band No.  band energies     occupation
    351      -0.5652      2.00000
    352      -0.5464      2.00000
    353      -0.5372      2.00000
    354      -0.4511      2.00000
    355      -0.4124      2.00000
    356      -0.3064      1.93391
    357      -0.2544      0.06609
    358       3.1432      0.00000
    359       3.4375      0.00000
    360       3.7997      0.00000
    361       3.9073      0.00000
    362       4.0155      0.00000
```

The mean potential at the atoms differs from the perfect cell's so that +0.127 eV is added to each, and the perfect cell's highest filled level, −0.091 eV, is taken away. The shares are from VASP's projections on the atoms.

| Band | Level (eV) | Filling | Atoms spanned | Largest shares |
|---|---|---|---|---|
| 356 | −0.09 | 0.97 | 11.1 | Au80 19%, Au76 16%, Au78 10% |
| 357 | −0.04 | 0.03 | 11.5 | Au80 18%, Au76 16%, Au78 10% |
| 358 | 3.36 | 0.00 | 11.8 | Au80 18%, Au82 13%, Au76 10% |

The orbital that holds the hole, or part of it, spans 11.5 atoms and lies near the valence band's edge, so the hole has gone to the band. From this start the defect doesn't localise that carrier, so this isn't counted as a charge state of its own. The carrier is taken as free, which leaves out any weaker binding.

##### Charge 0

VASP printed this energy after each step of the relaxation, in eV, and then these last iterations.

```
   1 F= -.13014904E+04 E0= -.13014904E+04  d E =-.398709E-23
   1 F= -.13015212E+04 E0= -.13015212E+04  d E =-.130152E+04
   2 F= -.13015327E+04 E0= -.13015327E+04  d E =-.130153E+04
   3 F= -.13015356E+04 E0= -.13015356E+04  d E =-.130154E+04
   4 F= -.13015359E+04 E0= -.13015359E+04  d E =-.130154E+04
   5 F= -.13015392E+04 E0= -.13015392E+04  d E =-.130154E+04
   1 F= -.13015383E+04 E0= -.13015383E+04  d E =-.413063E-13
   1 F= -.13015397E+04 E0= -.13015397E+04  d E =-.190498E-12

       N       E                     dE             d eps       ncg     rms          rms(c)
...
DAV:   3    -0.130153982562E+04    0.35247E-01   -0.14125E-01   824   0.658E-01    0.505E-01
DAV:   4    -0.130154039534E+04   -0.56972E-03   -0.55223E-02   880   0.463E-01    0.460E-01
DAV:   5    -0.130154029528E+04    0.10006E-03   -0.59226E-03   792   0.158E-01    0.274E-01
DAV:   6    -0.130153993794E+04    0.35734E-03   -0.53162E-04   584   0.971E-02    0.140E-01
DAV:   7    -0.130153967479E+04    0.26315E-03   -0.87199E-04   672   0.127E-01    0.666E-02
DAV:   8    -0.130153965766E+04    0.17127E-04   -0.56680E-04   544   0.606E-02
   1 F= -.13015397E+04 E0= -.13015397E+04  d E =-.190498E-12

  free  energy   TOTEN  =     -1301.53965766 eV
  energy  without entropy=    -1301.53965766  energy(sigma->0) =    -1301.53965766
```

At this charge every ion could keep its nominal one. It started from PET-MAD's structure, slightly shaken. In 8 steps F fell by 0.05 eV, E0 ended at −1301.5397 eV, and the largest force ended at 0.018 eV/Å. Its electrons are even in number, and this run had no unpaired spins. The relaxation and the second sampling of k took 18 min of wall time on 16 CPU cores.

Its atoms are Cl 1 to 48, K 49 to 51, Zn 52 to 63, Cs 64 to 74, Au 75 to 82 and Tl 83 to 84. These are the relaxed atoms nearest to the defect, and any others that moved far.

| Atom | From the defect (Å) | Offset x, y, z (Å) | Moved (Å) |
|---|---|---|---|
| K50 (the defect's) | 0.00 | 0.00 0.00 0.00 | 0.15 |
| Cl5 | 3.15 | 0.72 3.02 0.54 | 0.36 |
| Cl18 | 3.19 | 1.90 −1.68 1.93 | 0.25 |
| Cl10 | 3.22 | −2.37 0.11 −2.18 | 0.10 |
| Cl32 | 3.23 | −0.92 −2.97 −0.88 | 0.11 |
| Cl11 | 3.24 | −2.53 0.70 1.90 | 0.25 |
| Cl4 | 3.39 | 1.21 −1.13 −2.97 | 0.06 |
| Au75 | 3.58 | −0.35 3.25 −1.46 | 0.19 |
| Au80 | 3.84 | 0.09 −3.03 2.36 | 0.11 |
| Cl15 | 3.85 | 0.78 1.37 3.51 | 0.03 |
| Cl33 | 3.88 | 3.64 0.71 −1.14 | 0.01 |
| Au77 | 4.00 | −3.09 2.47 0.59 | 0.12 |
| Tl84 | 4.26 | 3.40 1.66 1.97 | 0.08 |
| Zn58 | 4.56 | −2.57 −3.75 0.35 | 0.05 |

These pairs are much closer than any of their kind in the perfect crystal: K–Tl at 4.26 Å.

VASP's levels round the last filled one were these, in eV.

```
 k-point     1 :       0.2300   -0.2300    0.2500
  band No.  band energies     occupation
    352      -0.4777      2.00000
    353      -0.4628      2.00000
    354      -0.3994      2.00000
    355      -0.3671      2.00000
    356      -0.2049      2.00000
    357      -0.1754      2.00000
    358       3.4301      0.00000
    359       3.7211      0.00000
    360       3.8947      0.00000
    361       3.9925      0.00000
    362       4.0860      0.00000
    363       4.1376      0.00000
```

The mean potential at the atoms differs from the perfect cell's so that +0.078 eV is added to each, and the perfect cell's highest filled level, −0.091 eV, is taken away. The shares are from VASP's projections on the atoms.

| Band | Level (eV) | Filling | Atoms spanned | Largest shares |
|---|---|---|---|---|
| 357 | −0.01 | 1.00 | 7.2 | Au76 21%, Au78 19%, Au80 19% |
| 358 | 3.60 | 0.00 | 16.6 | Au80 14%, Au82 10%, Au76 10% |

E_defect − E_perfect = −1301.5397 − (−1320.6135) = 19.074 eV.

With the second sampling of k the same atoms gave this.

```
   1 F= -.13015406E+04 E0= -.13015406E+04  d E =-.162354E-26
```

There the difference is −1301.5406 − (−1320.6149) = 19.074 eV. The error bar is √(0.001² + 0.002²), which is rounded to 0.01 eV.

Against the pure elements, with E_F = 0, E_f = 19.074 + (−24.561) − (−5.709) = 0.22 ± 0.01 eV. It becomes 0.22 + (−4.21) − (−3.93) = −0.05 eV when fixed by the rival phases.

Another start, from the atoms of charge −1, ended at nearly the same energy, in 36 min of wall time on 16 CPU cores.

```
1 F= -.13015385E+04 E0= -.13015385E+04  d E =-.714741E-11
```

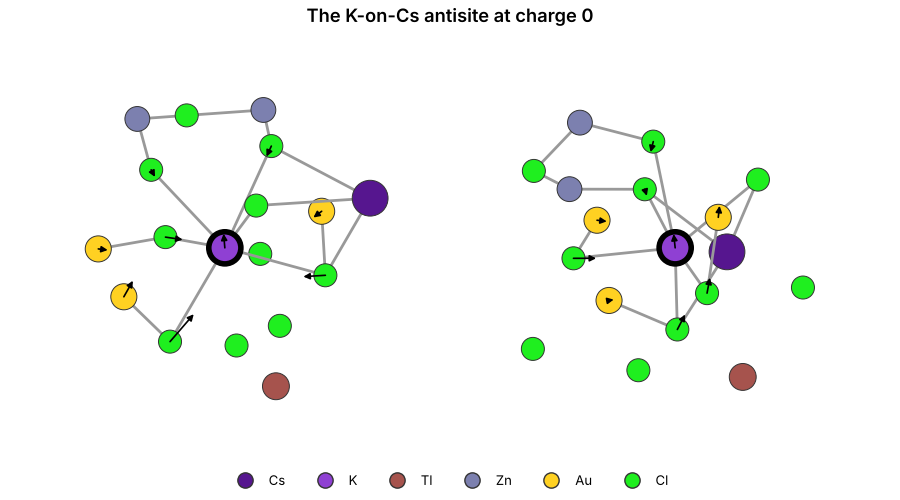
The relaxed atoms within 5.2 Å of the K-on-Cs antisite at charge 0, in two views. The defect's own atom has a thick black ring. An arrow starts at an atom's new place and shows the move that brought it there, 3 times enlarged, where that is over 0.1 Å.

##### Charge −1

VASP printed this energy after each step of the relaxation, in eV, and then these last iterations.

```
   1 F= -.12974429E+04 E0= -.12974429E+04  d E =-.113139E-04  mag=     1.0025
   1 F= -.12981230E+04 E0= -.12981230E+04  d E =-.129812E+04  mag=     1.0000
   2 F= -.12983324E+04 E0= -.12983324E+04  d E =-.129833E+04  mag=     1.0000
   3 F= -.12984784E+04 E0= -.12984784E+04  d E =-.129848E+04  mag=     1.0000
   4 F= -.12983938E+04 E0= -.12983938E+04  d E =-.129839E+04  mag=     1.0000
   5 F= -.12985964E+04 E0= -.12985964E+04  d E =-.129860E+04  mag=     1.0000
   6 F= -.12986952E+04 E0= -.12986952E+04  d E =-.129870E+04  mag=     1.0000
   7 F= -.12987554E+04 E0= -.12987554E+04  d E =-.129876E+04  mag=     1.0000
   8 F= -.12986468E+04 E0= -.12986468E+04  d E =-.129865E+04  mag=     1.0000
   9 F= -.12988083E+04 E0= -.12988083E+04  d E =-.129881E+04  mag=     1.0000
  10 F= -.12988584E+04 E0= -.12988584E+04  d E =-.129886E+04  mag=     1.0000
  11 F= -.12987797E+04 E0= -.12987797E+04  d E =-.129878E+04  mag=     1.0000
  12 F= -.12989062E+04 E0= -.12989062E+04  d E =-.129891E+04  mag=     1.0000
  13 F= -.12989250E+04 E0= -.12989250E+04  d E =-.129892E+04  mag=     1.0000
  14 F= -.12989499E+04 E0= -.12989499E+04  d E =-.129895E+04  mag=     1.0000
  15 F= -.12989602E+04 E0= -.12989602E+04  d E =-.129896E+04  mag=     1.0000
  16 F= -.12989712E+04 E0= -.12989712E+04  d E =-.129897E+04  mag=     1.0000
  17 F= -.12989782E+04 E0= -.12989782E+04  d E =-.129898E+04  mag=     1.0000
  18 F= -.12989831E+04 E0= -.12989831E+04  d E =-.129898E+04  mag=     1.0000
  19 F= -.12989887E+04 E0= -.12989887E+04  d E =-.129899E+04  mag=     1.0000
  20 F= -.12989919E+04 E0= -.12989919E+04  d E =-.129899E+04  mag=     1.0000
  21 F= -.12989989E+04 E0= -.12989989E+04  d E =-.129900E+04  mag=     1.0000
  22 F= -.12990020E+04 E0= -.12990020E+04  d E =-.129900E+04  mag=     1.0000
  23 F= -.12990028E+04 E0= -.12990028E+04  d E =-.129900E+04  mag=     1.0000
  24 F= -.12990094E+04 E0= -.12990094E+04  d E =-.129901E+04  mag=     1.0000
  25 F= -.12990136E+04 E0= -.12990136E+04  d E =-.129901E+04  mag=     1.0000
  26 F= -.12990215E+04 E0= -.12990215E+04  d E =-.129902E+04  mag=     1.0000
  27 F= -.12990259E+04 E0= -.12990259E+04  d E =-.129903E+04  mag=     1.0000
  28 F= -.12990343E+04 E0= -.12990343E+04  d E =-.129903E+04  mag=     1.0000
  29 F= -.12990443E+04 E0= -.12990443E+04  d E =-.129904E+04  mag=     1.0000
  30 F= -.12990503E+04 E0= -.12990503E+04  d E =-.129905E+04  mag=     1.0000
  31 F= -.12990522E+04 E0= -.12990522E+04  d E =-.129905E+04  mag=     1.0000
  32 F= -.12990621E+04 E0= -.12990621E+04  d E =-.129906E+04  mag=     1.0000
  33 F= -.12990646E+04 E0= -.12990646E+04  d E =-.129906E+04  mag=     1.0000
  34 F= -.12990692E+04 E0= -.12990692E+04  d E =-.129907E+04  mag=     1.0000
  35 F= -.12990715E+04 E0= -.12990715E+04  d E =-.129907E+04  mag=     1.0000
   1 F= -.12990736E+04 E0= -.12990736E+04  d E =-.533616E-20  mag=     1.0000

       N       E                     dE             d eps       ncg     rms          rms(c)
...
DAV:   4    -0.129907697677E+04   -0.39655E-02   -0.19293E-01  1830   0.897E-01    0.106E+00
DAV:   5    -0.129907717930E+04   -0.20252E-03   -0.18746E-02  1665   0.327E-01    0.553E-01
DAV:   6    -0.129907513483E+04    0.20445E-02   -0.27650E-03  1980   0.260E-01    0.273E-01
DAV:   7    -0.129907385994E+04    0.12749E-02   -0.29226E-03  2100   0.223E-01    0.116E-01
DAV:   8    -0.129907368242E+04    0.17752E-03   -0.19990E-03  1830   0.101E-01    0.115E-01
DAV:   9    -0.129907362706E+04    0.55355E-04   -0.69851E-04  1305   0.666E-02
   1 F= -.12990736E+04 E0= -.12990736E+04  d E =-.533616E-20  mag=     1.0000

  free  energy   TOTEN  =     -1299.07362706 eV
  energy  without entropy=    -1299.07362706  energy(sigma->0) =    -1299.07362706
```

It has 1 electron more than the nominal charges would give. It started from the perfect crystal's positions, with the bonds round one or two ions bent to hold the extra charge, slightly shaken. In 37 steps F fell by 1.63 eV, E0 ended at −1299.0736 eV, and the largest force ended at 0.035 eV/Å. The cell's moment is 1.00 μB. The relaxation and the second sampling of k took 33 min of wall time on 60 CPU cores.

Its atoms are Cl 1 to 48, K 49 to 51, Zn 52 to 63, Cs 64 to 74, Au 75 to 82 and Tl 83 to 84. These are the relaxed atoms nearest to the defect, and any others that moved far or hold much spin, with the moments that VASP found in their spheres.

| Atom | From the defect (Å) | Offset x, y, z (Å) | Moved (Å) | Moment (μB) |
|---|---|---|---|---|
| K50 (the defect's) | 0.00 | 0.00 0.00 0.00 | 0.32 | 0.00 |
| Cl18 | 3.02 | 2.46 −1.19 1.30 | 1.21 | 0.09 |
| Cl32 | 3.12 | −0.71 −2.98 −0.55 | 0.27 | 0.00 |
| Cl10 | 3.13 | −2.33 0.06 −2.09 | 0.08 | 0.00 |
| Cl5 | 3.14 | 0.78 2.95 0.75 | 0.39 | 0.00 |
| Cl11 | 3.20 | −2.38 0.69 2.02 | 0.28 | 0.00 |
| Cl4 | 3.39 | 1.34 −1.24 −2.86 | 0.06 | 0.00 |
| Au75 | 3.45 | −0.27 3.20 −1.26 | 0.21 | 0.00 |
| Au77 | 3.89 | −2.93 2.46 0.71 | 0.14 | 0.00 |
| Cl15 | 4.02 | 1.00 1.10 3.73 | 0.26 | 0.00 |
| Cl33 | 4.12 | 3.89 0.78 −1.10 | 0.18 | 0.00 |
| Au80 | 4.20 | 1.47 −2.66 2.90 | 1.38 | 0.22 |
| Tl84 | 4.42 | 3.53 1.69 2.06 | 0.06 | 0.00 |
| Zn56 | 4.46 | −4.20 −0.80 −1.25 | 0.10 | 0.00 |
| Cl17 | 5.60 | −1.34 −1.24 5.29 | 0.42 | 0.03 |
| Zn61 | 5.77 | 0.40 −2.56 5.15 | 0.84 | 0.08 |
| Cs71 | 6.23 | 2.70 5.60 −0.37 | 0.31 | 0.00 |
| Au82 | 6.83 | 2.21 −4.96 4.13 | 0.13 | 0.17 |
| Cl28 | 8.83 | −8.28 −0.90 −2.94 | 0.30 | 0.00 |

These pairs are much closer than any of their kind in the perfect crystal: Zn–Au at 2.49 Å, K–Au at 3.45 Å and K–Tl at 4.42 Å.

VASP's levels round the last filled one were these, in eV.

```
 spin component 1
 k-point     1 :       0.2300   -0.2300    0.2500
  band No.  band energies     occupation
    353      -0.5545      1.00000
    354      -0.4854      1.00000
    355      -0.4214      1.00000
    356      -0.3827      1.00000
    357      -0.2572      1.00000
    358       1.0649      1.00000
    359       3.4449      0.00000
    360       3.7432      0.00000
    361       3.8364      0.00000
    362       3.9398      0.00000
    363       4.0691      0.00000
    364       4.1755      0.00000
 spin component 2
 k-point     1 :       0.2300   -0.2300    0.2500
  band No.  band energies     occupation
    352      -0.5528      1.00000
    353      -0.5199      1.00000
    354      -0.4771      1.00000
    355      -0.4194      1.00000
    356      -0.3721      1.00000
    357      -0.2559      1.00000
    358       1.7115      0.00000
    359       3.4621      0.00000
    360       3.7684      0.00000
    361       3.8924      0.00000
    362       3.9443      0.00000
    363       4.0990      0.00000
```

The mean potential at the atoms differs from the perfect cell's so that +0.062 eV is added to each, and the perfect cell's highest filled level, −0.091 eV, is taken away. The shares are from VASP's projections on the atoms.

| Spin | Band | Level (eV) | Filling | Atoms spanned | Largest shares |
|---|---|---|---|---|---|
| up | 358 | 1.22 | 1.00 | 5.2 | Au80 31%, Au82 25%, Cl18 11% |
| up | 359 | 3.60 | 0.00 | 11.4 | Au76 23%, Au77 9%, Au78 9% |
| down | 357 | −0.10 | 1.00 | 3.9 | Au76 36%, Au78 34%, Cl42 6% |
| down | 358 | 1.87 | 0.00 | 5 | Au80 33%, Au82 24%, Cl18 11% |

VASP's potentials at the atoms were these, in eV.

```
       1 -97.6906       2 -97.4503       3 -97.4296       4 -97.4039       5 -97.7486
       6 -98.7191       7 -98.9538       8 -97.6996       9 -97.5536      10 -97.5786
      11 -97.8771      12 -98.2067      13 -97.4826      14 -97.1531      15 -97.1328
      16 -98.0237      17 -97.0388      18 -97.5332      19 -98.2228      20 -98.6610
      21 -98.2529      22 -98.2597      23 -97.9075      24 -97.3839      25 -97.5565
      26 -97.0800      27 -97.0767      28 -97.2735      29 -97.5754      30 -97.1992
      31 -98.6471      32 -97.4863      33 -97.3612      34 -97.3673      35 -97.7970
      36 -98.3587      37 -97.2726      38 -97.1955      39 -97.2929      40 -97.7768
      41 -97.3459      42 -97.7248      43 -97.9270      44 -98.4615      45 -96.9878
      46 -98.2953      47 -98.0685      48 -97.3117      49 -15.5290      50 -15.3350
      51 -15.1489      52 -43.9290      53 -43.1153      54 -43.3965      55 -43.7059
      56 -43.6098      57 -43.4766      58 -43.4925      59 -43.2672      60 -43.4590
      61 -43.2695      62 -43.5321      63 -42.9951      64 -54.7040      65 -54.8684
      66 -54.9864      67 -54.7491      68 -54.8809      69 -54.7707      70 -54.7352
      71 -54.8958      72 -54.6983      73 -54.9161      74 -54.7128      75 -76.7852
      76 -76.9540      77 -77.1709      78 -76.8958      79 -76.6568      80 -76.5777
      81 -76.9523      82 -77.3149      83 -93.8850      84 -93.5834
```

The point-charge model gives +0.246 eV for the images. Beyond 6.78 Å the 36 far atoms' potentials differ from the model's by −0.020 V, with a scatter of 0.240 V. So E_corr = 0.246 − (−1)(−0.020) = +0.226 eV.

E_defect − E_perfect = −1299.0736 − (−1320.6135) = 21.540 eV.

With the second sampling of k the same atoms gave this.

```
   1 F= -.12990741E+04 E0= -.12990741E+04  d E =-.430348E-20  mag=     1.0000
```

There the difference is −1299.0741 − (−1320.6149) = 21.541 eV. The error bar is √(0.001² + 0.240² + 0.002²), which is rounded to 0.24 eV.

Against the pure elements, with E_F = 0, E_f = 21.540 + (0.226) + (−24.561) − (−5.709) + (−1)(−0.590) = 3.50 ± 0.24 eV. It becomes 3.50 + (−4.21) − (−3.93) = 3.23 eV when fixed by the rival phases.

Another start, from the atoms of charge 0, ended at nearly the same energy, in 29 min of wall time on 60 CPU cores.

```
1 F= -.12990752E+04 E0= -.12990752E+04  d E =-.303892E-18  mag=     1.0000
```

##### Charge −2

VASP printed this energy after each step of the relaxation, in eV, and then these last iterations.

```
   1 F= -.12937593E+04 E0= -.12937593E+04  d E =-.254012E-13  mag=     0.0004
   1 F= -.12947272E+04 E0= -.12947272E+04  d E =-.129473E+04  mag=     0.0000
   2 F= -.12952552E+04 E0= -.12952552E+04  d E =-.129526E+04  mag=     0.0000
   3 F= -.12955091E+04 E0= -.12955091E+04  d E =-.129551E+04  mag=     0.0000
   4 F= -.12957665E+04 E0= -.12957665E+04  d E =-.129577E+04  mag=    -0.0000
   5 F= -.12963642E+04 E0= -.12963642E+04  d E =-.129636E+04  mag=     0.0000
   6 F= -.12963121E+04 E0= -.12963121E+04  d E =-.129631E+04  mag=    -0.0000
   7 F= -.12967351E+04 E0= -.12967351E+04  d E =-.129674E+04  mag=     0.0000
   8 F= -.12968976E+04 E0= -.12968976E+04  d E =-.129690E+04  mag=     0.0000
   9 F= -.12971200E+04 E0= -.12971200E+04  d E =-.129712E+04  mag=     0.0000
  10 F= -.12972631E+04 E0= -.12972631E+04  d E =-.129726E+04  mag=     0.0000
  11 F= -.12974276E+04 E0= -.12974276E+04  d E =-.129743E+04  mag=     0.0000
  12 F= -.12975067E+04 E0= -.12975067E+04  d E =-.129751E+04  mag=    -0.0000
  13 F= -.12975831E+04 E0= -.12975831E+04  d E =-.129758E+04  mag=     0.0000
  14 F= -.12976120E+04 E0= -.12976120E+04  d E =-.129761E+04  mag=     0.0000
  15 F= -.12976421E+04 E0= -.12976421E+04  d E =-.129764E+04  mag=     0.0000
  16 F= -.12976453E+04 E0= -.12976453E+04  d E =-.129765E+04  mag=    -0.0000
  17 F= -.12976811E+04 E0= -.12976811E+04  d E =-.129768E+04  mag=    -0.0000
  18 F= -.12976998E+04 E0= -.12976998E+04  d E =-.129770E+04  mag=     0.0000
  19 F= -.12977223E+04 E0= -.12977223E+04  d E =-.129772E+04  mag=    -0.0000
  20 F= -.12977511E+04 E0= -.12977511E+04  d E =-.129775E+04  mag=    -0.0000
  21 F= -.12977620E+04 E0= -.12977620E+04  d E =-.129776E+04  mag=     0.0000
  22 F= -.12977715E+04 E0= -.12977715E+04  d E =-.129777E+04  mag=    -0.0000
  23 F= -.12977797E+04 E0= -.12977797E+04  d E =-.129778E+04  mag=    -0.0000
  24 F= -.12977866E+04 E0= -.12977866E+04  d E =-.129779E+04  mag=     0.0000
  25 F= -.12977919E+04 E0= -.12977919E+04  d E =-.129779E+04  mag=    -0.0000
  26 F= -.12977954E+04 E0= -.12977954E+04  d E =-.129780E+04  mag=     0.0000
  27 F= -.12978002E+04 E0= -.12978002E+04  d E =-.129780E+04  mag=     0.0000
  28 F= -.12978007E+04 E0= -.12978007E+04  d E =-.129780E+04  mag=     0.0000
  29 F= -.12978056E+04 E0= -.12978056E+04  d E =-.129781E+04  mag=     0.0000
   1 F= -.12978072E+04 E0= -.12978072E+04  d E =-.391700E-12  mag=    -0.0000

       N       E                     dE             d eps       ncg     rms          rms(c)
...
DAV:   4    -0.129781114378E+04   -0.14581E-02   -0.14969E-01  1680   0.768E-01    0.846E-01
DAV:   5    -0.129781048055E+04    0.66324E-03   -0.13863E-02  1950   0.312E-01    0.507E-01
DAV:   6    -0.129780859681E+04    0.18837E-02   -0.23866E-03  1950   0.263E-01    0.196E-01
DAV:   7    -0.129780745824E+04    0.11386E-02   -0.27114E-03  2070   0.168E-01    0.136E-01
DAV:   8    -0.129780725352E+04    0.20472E-03   -0.19063E-03  1800   0.953E-02    0.122E-01
DAV:   9    -0.129780724413E+04    0.93887E-05   -0.75016E-04  1350   0.650E-02
   1 F= -.12978072E+04 E0= -.12978072E+04  d E =-.391700E-12  mag=    -0.0000

  free  energy   TOTEN  =     -1297.80724413 eV
  energy  without entropy=    -1297.80724413  energy(sigma->0) =    -1297.80724413
```

It has 2 electrons more than the nominal charges would give. It started from the perfect crystal's positions, with the bonds round one or two ions bent to hold the extra charge, slightly shaken. In 31 steps F fell by 4.05 eV, E0 ended at −1297.8072 eV, and the largest force ended at 0.032 eV/Å. The cell's moment is 0.00 μB. The relaxation and the second sampling of k took 39 min of wall time on 60 CPU cores.

Its atoms are Cl 1 to 48, K 49 to 51, Zn 52 to 63, Cs 64 to 74, Au 75 to 82 and Tl 83 to 84. These are the relaxed atoms nearest to the defect, and any others that moved far or hold much spin, with the moments that VASP found in their spheres.

| Atom | From the defect (Å) | Offset x, y, z (Å) | Moved (Å) | Moment (μB) |
|---|---|---|---|---|
| K50 (the defect's) | 0.00 | 0.00 0.00 0.00 | 0.39 | 0.00 |
| Cl18 | 3.01 | 2.58 −1.03 1.16 | 1.03 | 0.00 |
| Cl5 | 3.12 | 0.75 3.02 0.23 | 0.46 | 0.00 |
| Cl32 | 3.13 | −0.67 −2.90 −0.98 | 0.29 | 0.00 |
| Cl11 | 3.14 | −2.62 0.85 1.50 | 0.20 | 0.00 |
| Cl10 | 3.29 | −2.21 0.17 −2.42 | 0.19 | 0.00 |
| Cl4 | 3.57 | 1.41 −0.84 −3.17 | 0.28 | 0.00 |
| Au75 | 3.71 | −0.22 3.22 −1.82 | 0.33 | 0.00 |
| Cl15 | 3.72 | 0.92 1.46 3.30 | 0.15 | 0.00 |
| Au77 | 3.99 | −2.97 2.66 0.16 | 0.15 | 0.00 |
| Tl84 | 4.18 | 3.53 1.68 1.47 | 0.24 | 0.00 |
| Cl17 | 4.46 | −1.05 −1.60 4.03 | 0.64 | 0.00 |
| Zn58 | 4.48 | −2.41 −3.77 0.06 | 0.10 | 0.00 |
| Zn56 | 4.51 | −4.14 −0.65 −1.67 | 0.15 | 0.00 |
| Au80 | 4.54 | 0.56 −3.35 3.01 | 1.04 | 0.00 |
| Cl33 | 4.57 | 4.10 1.07 −1.73 | 0.45 | 0.00 |
| Cl30 | 5.44 | −2.27 −4.46 2.13 | 0.59 | 0.00 |
| Au82 | 6.02 | 2.69 −4.62 2.76 | 0.90 | 0.00 |
| Cl36 | 6.16 | 5.88 −1.83 0.04 | 0.40 | 0.00 |
| Zn61 | 6.17 | 0.36 −2.80 5.49 | 0.43 | 0.00 |
| Cs71 | 6.30 | 2.79 5.58 −0.83 | 0.44 | 0.00 |
| Au78 | 6.46 | 2.04 4.87 3.71 | 0.32 | 0.00 |
| Cl31 | 6.51 | −3.51 −5.32 −1.36 | 0.33 | 0.00 |
| Cl40 | 6.62 | 3.90 4.77 2.41 | 0.32 | 0.00 |

These pairs are much closer than any of their kind in the perfect crystal: Au–Au at 2.50 Å, Zn–Au at 2.54 Å and K–Tl at 4.18 Å.

VASP's levels round the last filled one were these, in eV. The second spin's were the same.

```
 spin component 1
 k-point     1 :       0.2300   -0.2300    0.2500
  band No.  band energies     occupation
    353      -0.2685      1.00000
    354      -0.1710      1.00000
    355      -0.1115      1.00000
    356      -0.0233      1.00000
    357       0.1140      1.00000
    358       0.5408      1.00000
    359       3.5587      0.00000
    360       3.7542      0.00000
    361       3.9025      0.00000
    362       3.9997      0.00000
    363       4.1907      0.00000
    364       4.3057      0.00000
```

The mean potential at the atoms differs from the perfect cell's so that +0.043 eV is added to each, and the perfect cell's highest filled level, −0.091 eV, is taken away. The shares are from VASP's projections on the atoms.

| Band | Level (eV) | Filling | Atoms spanned | Largest shares |
|---|---|---|---|---|
| 356 | 0.11 | 1.00 | 2.8 | Au82 44%, Au80 39%, Cl16 9% |
| 357 | 0.25 | 1.00 | 3.2 | Au80 45%, Au82 32%, Cl17 6% |
| 358 | 0.67 | 1.00 | 4.5 | Au80 42%, Au82 17%, Cl18 9% |
| 359 | 3.69 | 0.00 | 11.1 | Au76 23%, Au78 11%, Cl6 7% |

VASP's potentials at the atoms were these, in eV.

```
       1 -97.8275       2 -97.4070       3 -97.3835       4 -97.3908       5 -97.7804
       6 -98.7133       7 -98.9372       8 -97.7205       9 -97.5176      10 -97.5950
      11 -97.8816      12 -98.2834      13 -97.5206      14 -97.1540      15 -97.1103
      16 -97.3209      17 -97.3912      18 -96.1870      19 -98.2789      20 -98.6900
      21 -98.2683      22 -98.3182      23 -98.1946      24 -97.5035      25 -97.6364
      26 -97.4506      27 -97.4461      28 -97.3573      29 -97.5904      30 -97.2719
      31 -98.6730      32 -97.5751      33 -97.3215      34 -97.4535      35 -97.6715
      36 -98.3364      37 -97.2153      38 -97.2236      39 -97.2848      40 -97.6567
      41 -97.3139      42 -97.7290      43 -97.8944      44 -97.0668      45 -97.8187
      46 -98.3439      47 -98.1399      48 -97.4083      49 -15.6208      50 -15.3061
      51 -15.4092      52 -43.9526      53 -43.1426      54 -43.5505      55 -43.7306
      56 -43.6367      57 -43.4888      58 -43.5655      59 -43.3141      60 -43.5249
      61 -43.2062      62 -43.5705      63 -43.4609      64 -54.8335      65 -54.8304
      66 -54.7068      67 -54.9652      68 -54.9973      69 -54.8890      70 -54.7769
      71 -55.0182      72 -54.8182      73 -54.9090      74 -54.6744      75 -76.7730
      76 -77.0083      77 -76.9923      78 -76.8907      79 -76.6120      80 -75.8776
      81 -76.8106      82 -75.9704      83 -93.6820      84 -93.3507
```

Cl44, 8.0 Å away, lies 1.6 V from the far atoms' median. So the alignment leaves out Cl44.

The point-charge model gives +0.984 eV for the images. Beyond 6.78 Å the 34 remaining far atoms' potentials differ from the model's by −0.049 V, with a scatter of 0.133 V. So E_corr = 0.984 − (−2)(−0.049) = +0.886 eV.

E_defect − E_perfect = −1297.8072 − (−1320.6135) = 22.806 eV.

With the second sampling of k the same atoms gave this.

```
   1 F= -.12978063E+04 E0= -.12978063E+04  d E =-.931801E-13  mag=     0.0000
```

There the difference is −1297.8063 − (−1320.6149) = 22.809 eV. The error bar is √(0.002² + 0.266² + 0.002²), which is rounded to 0.27 eV.

Against the pure elements, with E_F = 0, E_f = 22.806 + (0.886) + (−24.561) − (−5.709) + (−2)(−0.590) = 6.02 ± 0.27 eV. It becomes 6.02 + (−4.21) − (−3.93) = 5.74 eV when fixed by the rival phases.

##### Its transition levels

Its lowest states cross where E_F = (6.02 − (0.22))/2 = 2.90 eV, from 0 to −2.

#### The K-on-Tl antisite, on site Tl1

##### Charge +2, started with one Tl oxidised by two

VASP printed this energy after each step of the relaxation, in eV, and then these last iterations.

```
   1 F= -.12735900E+04 E0= -.12735852E+04  d E =-.974336E-02
   1 F= -.12746456E+04 E0= -.12746427E+04  d E =-.127465E+04
   2 F= -.12747585E+04 E0= -.12747563E+04  d E =-.127476E+04
   3 F= -.12748409E+04 E0= -.12748381E+04  d E =-.127484E+04
   4 F= -.12748906E+04 E0= -.12748873E+04  d E =-.127489E+04
   5 F= -.12749273E+04 E0= -.12749234E+04  d E =-.127493E+04
   6 F= -.12749551E+04 E0= -.12749512E+04  d E =-.127496E+04
   7 F= -.12749883E+04 E0= -.12749848E+04  d E =-.127499E+04
   8 F= -.12750069E+04 E0= -.12750039E+04  d E =-.127501E+04
   9 F= -.12750190E+04 E0= -.12750163E+04  d E =-.127502E+04
  10 F= -.12750280E+04 E0= -.12750260E+04  d E =-.127503E+04
  11 F= -.12750356E+04 E0= -.12750338E+04  d E =-.127504E+04
  12 F= -.12750427E+04 E0= -.12750410E+04  d E =-.127504E+04
  13 F= -.12750495E+04 E0= -.12750477E+04  d E =-.127505E+04
  14 F= -.12750556E+04 E0= -.12750539E+04  d E =-.127506E+04
  15 F= -.12750570E+04 E0= -.12750554E+04  d E =-.127506E+04
  16 F= -.12750591E+04 E0= -.12750575E+04  d E =-.127506E+04
  17 F= -.12750598E+04 E0= -.12750583E+04  d E =-.127506E+04
   1 F= -.12750605E+04 E0= -.12750589E+04  d E =-.319972E-02

       N       E                     dE             d eps       ncg     rms          rms(c)
...
DAV:   8    -0.127505857107E+04    0.11984E-01   -0.17765E-01   752   0.323E-01    0.123E+00
DAV:   9    -0.127505986026E+04   -0.12892E-02   -0.17825E-02   728   0.161E-01    0.132E-01
DAV:  10    -0.127506092848E+04   -0.10682E-02   -0.38705E-03   624   0.739E-02    0.589E-01
DAV:  11    -0.127506029010E+04    0.63839E-03   -0.50002E-03   416   0.660E-02    0.742E-02
DAV:  12    -0.127506057429E+04   -0.28420E-03   -0.11589E-03   400   0.562E-02    0.229E-01
DAV:  13    -0.127506049429E+04    0.80000E-04   -0.18816E-04   392   0.295E-02
   1 F= -.12750605E+04 E0= -.12750589E+04  d E =-.319972E-02

  free  energy   TOTEN  =     -1275.06049429 eV
  energy  without entropy=    -1275.05729457  energy(sigma->0) =    -1275.05889443
```

It started from the atoms of charge 0, with that cation's neighbours drawn in. In 19 steps F fell by 1.47 eV, E0 ended at −1275.0589 eV, and the largest force ended at 0.020 eV/Å. Its electrons are even in number, and this run had no unpaired spins. The relaxation and the second sampling of k took 44 min of wall time on 16 CPU cores.

Its atoms are Cl 1 to 48, K 49 to 51, Zn 52 to 63, Cs 64 to 75, Au 76 to 83 and Tl 84. These are the relaxed atoms nearest to the defect, and any others that moved far.

| Atom | From the defect (Å) | Offset x, y, z (Å) | Moved (Å) |
|---|---|---|---|
| K50 (the defect's) | 0.00 | 0.00 0.00 0.00 | 0.16 |
| Cl16 | 3.08 | 0.33 3.03 0.44 | 0.14 |
| Cl39 | 3.08 | −2.69 −0.38 1.47 | 0.11 |
| Cl9 | 3.16 | 0.10 −0.95 −3.02 | 0.12 |
| Cl13 | 3.19 | 0.47 −0.34 3.13 | 0.07 |
| Cl11 | 3.29 | 3.19 −0.78 −0.16 | 0.24 |
| Au78 | 3.42 | 2.87 0.95 −1.59 | 0.30 |
| Cl29 | 3.68 | −2.93 1.86 −1.22 | 0.22 |
| Zn59 | 3.91 | −1.71 −0.90 3.40 | 0.06 |
| Au83 | 3.92 | −1.52 3.14 1.77 | 0.19 |
| Cl42 | 4.13 | −1.74 −3.75 0.08 | 0.26 |
| Cs71 | 4.15 | −3.37 −1.48 −1.94 | 0.18 |
| Cs73 | 4.38 | 1.29 −3.68 2.01 | 0.09 |
| Cl12 | 4.40 | 1.69 −3.80 −1.46 | 0.11 |
| Au81 | 5.86 | −3.52 4.66 0.39 | 0.32 |
| Cl17 | 6.14 | 4.69 −3.27 2.25 | 0.66 |
| Cl41 | 6.23 | −4.80 −3.27 2.26 | 0.64 |
| Cl30 | 6.61 | −5.58 3.51 0.49 | 0.32 |
| Cl8 | 6.94 | −4.47 −4.65 −2.57 | 0.35 |
| Cl32 | 7.20 | −4.41 5.08 −2.56 | 0.30 |

These pairs are much closer than any of their kind in the perfect crystal: Au–K at 3.42 Å, K–Cs at 4.15 Å and K–Cs at 4.38 Å.

VASP's levels round the last filled one were these, in eV.

```
 k-point     1 :       0.2300   -0.2300    0.2500
  band No.  band energies     occupation
    349      -0.6231      2.00000
    350      -0.6084      2.00000
    351      -0.5827      2.00000
    352      -0.4983      2.00000
    353      -0.4877      2.00000
    354      -0.3065      1.95191
    355      -0.2506      0.04809
    356       3.1814      0.00000
    357       3.5155      0.00000
    358       3.8288      0.00000
    359       3.9074      0.00000
    360       4.0549      0.00000
```

The mean potential at the atoms differs from the perfect cell's so that +0.134 eV is added to each, and the perfect cell's highest filled level, −0.091 eV, is taken away. The shares are from VASP's projections on the atoms.

| Band | Level (eV) | Filling | Atoms spanned | Largest shares |
|---|---|---|---|---|
| 354 | −0.08 | 0.98 | 11.6 | Au77 18%, Au81 18%, Au83 7% |
| 355 | −0.03 | 0.02 | 10.5 | Au81 19%, Au77 19%, Au83 8% |
| 356 | 3.41 | 0.00 | 13.5 | Au77 14%, Au81 13%, Au79 11% |

The orbital that holds the hole, or part of it, spans 10.5 atoms and lies near the valence band's edge, so the hole has gone to the band. From this start the defect doesn't localise that carrier, so this isn't counted as a charge state of its own. The carrier is taken as free, which leaves out any weaker binding.

##### Charge 0

VASP printed this energy after each step of the relaxation, in eV, and then these last iterations.

```
   1 F= -.12755237E+04 E0= -.12755237E+04  d E =-.209523E-13
   1 F= -.12755472E+04 E0= -.12755472E+04  d E =-.127555E+04
   2 F= -.12755553E+04 E0= -.12755553E+04  d E =-.127556E+04
   3 F= -.12755577E+04 E0= -.12755577E+04  d E =-.127556E+04
   4 F= -.12755581E+04 E0= -.12755581E+04  d E =-.127556E+04
   5 F= -.12755586E+04 E0= -.12755586E+04  d E =-.127556E+04
   6 F= -.12755607E+04 E0= -.12755607E+04  d E =-.127556E+04
   7 F= -.12755584E+04 E0= -.12755584E+04  d E =-.127556E+04
   8 F= -.12755617E+04 E0= -.12755617E+04  d E =-.127556E+04
   1 F= -.12755611E+04 E0= -.12755611E+04  d E =-.335067E-28

       N       E                     dE             d eps       ncg     rms          rms(c)
...
DAV:   3    -0.127556786934E+04    0.65566E-01   -0.36120E-01   816   0.996E-01    0.965E-01
DAV:   4    -0.127556387130E+04    0.39980E-02   -0.13190E-01   992   0.809E-01    0.576E-01
DAV:   5    -0.127556343202E+04    0.43928E-03   -0.21874E-02   776   0.308E-01    0.476E-01
DAV:   6    -0.127556218662E+04    0.12454E-02   -0.20936E-03   800   0.147E-01    0.242E-01
DAV:   7    -0.127556118187E+04    0.10048E-02   -0.23012E-03   936   0.206E-01    0.879E-02
DAV:   8    -0.127556106278E+04    0.11909E-03   -0.12120E-03   744   0.895E-02
   1 F= -.12755611E+04 E0= -.12755611E+04  d E =-.335067E-28

  free  energy   TOTEN  =     -1275.56106278 eV
  energy  without entropy=    -1275.56106278  energy(sigma->0) =    -1275.56106278
```

At this charge every ion could keep its nominal one. It started from PET-MAD's structure, slightly shaken. In 10 steps F fell by 0.04 eV, E0 ended at −1275.5611 eV, and the largest force ended at 0.027 eV/Å. Its electrons are even in number, and this run had no unpaired spins. The relaxation and the second sampling of k took 19 min of wall time on 16 CPU cores.

Its atoms are Cl 1 to 48, K 49 to 51, Zn 52 to 63, Cs 64 to 75, Au 76 to 83 and Tl 84. These are the relaxed atoms nearest to the defect, and any others that moved far.

| Atom | From the defect (Å) | Offset x, y, z (Å) | Moved (Å) |
|---|---|---|---|
| K50 (the defect's) | 0.00 | 0.00 0.00 0.00 | 0.06 |
| Cl39 | 3.05 | −2.63 −0.35 1.51 | 0.02 |
| Cl16 | 3.09 | 0.58 2.99 0.55 | 0.04 |
| Cl9 | 3.17 | 0.24 −0.97 −3.01 | 0.10 |
| Cl13 | 3.22 | 0.59 −0.32 3.14 | 0.04 |
| Cl11 | 3.34 | 3.24 −0.79 0.00 | 0.17 |
| Cl29 | 3.40 | −2.67 1.64 −1.34 | 0.07 |
| Au78 | 3.42 | 2.97 0.96 −1.41 | 0.16 |
| Cl42 | 3.75 | −1.37 −3.49 0.11 | 0.07 |
| Zn59 | 3.87 | −1.60 −0.87 3.41 | 0.01 |
| Au83 | 3.89 | −1.23 3.14 1.93 | 0.04 |
| Cs71 | 4.18 | −3.39 −1.60 −1.85 | 0.06 |
| Cs73 | 4.43 | 1.49 −3.65 2.02 | 0.06 |
| Cl12 | 4.49 | 1.95 −3.77 −1.46 | 0.02 |

These pairs are much closer than any of their kind in the perfect crystal: Au–K at 3.42 Å and K–Cs at 4.18 Å.

VASP's levels round the last filled one were these, in eV.

```
 k-point     1 :       0.2300   -0.2300    0.2500
  band No.  band energies     occupation
    350      -0.4789      2.00000
    351      -0.4471      2.00000
    352      -0.4308      2.00000
    353      -0.4099      2.00000
    354      -0.2412      2.00000
    355      -0.1854      2.00000
    356       3.4124      0.00000
    357       3.7549      0.00000
    358       3.8974      0.00000
    359       3.9761      0.00000
    360       4.1160      0.00000
    361       4.1916      0.00000
```

The mean potential at the atoms differs from the perfect cell's so that +0.089 eV is added to each, and the perfect cell's highest filled level, −0.091 eV, is taken away. The shares are from VASP's projections on the atoms.

| Band | Level (eV) | Filling | Atoms spanned | Largest shares |
|---|---|---|---|---|
| 355 | 0.00 | 1.00 | 4.4 | Au81 36%, Au83 30%, Cl18 5% |
| 356 | 3.59 | 0.00 | 17.9 | Au77 12%, Au81 11%, Au79 9% |

E_defect − E_perfect = −1275.5611 − (−1320.6135) = 45.052 eV.

With the second sampling of k the same atoms gave this.

```
   1 F= -.12755646E+04 E0= -.12755646E+04  d E =-.330217E-30
```

There the difference is −1275.5646 − (−1320.6149) = 45.050 eV. The error bar is √(0.002² + 0.002²), which is rounded to 0.01 eV.

Against the pure elements, with E_F = 0, E_f = 45.052 − (−5.709) + (−52.817) = −2.06 ± 0.01 eV. It becomes −2.06 − (−3.93) + (−1.78) = 0.09 eV when fixed by the rival phases.

##### Its transition levels

Only charge 0 counts as a state of its own, so no level is found.

#### The K-on-Zn antisite, on site Zn1

##### Charge 0

VASP printed this energy after each step of the relaxation, in eV, and then these last iterations.

```
   1 F= -.13170598E+04 E0= -.13170570E+04  d E =-.569253E-02  mag=     1.0058
   1 F= -.13173365E+04 E0= -.13173318E+04  d E =-.131734E+04  mag=     0.9316
   2 F= -.13174632E+04 E0= -.13174576E+04  d E =-.131746E+04  mag=     0.1667
   3 F= -.13178851E+04 E0= -.13178850E+04  d E =-.131789E+04  mag=    -0.3418
   4 F= -.13175259E+04 E0= -.13175201E+04  d E =-.131753E+04  mag=    -0.1771
   5 F= -.13175655E+04 E0= -.13175601E+04  d E =-.131757E+04  mag=    -0.0043
   6 F= -.13176259E+04 E0= -.13176207E+04  d E =-.131763E+04  mag=     0.2363
   7 F= -.13178501E+04 E0= -.13178501E+04  d E =-.131785E+04  mag=     0.9999
   8 F= -.13177496E+04 E0= -.13177464E+04  d E =-.131775E+04  mag=     0.9649
   9 F= -.13177924E+04 E0= -.13177924E+04  d E =-.131779E+04  mag=     0.9931
  10 F= -.13178318E+04 E0= -.13178318E+04  d E =-.131783E+04  mag=     1.0010
  11 F= -.13178649E+04 E0= -.13178649E+04  d E =-.131786E+04  mag=     1.0007
  12 F= -.13178947E+04 E0= -.13178947E+04  d E =-.131789E+04  mag=     1.0000
  13 F= -.13179155E+04 E0= -.13179155E+04  d E =-.131792E+04  mag=     0.9972
  14 F= -.13179324E+04 E0= -.13179324E+04  d E =-.131793E+04  mag=     1.0019
  15 F= -.13179450E+04 E0= -.13179450E+04  d E =-.131795E+04  mag=     1.0010
  16 F= -.13179509E+04 E0= -.13179509E+04  d E =-.131795E+04  mag=     1.0003
  17 F= -.13179555E+04 E0= -.13179555E+04  d E =-.131796E+04  mag=     1.0007
  18 F= -.13179585E+04 E0= -.13179585E+04  d E =-.131796E+04  mag=     1.0001
   1 F= -.13179608E+04 E0= -.13179608E+04  d E =-.159649E-16  mag=     1.0000

       N       E                     dE             d eps       ncg     rms          rms(c)
...
DAV:   7    -0.131796171318E+04    0.33604E-02   -0.12254E-02  2040   0.370E-01    0.227E-01
DAV:   8    -0.131796120065E+04    0.51252E-03   -0.65472E-03  1950   0.205E-01    0.152E-01
DAV:   9    -0.131796122318E+04   -0.22525E-04   -0.17698E-03  1890   0.138E-01    0.994E-02
DAV:  10    -0.131796102765E+04    0.19553E-03   -0.23775E-04   960   0.602E-02    0.601E-02
DAV:  11    -0.131796079834E+04    0.22931E-03   -0.65756E-04  1230   0.118E-01    0.440E-02
DAV:  12    -0.131796080512E+04   -0.67810E-05   -0.57032E-04  1215   0.655E-02
   1 F= -.13179608E+04 E0= -.13179608E+04  d E =-.159649E-16  mag=     1.0000

  free  energy   TOTEN  =     -1317.96080512 eV
  energy  without entropy=    -1317.96080512  energy(sigma->0) =    -1317.96080512
```

It started from PET-MAD's structure, with the bonds round one or two ions bent to hold the extra charge, slightly shaken. In 20 steps F fell by 0.90 eV, E0 ended at −1317.9608 eV, and the largest force ended at 0.028 eV/Å. The cell's moment is 1.00 μB. The relaxation and the second sampling of k took 39 min of wall time on 60 CPU cores.

Its atoms are Cl 1 to 48, K 49 to 51, Zn 52 to 62, Cs 63 to 74, Au 75 to 82 and Tl 83 to 84. These are the relaxed atoms nearest to the defect, and any others that moved far or hold much spin, with the moments that VASP found in their spheres.

| Atom | From the defect (Å) | Offset x, y, z (Å) | Moved (Å) | Moment (μB) |
|---|---|---|---|---|
| K50 (the defect's) | 0.00 | 0.00 0.00 0.00 | 0.98 | 0.00 |
| Cl6 | 2.99 | 1.26 0.28 2.70 | 1.55 | 0.00 |
| Cl36 | 3.01 | −1.67 2.42 −0.64 | 0.38 | 0.00 |
| Cl8 | 3.05 | 1.85 0.71 −2.32 | 0.49 | 0.25 |
| Cl7 | 3.06 | −1.48 −1.51 −2.22 | 0.54 | 0.01 |
| Cl16 | 3.19 | −2.77 −0.82 1.34 | 0.16 | 0.00 |
| Cl5 | 3.30 | 2.66 −1.93 −0.31 | 0.78 | 0.06 |
| Au77 | 3.37 | −0.69 −3.18 −0.86 | 0.34 | 0.04 |
| Au75 | 3.54 | 1.83 −1.77 −2.46 | 0.61 | 0.37 |
| Au76 | 3.78 | 3.12 1.23 1.73 | 0.64 | 0.00 |
| Cs66 | 4.16 | −1.75 2.42 2.89 | 0.25 | 0.00 |
| Zn61 | 4.71 | −1.72 3.57 −2.55 | 0.26 | 0.00 |
| Cs65 | 4.72 | −4.35 0.32 −1.79 | 0.14 | 0.00 |
| Cl11 | 4.76 | −0.05 −4.71 0.71 | 0.07 | 0.00 |
| Cl2 | 5.24 | −1.34 −0.12 5.07 | 0.34 | 0.00 |
| Cl41 | 5.49 | 1.27 3.41 4.11 | 0.72 | 0.00 |
| Cs71 | 5.53 | 5.22 0.06 −1.84 | 0.31 | 0.00 |
| Cs69 | 5.78 | 0.88 1.50 −5.51 | 0.39 | 0.00 |
| Au78 | 5.96 | 5.10 −0.75 2.98 | 0.45 | 0.00 |
| Cl20 | 6.11 | 3.74 −0.48 4.81 | 0.85 | 0.00 |
| Tl84 | 6.50 | −3.06 5.68 0.81 | 0.43 | 0.00 |
| Cl33 | 6.62 | −3.22 5.25 −2.42 | 0.33 | 0.00 |
| Cl47 | 7.47 | −1.55 3.26 6.54 | 0.32 | 0.00 |

These pairs are much closer than any of their kind in the perfect crystal: Zn–Au at 2.90 Å, K–Au at 3.37 Å and K–Cs at 4.16 Å.

VASP's levels round the last filled one were these, in eV.

```
 spin component 1
 k-point     1 :       0.2300   -0.2300    0.2500
  band No.  band energies     occupation
    351      -0.5020      1.00000
    352      -0.4017      1.00000
    353      -0.3732      1.00000
    354      -0.3197      1.00000
    355      -0.2669      1.00000
    356      -0.1521      1.00000
    357       3.5221      0.00000
    358       3.6846      0.00000
    359       3.8239      0.00000
    360       3.9469      0.00000
    361       4.1183      0.00000
    362       4.1880      0.00000
 spin component 2
 k-point     1 :       0.2300   -0.2300    0.2500
  band No.  band energies     occupation
    350      -0.5220      1.00000
    351      -0.4013      1.00000
    352      -0.3749      1.00000
    353      -0.3354      1.00000
    354      -0.2652      1.00000
    355      -0.1516      1.00000
    356       0.1807      0.00000
    357       3.5575      0.00000
    358       3.7667      0.00000
    359       3.8947      0.00000
    360       3.9594      0.00000
    361       4.1246      0.00000
```

The mean potential at the atoms differs from the perfect cell's so that +0.008 eV is added to each, and the perfect cell's highest filled level, −0.091 eV, is taken away. The shares are from VASP's projections on the atoms.

| Spin | Band | Level (eV) | Filling | Atoms spanned | Largest shares |
|---|---|---|---|---|---|
| up | 356 | −0.05 | 1.00 | 4.1 | Au80 39%, Au82 29%, Cl18 6% |
| up | 357 | 3.62 | 0.00 | 20.6 | Au75 13%, Au76 8%, Au80 7% |
| down | 355 | −0.05 | 1.00 | 4.1 | Au80 39%, Au82 29%, Cl18 6% |
| down | 356 | 0.28 | 0.00 | 3.1 | Au75 49%, Cl8 27%, Cl5 8% |

The orbital that holds the hole, or part of it, spans 3.1 atoms and lies near the valence band's edge, so the hole has gone to the band. From this start the defect doesn't localise that carrier, so this isn't counted as a charge state of its own. The carrier is taken as free, which leaves out any weaker binding.

##### Charge −1

VASP printed this energy after each step of the relaxation, in eV, and then these last iterations.

```
   1 F= -.13115667E+04 E0= -.13115667E+04  d E =-.603269E-32
   1 F= -.13153046E+04 E0= -.13153046E+04  d E =-.131530E+04
   2 F= -.13168073E+04 E0= -.13168073E+04  d E =-.131681E+04
   3 F= -.13173660E+04 E0= -.13173660E+04  d E =-.131737E+04
   4 F= -.13176275E+04 E0= -.13176275E+04  d E =-.131763E+04
   5 F= -.13176939E+04 E0= -.13176939E+04  d E =-.131769E+04
   6 F= -.13177198E+04 E0= -.13177198E+04  d E =-.131772E+04
   7 F= -.13177399E+04 E0= -.13177399E+04  d E =-.131774E+04
   8 F= -.13177548E+04 E0= -.13177548E+04  d E =-.131775E+04
   9 F= -.13177678E+04 E0= -.13177678E+04  d E =-.131777E+04
  10 F= -.13177789E+04 E0= -.13177789E+04  d E =-.131778E+04
  11 F= -.13177856E+04 E0= -.13177856E+04  d E =-.131779E+04
  12 F= -.13177955E+04 E0= -.13177955E+04  d E =-.131780E+04
  13 F= -.13177995E+04 E0= -.13177995E+04  d E =-.131780E+04
  14 F= -.13178023E+04 E0= -.13178023E+04  d E =-.131780E+04
  15 F= -.13178036E+04 E0= -.13178036E+04  d E =-.131780E+04
  16 F= -.13178024E+04 E0= -.13178024E+04  d E =-.131780E+04
  17 F= -.13178055E+04 E0= -.13178055E+04  d E =-.131781E+04
  18 F= -.13178055E+04 E0= -.13178055E+04  d E =-.131781E+04
   1 F= -.13178070E+04 E0= -.13178070E+04  d E =-.296513E-33
   1 F= -.13177929E+04 E0= -.13177929E+04  d E =-.596624E-24
   1 F= -.13178076E+04 E0= -.13178076E+04  d E =-.140275E-28

       N       E                     dE             d eps       ncg     rms          rms(c)
...
DAV:   7    -0.131780900870E+04    0.98015E-02   -0.35164E-02  1008   0.608E-01    0.310E-01
DAV:   8    -0.131780824675E+04    0.76195E-03   -0.11196E-02   808   0.276E-01    0.305E-01
DAV:   9    -0.131780810337E+04    0.14338E-03   -0.68218E-03   856   0.191E-01    0.176E-01
DAV:  10    -0.131780777255E+04    0.33082E-03   -0.80764E-04   632   0.140E-01    0.770E-02
DAV:  11    -0.131780753412E+04    0.23843E-03   -0.82117E-04   640   0.127E-01    0.511E-02
DAV:  12    -0.131780756098E+04   -0.26864E-04   -0.10945E-03   688   0.743E-02
   1 F= -.13178076E+04 E0= -.13178076E+04  d E =-.140275E-28

  free  energy   TOTEN  =     -1317.80756098 eV
  energy  without entropy=    -1317.80756098  energy(sigma->0) =    -1317.80756098
```

At this charge every ion could keep its nominal one. It started from the perfect crystal's positions, slightly shaken. In 22 steps F fell by 6.24 eV, E0 ended at −1317.8076 eV, and the largest force ended at 0.041 eV/Å. Its electrons are even in number, and this run had no unpaired spins. The relaxation and the second sampling of k took 49 min of wall time on 16 CPU cores.

Its atoms are Cl 1 to 48, K 49 to 51, Zn 52 to 62, Cs 63 to 74, Au 75 to 82 and Tl 83 to 84. These are the relaxed atoms nearest to the defect, and any others that moved far.

| Atom | From the defect (Å) | Offset x, y, z (Å) | Moved (Å) |
|---|---|---|---|
| K50 (the defect's) | 0.00 | 0.00 0.00 0.00 | 0.89 |
| Cl8 | 2.89 | 1.72 1.36 −1.88 | 0.15 |
| Cl6 | 3.01 | 1.05 0.43 2.78 | 1.43 |
| Cl7 | 3.03 | −1.78 −1.54 −1.91 | 0.70 |
| Cl36 | 3.09 | −1.81 2.46 −0.47 | 0.25 |
| Cl5 | 3.31 | 2.71 −1.89 −0.19 | 0.50 |
| Au77 | 3.35 | −0.94 −3.17 −0.53 | 0.41 |
| Cl16 | 3.37 | −2.93 −0.66 1.54 | 0.17 |
| Au75 | 3.53 | 1.87 −1.89 −2.32 | 0.28 |
| Au76 | 3.78 | 2.92 1.47 1.91 | 0.63 |
| Cs66 | 4.39 | −1.92 2.59 2.99 | 0.22 |
| Zn61 | 4.73 | −1.82 3.69 −2.32 | 0.19 |
| Cl11 | 4.79 | −0.22 −4.68 1.02 | 0.12 |
| Cs65 | 4.82 | −4.50 0.51 −1.64 | 0.09 |
| Cl41 | 5.66 | 1.09 3.52 4.29 | 0.67 |
| Au78 | 5.85 | 4.91 −0.55 3.13 | 0.40 |
| Cl20 | 6.08 | 3.51 −0.36 4.95 | 0.77 |

These pairs are much closer than any of their kind in the perfect crystal: Zn–Au at 2.90 Å, K–Au at 3.35 Å and K–Cs at 4.39 Å.

VASP's levels round the last filled one were these, in eV.

```
 k-point     1 :       0.2300   -0.2300    0.2500
  band No.  band energies     occupation
    351      -0.4230      2.00000
    352      -0.3868      2.00000
    353      -0.3779      2.00000
    354      -0.2592      2.00000
    355      -0.2477      2.00000
    356      -0.0282      2.00000
    357       3.5023      0.00000
    358       3.7520      0.00000
    359       3.8775      0.00000
    360       4.0541      0.00000
    361       4.1323      0.00000
    362       4.1751      0.00000
```

The mean potential at the atoms differs from the perfect cell's so that −0.005 eV is added to each, and the perfect cell's highest filled level, −0.091 eV, is taken away. The shares are from VASP's projections on the atoms.

| Band | Level (eV) | Filling | Atoms spanned | Largest shares |
|---|---|---|---|---|
| 356 | 0.06 | 1.00 | 3 | Cl8 43%, Au75 38%, Au77 5% |
| 357 | 3.59 | 0.00 | 17.6 | Au80 14%, Au82 10%, Au81 8% |

VASP's potentials at the atoms were these, in eV.

```
       1 -97.4617       2 -97.2537       3 -97.1756       4 -97.2677       5 -97.5140
       6 -98.0699       7 -97.6893       8 -95.8056       9 -97.3480      10 -97.4238
      11 -97.6771      12 -98.3250      13 -97.2271      14 -97.2199      15 -97.2444
      16 -97.9167      17 -97.3224      18 -97.6309      19 -97.9029      20 -98.2955
      21 -97.9395      22 -98.2435      23 -98.0356      24 -97.3566      25 -97.6006
      26 -97.4118      27 -97.3820      28 -97.1857      29 -97.5935      30 -98.6574
      31 -98.8532      32 -97.6254      33 -97.3267      34 -97.2318      35 -97.8200
      36 -97.2352      37 -97.4468      38 -97.0353      39 -97.1213      40 -97.8829
      41 -96.9262      42 -97.7050      43 -98.1782      44 -98.6744      45 -98.2390
      46 -98.0295      47 -97.9804      48 -97.2988      49 -15.1113      50 -15.0301
      51 -15.3467      52 -43.2633      53 -43.3808      54 -43.5683      55 -43.5163
      56 -43.2784      57 -43.8705      58 -43.0514      59 -43.3359      60 -43.7140
      61 -43.2156      62 -43.4513      63 -54.7688      64 -54.7076      65 -54.6886
      66 -54.8324      67 -54.7510      68 -54.8509      69 -54.4621      70 -54.4360
      71 -54.7022      72 -54.7988      73 -54.6885      74 -54.6838      75 -76.5157
      76 -77.0469      77 -76.9679      78 -76.8208      79 -76.6667      80 -76.8147
      81 -77.1054      82 -76.8637      83 -93.7238      84 -93.8691
```

The point-charge model gives +0.246 eV for the images. Beyond 6.78 Å the 42 far atoms' potentials differ from the model's by −0.006 V, with a scatter of 0.079 V. So E_corr = 0.246 − (−1)(−0.006) = +0.240 eV.

E_defect − E_perfect = −1317.8076 − (−1320.6135) = 2.806 eV.

With the second sampling of k the same atoms gave this.

```
   1 F= -.13178092E+04 E0= -.13178092E+04  d E =-.104651E-12
```

There the difference is −1317.8092 − (−1320.6149) = 2.806 eV. The error bar is √(0.000² + 0.079² + 0.002²), which is rounded to 0.08 eV.

Against the pure elements, with E_F = 0, E_f = 2.806 + (0.240) − (−5.709) + (−8.558) + (−1)(−0.590) = 0.79 ± 0.08 eV. It becomes 0.79 − (−3.93) + (−2.70) = 2.02 eV when fixed by the rival phases.

##### Its transition levels

Only charge −1 counts as a state of its own, so no level is found.

#### The K-on-Au antisite, on site Au2

##### Charge +2, started with one Tl oxidised by two

VASP printed this energy after each step of the relaxation, in eV, and then these last iterations.

```
   1 F= -.12775977E+04 E0= -.12775925E+04  d E =-.103540E-01
   1 F= -.12785546E+04 E0= -.12785505E+04  d E =-.127855E+04
   2 F= -.12786882E+04 E0= -.12786861E+04  d E =-.127869E+04
   3 F= -.12788609E+04 E0= -.12788593E+04  d E =-.127886E+04
   4 F= -.12789220E+04 E0= -.12789220E+04  d E =-.127892E+04
   5 F= -.12790691E+04 E0= -.12790691E+04  d E =-.127907E+04
   6 F= -.12791129E+04 E0= -.12791129E+04  d E =-.127911E+04
   7 F= -.12791708E+04 E0= -.12791708E+04  d E =-.127917E+04
   8 F= -.12791838E+04 E0= -.12791838E+04  d E =-.127918E+04
   9 F= -.12792130E+04 E0= -.12792130E+04  d E =-.127921E+04
  10 F= -.12792416E+04 E0= -.12792416E+04  d E =-.127924E+04
  11 F= -.12792560E+04 E0= -.12792560E+04  d E =-.127926E+04
  12 F= -.12792609E+04 E0= -.12792609E+04  d E =-.127926E+04
  13 F= -.12792664E+04 E0= -.12792664E+04  d E =-.127927E+04
  14 F= -.12792713E+04 E0= -.12792713E+04  d E =-.127927E+04
  15 F= -.12792750E+04 E0= -.12792750E+04  d E =-.127928E+04
  16 F= -.12792772E+04 E0= -.12792772E+04  d E =-.127928E+04
  17 F= -.12792790E+04 E0= -.12792790E+04  d E =-.127928E+04
   1 F= -.12792783E+04 E0= -.12792783E+04  d E =-.270644E-22

       N       E                     dE             d eps       ncg     rms          rms(c)
...
DAV:   4    -0.127928049450E+04   -0.23540E-03   -0.67847E-01   848   0.154E+00    0.202E+00
DAV:   5    -0.127928387747E+04   -0.33830E-02   -0.64636E-02   984   0.693E-01    0.107E+00
DAV:   6    -0.127927936490E+04    0.45126E-02   -0.13414E-02   976   0.487E-01    0.457E-01
DAV:   7    -0.127927828589E+04    0.10790E-02   -0.81963E-03   848   0.268E-01    0.155E-01
DAV:   8    -0.127927832644E+04   -0.40548E-04   -0.26664E-03   776   0.143E-01    0.118E-01
DAV:   9    -0.127927828663E+04    0.39810E-04   -0.30886E-04   488   0.121E-01
   1 F= -.12792783E+04 E0= -.12792783E+04  d E =-.270644E-22

  free  energy   TOTEN  =     -1279.27828663 eV
  energy  without entropy=    -1279.27828663  energy(sigma->0) =    -1279.27828663
```

It has 2 holes more than the nominal charges would give. It started from the atoms of charge 0, with that cation's neighbours drawn in. In 19 steps F fell by 1.68 eV, E0 ended at −1279.2783 eV, and the largest force ended at 0.098 eV/Å. Its electrons are even in number, and this run had no unpaired spins. The relaxation and the second sampling of k took 60 min of wall time on 16 CPU cores.

Its atoms are Cl 1 to 48, K 49 to 51, Zn 52 to 63, Cs 64 to 75, Au 76 to 82 and Tl 83 to 84. These are the relaxed atoms nearest to the defect, and any others that moved far.

| Atom | From the defect (Å) | Offset x, y, z (Å) | Moved (Å) |
|---|---|---|---|
| K50 (the defect's) | 0.00 | 0.00 0.00 0.00 | 0.32 |
| Cl6 | 3.03 | −2.80 −1.15 0.14 | 0.81 |
| Cl41 | 3.11 | −1.23 1.99 2.05 | 0.50 |
| Cl8 | 3.16 | −1.14 0.35 −2.92 | 0.39 |
| Au78 | 3.23 | 2.25 −1.60 1.68 | 0.38 |
| Cl5 | 3.28 | 0.48 −2.84 −1.57 | 0.23 |
| Cl20 | 3.42 | 0.46 −1.39 3.10 | 0.19 |
| Cl42 | 3.54 | 2.51 2.45 −0.44 | 1.09 |
| Zn52 | 3.60 | −3.01 −0.39 −1.94 | 0.32 |
| Zn55 | 3.65 | −0.07 0.86 3.54 | 0.20 |
| Cs72 | 3.98 | 2.38 −0.43 −3.16 | 0.11 |
| Cl40 | 4.24 | 3.89 −1.67 0.12 | 0.14 |
| Cs71 | 4.30 | −0.13 3.56 −2.42 | 0.16 |
| Cl19 | 4.44 | 2.01 1.87 3.48 | 0.15 |
| Cs73 | 5.39 | 4.97 1.32 1.61 | 0.30 |
| Au77 | 5.63 | −3.73 −3.86 −1.68 | 0.40 |
| Tl83 | 5.91 | 3.29 4.89 −0.41 | 0.30 |
| Cl11 | 6.48 | −3.21 −5.61 −0.34 | 0.32 |
| Cl13 | 6.53 | 3.92 4.69 2.29 | 0.48 |
| Cl16 | 6.66 | −6.27 −2.24 −0.05 | 0.83 |
| Au82 | 8.15 | −7.82 −1.70 1.53 | 0.37 |

These pairs are much closer than any of their kind in the perfect crystal: K–Au at 3.23 Å, K–Cs at 3.98 Å and K–Cs at 4.30 Å.

VASP's levels round the last filled one were these, in eV.

```
 k-point     1 :       0.2300   -0.2300    0.2500
  band No.  band energies     occupation
    350      -0.4735      2.00000
    351      -0.4408      2.00000
    352      -0.3920      2.00000
    353      -0.3744      2.00000
    354      -0.3479      2.00000
    355      -0.2045      2.00000
    356       0.2273      0.00000
    357       3.4447      0.00000
    358       3.7604      0.00000
    359       3.8974      0.00000
    360       4.0240      0.00000
    361       4.1310      0.00000
```

The mean potential at the atoms differs from the perfect cell's so that +0.088 eV is added to each, and the perfect cell's highest filled level, −0.091 eV, is taken away. The shares are from VASP's projections on the atoms.

| Band | Level (eV) | Filling | Atoms spanned | Largest shares |
|---|---|---|---|---|
| 355 | −0.03 | 1.00 | 4.7 | Au80 37%, Au82 25%, Cl18 5% |
| 356 | 0.41 | 0.00 | 6.4 | Tl83 33%, Cl16 12%, Cl42 12% |

VASP's potentials at the atoms were these, in eV.

```
       1 -97.4443       2 -97.1926       3 -97.2219       4 -97.1383       5 -97.6372
       6 -97.4228       7 -98.7725       8 -97.7076       9 -97.9375      10 -97.3441
      11 -98.2868      12 -98.2185      13 -98.1071      14 -96.9484      15 -97.0690
      16 -98.9453      17 -97.1932      18 -97.6494      19 -98.2634      20 -98.6999
      21 -98.2549      22 -98.2024      23 -97.9887      24 -97.2166      25 -97.4286
      26 -97.2065      27 -97.2116      28 -97.2734      29 -97.5611      30 -98.5539
      31 -98.7469      32 -97.4473      33 -97.2279      34 -97.2555      35 -97.7145
      36 -98.1041      37 -97.1975      38 -97.2707      39 -97.9224      40 -98.0095
      41 -97.5181      42 -97.9993      43 -97.9842      44 -98.5813      45 -98.0105
      46 -98.0584      47 -97.9120      48 -97.1012      49 -15.2398      50 -15.8649
      51 -15.1061      52 -43.5945      53 -42.9884      54 -43.3060      55 -43.7435
      56 -43.5938      57 -43.2689      58 -43.6748      59 -43.5385      60 -43.1919
      61 -43.4817      62 -43.3218      63 -43.2399      64 -54.4239      65 -54.6742
      66 -54.5340      67 -54.7095      68 -54.5912      69 -54.6034      70 -54.6647
      71 -54.6277      72 -55.0654      73 -54.5399      74 -54.7870      75 -54.6791
      76 -76.5875      77 -77.6667      78 -77.1082      79 -76.5464      80 -76.9342
      81 -76.9474      82 -77.2515      83 -95.3130      84 -93.6528
```

The point-charge model gives +0.984 eV for the images. Beyond 6.78 Å the 39 far atoms' potentials differ from the model's by +0.164 V, with a scatter of 0.124 V. So E_corr = 0.984 − (+2)(0.164) = +0.656 eV.

E_defect − E_perfect = −1279.2783 − (−1320.6135) = 41.335 eV.

With the second sampling of k the same atoms gave this.

```
   1 F= -.12792836E+04 E0= -.12792836E+04  d E =-.743476E-19
```

There the difference is −1279.2836 − (−1320.6149) = 41.331 eV. The error bar is √(0.004² + 0.248² + 0.003²), which is rounded to 0.25 eV.

Against the pure elements, with E_F = 0, E_f = 41.335 + (0.656) − (−5.709) + (−50.386) + (+2)(−0.590) = −3.87 ± 0.25 eV. It becomes −3.87 − (−3.93) + (0.04) = 0.11 eV when fixed by the rival phases.

##### Charge 0

VASP printed this energy after each step of the relaxation, in eV, and then these last iterations.

```
   1 F= -.12792449E+04 E0= -.12792449E+04  d E =-.173115E-12
   1 F= -.12793412E+04 E0= -.12793412E+04  d E =-.127934E+04
   2 F= -.12793822E+04 E0= -.12793822E+04  d E =-.127938E+04
   3 F= -.12794021E+04 E0= -.12794021E+04  d E =-.127940E+04
   4 F= -.12794160E+04 E0= -.12794160E+04  d E =-.127942E+04
   5 F= -.12794259E+04 E0= -.12794259E+04  d E =-.127943E+04
   6 F= -.12794325E+04 E0= -.12794325E+04  d E =-.127943E+04
   7 F= -.12794371E+04 E0= -.12794371E+04  d E =-.127944E+04
   8 F= -.12794398E+04 E0= -.12794398E+04  d E =-.127944E+04
   9 F= -.12794407E+04 E0= -.12794407E+04  d E =-.127944E+04
  10 F= -.12794393E+04 E0= -.12794393E+04  d E =-.127944E+04
  11 F= -.12794431E+04 E0= -.12794431E+04  d E =-.127944E+04
  12 F= -.12794417E+04 E0= -.12794417E+04  d E =-.127944E+04
  13 F= -.12794441E+04 E0= -.12794441E+04  d E =-.127944E+04
   1 F= -.12794450E+04 E0= -.12794450E+04  d E =-.111989E-25
   1 F= -.12791990E+04 E0= -.12791990E+04  d E =-.410876E-15
   1 F= -.12794450E+04 E0= -.12794450E+04  d E =-.269372E-25

       N       E                     dE             d eps       ncg     rms          rms(c)
...
DAV:  11    -0.127944655798E+04    0.12570E-02   -0.39058E-02   928   0.462E-01    0.406E-01
DAV:  12    -0.127944614963E+04    0.40835E-03   -0.96417E-03   904   0.238E-01    0.290E-01
DAV:  13    -0.127944578980E+04    0.35984E-03   -0.15314E-03   792   0.174E-01    0.177E-01
DAV:  14    -0.127944488160E+04    0.90820E-03   -0.51991E-03   928   0.350E-01    0.144E-01
DAV:  15    -0.127944507376E+04   -0.19216E-03   -0.27995E-03   800   0.961E-02    0.111E-01
DAV:  16    -0.127944503437E+04    0.39390E-04   -0.25816E-04   440   0.671E-02
   1 F= -.12794450E+04 E0= -.12794450E+04  d E =-.269372E-25

  free  energy   TOTEN  =     -1279.44503437 eV
  energy  without entropy=    -1279.44503437  energy(sigma->0) =    -1279.44503437
```

At this charge every ion could keep its nominal one. It started from PET-MAD's structure, slightly shaken. In 17 steps F fell by 0.20 eV, E0 ended at −1279.4450 eV, and the largest force ended at 0.039 eV/Å. Its electrons are even in number, and this run had no unpaired spins. The relaxation and the second sampling of k took 28 min of wall time on 16 CPU cores.

Its atoms are Cl 1 to 48, K 49 to 51, Zn 52 to 63, Cs 64 to 75, Au 76 to 82 and Tl 83 to 84. These are the relaxed atoms nearest to the defect, and any others that moved far.

| Atom | From the defect (Å) | Offset x, y, z (Å) | Moved (Å) |
|---|---|---|---|
| K50 (the defect's) | 0.00 | 0.00 0.00 0.00 | 0.37 |
| Cl42 | 2.96 | 2.18 1.92 −0.59 | 0.52 |
| Cl6 | 2.98 | −2.75 −1.14 0.06 | 0.73 |
| Cl41 | 3.17 | −1.46 1.90 2.07 | 0.44 |
| Cl8 | 3.20 | −1.13 0.40 −2.96 | 0.41 |
| Au78 | 3.28 | 2.29 −1.60 1.72 | 0.52 |
| Cl5 | 3.30 | 0.56 −2.77 −1.70 | 0.22 |
| Cl20 | 3.35 | 0.42 −1.36 3.03 | 0.19 |
| Zn55 | 3.62 | −0.14 0.90 3.50 | 0.21 |
| Zn52 | 3.62 | −2.98 −0.40 −2.02 | 0.27 |
| Cs72 | 4.00 | 2.40 −0.29 −3.18 | 0.17 |
| Cs71 | 4.33 | −0.01 3.62 −2.39 | 0.09 |
| Cl40 | 4.41 | 4.04 −1.75 0.28 | 0.43 |
| Cl19 | 4.46 | 1.90 1.91 3.55 | 0.14 |
| Cl16 | 6.32 | −6.09 −1.68 −0.04 | 0.33 |

These pairs are much closer than any of their kind in the perfect crystal: K–Au at 3.28 Å, K–Cs at 4.00 Å and K–Cs at 4.33 Å.

VASP's levels round the last filled one were these, in eV.

```
 k-point     1 :       0.2300   -0.2300    0.2500
  band No.  band energies     occupation
    351      -0.5212      2.00000
    352      -0.4589      2.00000
    353      -0.4173      2.00000
    354      -0.3867      2.00000
    355      -0.2702      2.00000
    356      -0.0354      2.00000
    357       3.5431      0.00000
    358       3.8396      0.00000
    359       3.9262      0.00000
    360       4.0045      0.00000
    361       4.1920      0.00000
    362       4.2943      0.00000
```

The mean potential at the atoms differs from the perfect cell's so that +0.041 eV is added to each, and the perfect cell's highest filled level, −0.091 eV, is taken away. The shares are from VASP's projections on the atoms.

| Band | Level (eV) | Filling | Atoms spanned | Largest shares |
|---|---|---|---|---|
| 356 | 0.10 | 1.00 | 3.8 | Au80 37%, Au82 34%, Cl16 6% |
| 357 | 3.67 | 0.00 | 14.8 | Au80 16%, Au78 13%, Au81 8% |

E_defect − E_perfect = −1279.4450 − (−1320.6135) = 41.168 eV.

With the second sampling of k the same atoms gave this.

```
   1 F= -.12794471E+04 E0= -.12794471E+04  d E =-.127229E-24
```

There the difference is −1279.4471 − (−1320.6149) = 41.168 eV. The error bar is √(0.001² + 0.001²), which is rounded to 0.01 eV.

Against the pure elements, with E_F = 0, E_f = 41.168 − (−5.709) + (−50.386) = −3.51 ± 0.01 eV. It becomes −3.51 − (−3.93) + (0.04) = 0.46 eV when fixed by the rival phases.

##### Its transition levels

Its lowest states cross where E_F = (−3.51 − (−3.87))/2 = 0.18 eV, from +2 to 0.

#### The Tl vacancy, on site Tl1

##### Charge 0

VASP printed this energy after each step of the relaxation, in eV, and then these last iterations.

```
   1 F= -.12647953E+04 E0= -.12647904E+04  d E =-.965848E-02  mag=     1.0036
   1 F= -.12649491E+04 E0= -.12649436E+04  d E =-.126495E+04  mag=    -0.6335
   2 F= -.12650706E+04 E0= -.12650657E+04  d E =-.126507E+04  mag=    -0.4458
   3 F= -.12650964E+04 E0= -.12650910E+04  d E =-.126510E+04  mag=    -0.2998
   4 F= -.12651199E+04 E0= -.12651162E+04  d E =-.126512E+04  mag=    -0.5336
   5 F= -.12651297E+04 E0= -.12651294E+04  d E =-.126513E+04  mag=    -0.7560
   6 F= -.12651371E+04 E0= -.12651359E+04  d E =-.126514E+04  mag=    -0.7831
   7 F= -.12651479E+04 E0= -.12651469E+04  d E =-.126515E+04  mag=    -0.9394
   8 F= -.12651541E+04 E0= -.12651532E+04  d E =-.126515E+04  mag=    -0.9838
   9 F= -.12651591E+04 E0= -.12651585E+04  d E =-.126516E+04  mag=    -1.0304
  10 F= -.12651646E+04 E0= -.12651642E+04  d E =-.126516E+04  mag=    -1.0078
  11 F= -.12651736E+04 E0= -.12651736E+04  d E =-.126517E+04  mag=    -0.9836
  12 F= -.12651805E+04 E0= -.12651805E+04  d E =-.126518E+04  mag=    -0.9760
  13 F= -.12651662E+04 E0= -.12651662E+04  d E =-.126517E+04  mag=    -1.0000
  14 F= -.12651800E+04 E0= -.12651800E+04  d E =-.126518E+04  mag=    -0.9998
  15 F= -.12651755E+04 E0= -.12651755E+04  d E =-.126518E+04  mag=    -0.9973
  16 F= -.12651916E+04 E0= -.12651916E+04  d E =-.126519E+04  mag=    -0.9997
  17 F= -.12651864E+04 E0= -.12651864E+04  d E =-.126519E+04  mag=    -0.9988
  18 F= -.12651962E+04 E0= -.12651962E+04  d E =-.126520E+04  mag=    -1.0011
  19 F= -.12651974E+04 E0= -.12651974E+04  d E =-.126520E+04  mag=    -1.0039
   1 F= -.12651997E+04 E0= -.12651997E+04  d E =-.113772E-16  mag=    -1.0000
   1 F= -.12651614E+04 E0= -.12651614E+04  d E =-.568212E-30  mag=    -1.0000
   1 F= -.12651985E+04 E0= -.12651985E+04  d E =-.113423E-12  mag=    -0.9999

       N       E                     dE             d eps       ncg     rms          rms(c)
...
DAV:   9    -0.126520524494E+04    0.46092E-02   -0.11129E-02  2145   0.440E-01    0.209E-01
DAV:  10    -0.126520035940E+04    0.48855E-02   -0.58101E-03  2295   0.533E-01    0.139E-01
DAV:  11    -0.126519917963E+04    0.11798E-02   -0.10495E-02  1995   0.281E-01    0.167E-01
DAV:  12    -0.126519894392E+04    0.23571E-03   -0.37273E-03  1740   0.137E-01    0.128E-01
DAV:  13    -0.126519859938E+04    0.34454E-03   -0.40579E-04  1065   0.195E-01    0.846E-02
DAV:  14    -0.126519854715E+04    0.52235E-04   -0.11654E-03  1635   0.130E-01
   1 F= -.12651985E+04 E0= -.12651985E+04  d E =-.113423E-12  mag=    -0.9999

  free  energy   TOTEN  =     -1265.19854715 eV
  energy  without entropy=    -1265.19854715  energy(sigma->0) =    -1265.19854715
```

It started from PET-MAD's structure, with the bonds round one or two ions bent to hold the extra charge, slightly shaken. In 23 steps F fell by 0.40 eV, E0 ended at −1265.1986 eV, and the largest force ended at 0.075 eV/Å. The cell's moment is −1.00 μB. The relaxation and the second sampling of k took 32 min of wall time on 60 CPU cores.

Its atoms are Cl 1 to 48, K 49 to 50, Zn 51 to 62, Cs 63 to 74, Au 75 to 82 and Tl 83. These are the relaxed atoms nearest to the defect, and any others that moved far or hold much spin, with the moments that VASP found in their spheres.

| Atom | From the defect (Å) | Offset x, y, z (Å) | Moved (Å) | Moment (μB) |
|---|---|---|---|---|
| Cl16 | 2.51 | 0.12 2.49 0.31 | 0.68 | −0.07 |
| Cl39 | 2.85 | −2.33 0.06 1.64 | 0.55 | −0.14 |
| Au77 | 3.23 | 2.86 0.78 −1.29 | 0.06 | −0.01 |
| Cl9 | 3.24 | 0.30 −0.98 −3.07 | 0.09 | 0.00 |
| Cl11 | 3.50 | 3.36 −0.97 0.06 | 0.03 | 0.00 |
| Cl13 | 3.58 | 0.71 −0.21 3.50 | 0.38 | 0.00 |
| Au82 | 3.59 | −1.70 2.68 1.69 | 0.67 | −0.33 |
| Cl29 | 3.78 | −3.08 1.73 −1.33 | 0.40 | −0.01 |
| Cs70 | 3.92 | −3.06 −1.55 −1.89 | 0.29 | 0.00 |
| Cl42 | 3.93 | −1.55 −3.60 0.26 | 0.18 | 0.00 |
| Zn58 | 3.94 | −1.46 −0.74 3.59 | 0.28 | 0.00 |
| Cs72 | 4.19 | 1.43 −3.40 1.98 | 0.26 | 0.00 |
| Cl7 | 4.35 | 2.32 2.58 −2.62 | 0.01 | 0.00 |
| Cl12 | 4.51 | 1.88 −3.83 −1.46 | 0.05 | 0.00 |
| Au80 | 5.73 | −3.27 4.69 0.48 | 0.20 | −0.17 |

VASP's levels round the last filled one were these, in eV.

```
 spin component 1
 k-point     1 :       0.2300   -0.2300    0.2500
  band No.  band energies     occupation
    346      -0.4933      1.00000
    347      -0.4765      1.00000
    348      -0.4508      1.00000
    349      -0.4315      1.00000
    350      -0.3718      1.00000
    351      -0.2146      1.00000
    352       0.0181      0.00000
    353       3.2327      0.00000
    354       3.7105      0.00000
    355       3.8541      0.00000
    356       4.0503      0.00000
    357       4.1337      0.00000
 spin component 2
 k-point     1 :       0.2300   -0.2300    0.2500
  band No.  band energies     occupation
    347      -0.4989      1.00000
    348      -0.4765      1.00000
    349      -0.4442      1.00000
    350      -0.3994      1.00000
    351      -0.3685      1.00000
    352      -0.2172      1.00000
    353       3.1229      0.00000
    354       3.6901      0.00000
    355       3.8384      0.00000
    356       4.0364      0.00000
    357       4.0838      0.00000
    358       4.2008      0.00000
```

The mean potential at the atoms differs from the perfect cell's so that +0.151 eV is added to each, and the perfect cell's highest filled level, −0.091 eV, is taken away. The shares are from VASP's projections on the atoms.

| Spin | Band | Level (eV) | Filling | Atoms spanned | Largest shares |
|---|---|---|---|---|---|
| up | 351 | 0.03 | 1.00 | 4.3 | Au76 39%, Au78 26%, Cl42 6% |
| up | 352 | 0.26 | 0.00 | 4.4 | Au82 39%, Au80 20%, Cl39 14% |
| up | 353 | 3.47 | 0.00 | 8.3 | Au80 24%, Au82 19%, Cl18 9% |
| down | 352 | 0.02 | 1.00 | 4.2 | Au76 39%, Au78 26%, Cl42 6% |
| down | 353 | 3.36 | 0.00 | 7.3 | Au80 24%, Au82 22%, Cl44 9% |

The orbital that holds the hole, or part of it, spans 4.4 atoms and lies near the valence band's edge, so the hole has gone to the band. From this start the defect doesn't localise that carrier, so this isn't counted as a charge state of its own. The carrier is taken as free, which leaves out any weaker binding.

##### Charge −1

VASP printed this energy after each step of the relaxation, in eV, and then these last iterations.

```
   1 F= -.12650584E+04 E0= -.12650584E+04  d E =-.519659E-14
   1 F= -.12651834E+04 E0= -.12651834E+04  d E =-.126518E+04
   2 F= -.12652482E+04 E0= -.12652482E+04  d E =-.126525E+04
   3 F= -.12652657E+04 E0= -.12652657E+04  d E =-.126527E+04
   4 F= -.12652772E+04 E0= -.12652772E+04  d E =-.126528E+04
   5 F= -.12652839E+04 E0= -.12652839E+04  d E =-.126528E+04
   6 F= -.12652879E+04 E0= -.12652879E+04  d E =-.126529E+04
   7 F= -.12652909E+04 E0= -.12652909E+04  d E =-.126529E+04
   1 F= -.12652928E+04 E0= -.12652928E+04  d E =-.128092E-12
   1 F= -.12652365E+04 E0= -.12652365E+04  d E =-.335941E-14
   1 F= -.12652940E+04 E0= -.12652940E+04  d E =-.301830E-13

       N       E                     dE             d eps       ncg     rms          rms(c)
...
DAV:   8    -0.126529969005E+04    0.54763E-02   -0.45965E-02   912   0.566E-01    0.668E-01
DAV:   9    -0.126529669291E+04    0.29971E-02   -0.19191E-02  1016   0.635E-01    0.281E-01
DAV:  10    -0.126529459477E+04    0.20981E-02   -0.86740E-03  1040   0.463E-01    0.162E-01
DAV:  11    -0.126529433746E+04    0.25730E-03   -0.89777E-03   920   0.230E-01    0.187E-01
DAV:  12    -0.126529408469E+04    0.25278E-03   -0.17425E-03   728   0.117E-01    0.103E-01
DAV:  13    -0.126529395398E+04    0.13071E-03   -0.21032E-04   432   0.132E-01
   1 F= -.12652940E+04 E0= -.12652940E+04  d E =-.301830E-13

  free  energy   TOTEN  =     -1265.29395398 eV
  energy  without entropy=    -1265.29395398  energy(sigma->0) =    -1265.29395398
```

At this charge every ion could keep its nominal one. It started from the perfect crystal's positions, slightly shaken. In 11 steps F fell by 0.24 eV, E0 ended at −1265.2939 eV, and the largest force ended at 0.042 eV/Å. Its electrons are even in number, and this run had no unpaired spins. The relaxation and the second sampling of k took 18 min of wall time on 16 CPU cores.

Its atoms are Cl 1 to 48, K 49 to 50, Zn 51 to 62, Cs 63 to 74, Au 75 to 82 and Tl 83. These are the relaxed atoms nearest to the defect, and any others that moved far.

| Atom | From the defect (Å) | Offset x, y, z (Å) | Moved (Å) |
|---|---|---|---|
| Cl39 | 2.89 | −2.46 −0.37 1.47 | 0.17 |
| Cl16 | 2.92 | 0.53 2.82 0.55 | 0.13 |
| Au77 | 3.24 | 2.87 0.75 −1.31 | 0.06 |
| Cl9 | 3.25 | 0.29 −0.97 −3.09 | 0.08 |
| Cl11 | 3.47 | 3.33 −0.99 0.05 | 0.05 |
| Cl13 | 3.49 | 0.69 −0.36 3.41 | 0.27 |
| Zn58 | 3.80 | −1.49 −0.87 3.38 | 0.13 |
| Cl29 | 3.81 | −3.16 1.71 −1.26 | 0.47 |
| Au82 | 3.81 | −1.26 3.04 1.93 | 0.07 |
| Cs70 | 3.90 | −3.09 −1.57 −1.79 | 0.26 |
| Cl42 | 4.02 | −1.47 −3.74 0.18 | 0.16 |
| Cs72 | 4.26 | 1.45 −3.50 1.95 | 0.17 |
| Cl7 | 4.38 | 2.36 2.56 −2.65 | 0.05 |
| Cl12 | 4.54 | 1.91 −3.83 −1.50 | 0.04 |

VASP's levels round the last filled one were these, in eV.

```
 k-point     1 :       0.2300   -0.2300    0.2500
  band No.  band energies     occupation
    347      -0.5005      2.00000
    348      -0.4668      2.00000
    349      -0.4279      2.00000
    350      -0.4045      2.00000
    351      -0.2289      2.00000
    352      -0.1481      2.00000
    353       3.4403      0.00000
    354       3.7612      0.00000
    355       3.9074      0.00000
    356       4.0174      0.00000
    357       4.1633      0.00000
    358       4.2100      0.00000
```

The mean potential at the atoms differs from the perfect cell's so that +0.128 eV is added to each, and the perfect cell's highest filled level, −0.091 eV, is taken away. The shares are from VASP's projections on the atoms.

| Band | Level (eV) | Filling | Atoms spanned | Largest shares |
|---|---|---|---|---|
| 352 | 0.07 | 1.00 | 4.2 | Au82 37%, Au80 30%, Cl16 7% |
| 353 | 3.66 | 0.00 | 17.3 | Au80 16%, Au78 9%, Au76 7% |

VASP's potentials at the atoms were these, in eV.

```
       1 -97.7112       2 -97.4635       3 -97.4491       4 -97.4350       5 -97.6621
       6 -98.6944       7 -98.7988       8 -97.6316       9 -97.2563      10 -97.4766
      11 -97.5287      12 -98.3144      13 -97.0301      14 -97.2956      15 -97.3164
      16 -97.3004      17 -97.3325      18 -97.7253      19 -98.0581      20 -98.6800
      21 -98.2538      22 -98.3195      23 -98.0990      24 -97.4225      25 -97.7050
      26 -97.4150      27 -97.4604      28 -97.4666      29 -97.4385      30 -98.6629
      31 -98.9636      32 -97.6591      33 -97.5587      34 -97.5169      35 -97.8334
      36 -98.3908      37 -97.4825      38 -97.1089      39 -96.7685      40 -97.9087
      41 -97.3403      42 -97.6280      43 -98.2400      44 -98.6248      45 -98.2293
      46 -98.3812      47 -98.1669      48 -97.4741      49 -15.4779      50 -15.5321
      51 -43.8815      52 -43.3131      53 -43.5170      54 -43.6943      55 -43.5452
      56 -43.5231      57 -43.9092      58 -42.9957      59 -43.5580      60 -43.7177
      61 -43.6571      62 -43.4676      63 -54.8592      64 -54.7062      65 -54.8822
      66 -54.8670      67 -55.0286      68 -54.7785      69 -54.8713      70 -54.6006
      71 -54.9402      72 -54.7691      73 -54.8840      74 -54.8665      75 -76.7029
      76 -76.8262      77 -76.6771      78 -76.8900      79 -76.6845      80 -76.8543
      81 -77.1344      82 -76.6356      83 -93.8514
```

The point-charge model gives +0.246 eV for the images. Beyond 6.78 Å the 37 far atoms' potentials differ from the model's by +0.112 V, with a scatter of 0.026 V. So E_corr = 0.246 − (−1)(0.112) = +0.358 eV.

E_defect − E_perfect = −1265.2939 − (−1320.6135) = 55.320 eV.

With the second sampling of k the same atoms gave this.

```
   1 F= -.12652974E+04 E0= -.12652974E+04  d E =-.255431E-14
```

There the difference is −1265.2974 − (−1320.6149) = 55.318 eV. The error bar is √(0.002² + 0.026² + 0.002²), which is rounded to 0.03 eV.

Against the pure elements, with E_F = 0, E_f = 55.320 + (0.358) + (−52.817) + (−1)(−0.590) = 3.45 ± 0.03 eV. It becomes 3.45 + (−1.78) = 1.67 eV when fixed by the rival phases.

##### Its transition levels

Only charge −1 counts as a state of its own, so no level is found.

#### The Tl interstitial, from void 3

##### Charge +1, from the atoms of charge 0

VASP printed this energy after each step of the relaxation, in eV, and then these last iterations.

```
   1 F= -.13739392E+04 E0= -.13739392E+04  d E =-.290084E-15
   1 F= -.13745536E+04 E0= -.13745536E+04  d E =-.137455E+04
   2 F= -.13747078E+04 E0= -.13747078E+04  d E =-.137471E+04
   3 F= -.13748353E+04 E0= -.13748353E+04  d E =-.137484E+04
   4 F= -.13749342E+04 E0= -.13749342E+04  d E =-.137493E+04
   5 F= -.13750706E+04 E0= -.13750706E+04  d E =-.137507E+04
   6 F= -.13750559E+04 E0= -.13750559E+04  d E =-.137506E+04
   7 F= -.13752666E+04 E0= -.13752666E+04  d E =-.137527E+04
   8 F= -.13752122E+04 E0= -.13752122E+04  d E =-.137521E+04
   9 F= -.13753492E+04 E0= -.13753492E+04  d E =-.137535E+04
  10 F= -.13753974E+04 E0= -.13753974E+04  d E =-.137540E+04
  11 F= -.13754171E+04 E0= -.13754171E+04  d E =-.137542E+04
  12 F= -.13754282E+04 E0= -.13754282E+04  d E =-.137543E+04
  13 F= -.13754347E+04 E0= -.13754347E+04  d E =-.137543E+04
  14 F= -.13754380E+04 E0= -.13754380E+04  d E =-.137544E+04
  15 F= -.13754385E+04 E0= -.13754385E+04  d E =-.137544E+04
  16 F= -.13754396E+04 E0= -.13754396E+04  d E =-.137544E+04
  17 F= -.13754391E+04 E0= -.13754391E+04  d E =-.137544E+04
  18 F= -.13754412E+04 E0= -.13754412E+04  d E =-.137544E+04
   1 F= -.13754405E+04 E0= -.13754405E+04  d E =-.106107E-14

       N       E                     dE             d eps       ncg     rms          rms(c)
...
DAV:   3    -0.137544049237E+04    0.43811E-01   -0.26704E-01   816   0.846E-01    0.900E-01
DAV:   4    -0.137544131384E+04   -0.82147E-03   -0.88186E-02  1016   0.611E-01    0.527E-01
DAV:   5    -0.137544132073E+04   -0.68918E-05   -0.11143E-02   800   0.241E-01    0.371E-01
DAV:   6    -0.137544078063E+04    0.54010E-03   -0.14989E-03   832   0.151E-01    0.163E-01
DAV:   7    -0.137544049398E+04    0.28666E-03   -0.79306E-04   680   0.101E-01    0.483E-02
DAV:   8    -0.137544046607E+04    0.27906E-04   -0.49114E-04   520   0.589E-02
   1 F= -.13754405E+04 E0= -.13754405E+04  d E =-.106107E-14

  free  energy   TOTEN  =     -1375.44046607 eV
  energy  without entropy=    -1375.44046607  energy(sigma->0) =    -1375.44046607
```

At this charge every ion could keep its nominal one. It started from an earlier relaxed structure of charge 0, whose atoms had ended in other places. In 20 steps F fell by 1.50 eV, E0 ended at −1375.4405 eV, and the largest force ended at 0.026 eV/Å. Its electrons are even in number, and this run had no unpaired spins. The relaxation and the second sampling of k took 35 min of wall time on 16 CPU cores.

Its atoms are Cl 1 to 48, K 49 to 50, Zn 51 to 62, Cs 63 to 74, Au 75 to 82 and Tl 83 to 85. These are the relaxed atoms nearest to the defect, and any others that moved far.

| Atom | From the defect (Å) | Offset x, y, z (Å) | Moved (Å) |
|---|---|---|---|
| Tl85 (the defect's) | 0.00 | 0.00 0.00 0.00 |  |
| Cl33 | 3.00 | 2.47 −0.61 1.60 | 0.28 |
| Au75 | 3.01 | −1.70 2.00 1.47 | 0.07 |
| Cl4 | 3.03 | 0.08 −3.02 0.17 | 0.54 |
| Cl27 | 3.10 | 1.43 2.65 −0.77 | 0.22 |
| Cl48 | 3.15 | 1.99 −0.96 −2.25 | 0.46 |
| Cl1 | 3.42 | −2.60 2.13 −0.65 | 0.14 |
| Zn59 | 3.74 | 1.67 −3.02 −1.42 | 0.13 |
| Cs67 | 3.83 | −1.22 0.71 −3.57 | 1.27 |
| Cl10 | 3.90 | −3.61 −1.31 0.66 | 0.17 |
| Cl5 | 4.01 | −0.67 1.84 3.50 | 0.08 |
| Cs64 | 4.06 | −1.60 −1.49 3.42 | 0.54 |
| K50 | 4.31 | 4.14 0.94 −0.74 | 0.37 |
| Zn61 | 4.77 | 4.01 −2.23 1.29 | 0.20 |
| Cl26 | 5.25 | 1.69 2.13 −4.49 | 0.35 |
| Cl11 | 6.71 | −4.36 −0.57 5.07 | 0.33 |

These pairs are much closer than any of their kind in the perfect crystal: K–Tl at 4.31 Å.

VASP's levels round the last filled one were these, in eV.

```
 k-point     1 :       0.2300   -0.2300    0.2500
  band No.  band energies     occupation
    359      -0.2070      2.00000
    360      -0.1463      2.00000
    361      -0.1292      2.00000
    362      -0.0876      2.00000
    363      -0.0055      2.00000
    364       0.1227      2.00000
    365       3.6382      0.00000
    366       3.8336      0.00000
    367       3.9692      0.00000
    368       4.1062      0.00000
    369       4.2455      0.00000
    370       4.3001      0.00000
```

The mean potential at the atoms differs from the perfect cell's so that −0.129 eV is added to each, and the perfect cell's highest filled level, −0.091 eV, is taken away. The shares are from VASP's projections on the atoms.

| Band | Level (eV) | Filling | Atoms spanned | Largest shares |
|---|---|---|---|---|
| 364 | 0.09 | 1.00 | 4.2 | Au80 38%, Au82 28%, Cl18 5% |
| 365 | 3.60 | 0.00 | 19.1 | Au78 12%, Au76 11%, Au80 8% |

VASP's potentials at the atoms were these, in eV.

```
       1 -97.5827       2 -97.0426       3 -96.9909       4 -97.3464       5 -97.5078
       6 -98.3565       7 -98.6613       8 -97.3733       9 -97.1208      10 -97.2094
      11 -97.6376      12 -98.0169      13 -97.0618      14 -96.9440      15 -97.0111
      16 -97.5504      17 -97.0202      18 -97.3635      19 -97.9261      20 -98.4466
      21 -97.9032      22 -97.9693      23 -97.8655      24 -97.0518      25 -97.2414
      26 -97.2502      27 -97.4506      28 -97.0627      29 -97.2302      30 -98.2560
      31 -98.5037      32 -97.1976      33 -97.5972      34 -97.2361      35 -97.4668
      36 -98.1723      37 -97.1883      38 -96.9623      39 -96.8884      40 -97.7104
      41 -96.9849      42 -97.4288      43 -97.8753      44 -98.3270      45 -97.9648
      46 -98.0606      47 -97.9009      48 -97.5121      49 -15.0588      50 -15.3261
      51 -43.5867      52 -42.9666      53 -43.1390      54 -43.3619      55 -43.2560
      56 -43.0915      57 -43.4600      58 -42.9157      59 -43.3408      60 -43.3464
      61 -43.4365      62 -43.2854      63 -54.3909      64 -54.5138      65 -54.3894
      66 -54.4241      67 -55.0385      68 -54.3969      69 -54.4543      70 -54.3216
      71 -54.5847      72 -54.5489      73 -54.5692      74 -54.4544      75 -76.8055
      76 -76.6144      77 -76.7952      78 -76.7754      79 -76.2749      80 -76.4966
      81 -76.7356      82 -76.5408      83 -93.3511      84 -93.5320      85 -93.7667
```

The point-charge model gives +0.246 eV for the images. Beyond 6.78 Å the 43 far atoms' potentials differ from the model's by −0.106 V, with a scatter of 0.057 V. So E_corr = 0.246 − (+1)(−0.106) = +0.352 eV.

E_defect − E_perfect = −1375.4405 − (−1320.6135) = −54.827 eV.

With the second sampling of k the same atoms gave this.

```
   1 F= -.13754435E+04 E0= -.13754435E+04  d E =-.163138E-26
```

There the difference is −1375.4435 − (−1320.6149) = −54.829 eV. The error bar is √(0.002² + 0.057² + 0.002²), which is rounded to 0.06 eV.

Against the pure elements, with E_F = 0, E_f = −54.827 + (0.352) − (−52.817) + (+1)(−0.590) = −2.25 ± 0.06 eV. It becomes −2.25 − (−1.78) = −0.46 eV when fixed by the rival phases.

Another start ended at nearly the same energy, in 19 min of wall time on 16 CPU cores.

```
1 F= -.13754364E+04 E0= -.13754364E+04  d E =-.365839E-16
```

##### Charge 0

VASP printed this energy after each step of the relaxation, in eV, and then these last iterations.

```
   1 F= -.13714552E+04 E0= -.13714552E+04  d E =-.592896E-05  mag=     1.0007
   1 F= -.13718125E+04 E0= -.13718125E+04  d E =-.137181E+04  mag=     1.0000
   2 F= -.13719357E+04 E0= -.13719357E+04  d E =-.137194E+04  mag=     1.0000
   3 F= -.13720071E+04 E0= -.13720071E+04  d E =-.137201E+04  mag=     0.9999
   4 F= -.13720531E+04 E0= -.13720531E+04  d E =-.137205E+04  mag=     1.0000
   5 F= -.13721276E+04 E0= -.13721276E+04  d E =-.137213E+04  mag=     1.0000
   6 F= -.13721605E+04 E0= -.13721605E+04  d E =-.137216E+04  mag=     1.0000
   7 F= -.13722767E+04 E0= -.13722767E+04  d E =-.137228E+04  mag=     1.0000
   8 F= -.13723683E+04 E0= -.13723683E+04  d E =-.137237E+04  mag=     1.0000
   9 F= -.13724164E+04 E0= -.13724164E+04  d E =-.137242E+04  mag=     1.0000
  10 F= -.13724500E+04 E0= -.13724500E+04  d E =-.137245E+04  mag=     1.0000
  11 F= -.13724852E+04 E0= -.13724852E+04  d E =-.137249E+04  mag=     1.0000
  12 F= -.13725217E+04 E0= -.13725217E+04  d E =-.137252E+04  mag=     1.0000
  13 F= -.13725595E+04 E0= -.13725595E+04  d E =-.137256E+04  mag=     1.0000
  14 F= -.13725860E+04 E0= -.13725860E+04  d E =-.137259E+04  mag=     1.0000
  15 F= -.13726063E+04 E0= -.13726063E+04  d E =-.137261E+04  mag=     1.0000
  16 F= -.13726170E+04 E0= -.13726170E+04  d E =-.137262E+04  mag=     1.0000
  17 F= -.13726150E+04 E0= -.13726150E+04  d E =-.137262E+04  mag=     1.0000
  18 F= -.13726320E+04 E0= -.13726320E+04  d E =-.137263E+04  mag=     1.0000
  19 F= -.13726337E+04 E0= -.13726337E+04  d E =-.137263E+04  mag=     1.0000
  20 F= -.13726414E+04 E0= -.13726414E+04  d E =-.137264E+04  mag=     1.0000
  21 F= -.13726453E+04 E0= -.13726453E+04  d E =-.137265E+04  mag=     1.0000
  22 F= -.13726495E+04 E0= -.13726495E+04  d E =-.137265E+04  mag=     1.0000
  23 F= -.13726519E+04 E0= -.13726519E+04  d E =-.137265E+04  mag=     1.0000
  24 F= -.13726551E+04 E0= -.13726551E+04  d E =-.137266E+04  mag=     1.0000
  25 F= -.13726566E+04 E0= -.13726566E+04  d E =-.137266E+04  mag=     1.0000
   1 F= -.13726584E+04 E0= -.13726584E+04  d E =-.270086E-19  mag=     1.0000
   1 F= -.13726511E+04 E0= -.13726511E+04  d E =-.405666E-25  mag=     1.0000
   1 F= -.13726607E+04 E0= -.13726607E+04  d E =-.991295E-14  mag=     1.0000

       N       E                     dE             d eps       ncg     rms          rms(c)
...
DAV:   7    -0.137266415516E+04    0.13154E-01   -0.28927E-02  2325   0.730E-01    0.418E-01
DAV:   8    -0.137266215678E+04    0.19984E-02   -0.14778E-02  1965   0.302E-01    0.357E-01
DAV:   9    -0.137266215295E+04    0.38314E-05   -0.10101E-02  1710   0.177E-01    0.218E-01
DAV:  10    -0.137266141340E+04    0.73954E-03   -0.80096E-04  1365   0.226E-01    0.129E-01
DAV:  11    -0.137266076154E+04    0.65186E-03   -0.19306E-03  1830   0.198E-01    0.668E-02
DAV:  12    -0.137266067821E+04    0.83329E-04   -0.13884E-03  1560   0.936E-02
   1 F= -.13726607E+04 E0= -.13726607E+04  d E =-.991295E-14  mag=     1.0000

  free  energy   TOTEN  =     -1372.66067821 eV
  energy  without entropy=    -1372.66067821  energy(sigma->0) =    -1372.66067821
```

It has 1 electron more than the nominal charges would give. It started from PET-MAD's structure, with the bonds round one or two ions bent to hold the extra charge, slightly shaken. In 29 steps F fell by 1.21 eV, E0 ended at −1372.6607 eV, and the largest force ended at 0.052 eV/Å. The cell's moment is 1.00 μB. The relaxation and the second sampling of k took 26 min of wall time on 60 CPU cores.

Its atoms are Cl 1 to 48, K 49 to 50, Zn 51 to 62, Cs 63 to 74, Au 75 to 82 and Tl 83 to 85. These are the relaxed atoms nearest to the defect, and any others that moved far or hold much spin, with the moments that VASP found in their spheres.

| Atom | From the defect (Å) | Offset x, y, z (Å) | Moved (Å) | Moment (μB) |
|---|---|---|---|---|
| Tl85 (the defect's) | 0.00 | 0.00 0.00 0.00 |  | 0.00 |
| Au75 | 2.99 | −1.78 1.95 1.40 | 0.44 | 0.00 |
| Cl4 | 3.04 | 0.05 −3.00 0.49 | 0.49 | 0.00 |
| Cl48 | 3.09 | 2.09 −1.08 −1.99 | 0.36 | 0.00 |
| Cl27 | 3.09 | 1.56 2.65 −0.31 | 0.38 | 0.00 |
| Cl33 | 3.11 | 2.39 −0.64 1.88 | 0.26 | 0.00 |
| Cl1 | 3.37 | −2.58 2.03 −0.77 | 0.54 | 0.00 |
| Zn59 | 3.67 | 1.65 −3.09 −1.10 | 0.13 | 0.00 |
| Cl10 | 3.97 | −3.62 −1.33 0.91 | 0.16 | 0.00 |
| Cl5 | 4.04 | −0.87 1.84 3.48 | 0.44 | 0.01 |
| Cs67 | 4.18 | −1.36 0.70 −3.89 | 1.86 | 0.00 |
| Cs64 | 4.19 | −1.55 −1.50 3.59 | 0.41 | 0.00 |
| K50 | 4.27 | 4.15 0.85 −0.48 | 0.40 | 0.00 |
| Zn62 | 4.68 | 2.13 3.46 −2.33 | 0.31 | 0.00 |
| Cl26 | 4.85 | 1.73 2.08 −4.03 | 0.41 | 0.00 |
| Tl84 | 5.49 | 1.91 0.57 5.11 | 0.39 | 0.01 |
| Cl37 | 5.98 | −0.52 −2.27 −5.51 | 0.33 | 0.00 |
| Cl20 | 6.79 | −4.38 1.53 −4.96 | 0.41 | 0.02 |
| Au78 | 7.06 | 1.21 3.45 6.04 | 1.15 | 0.17 |
| Cl40 | 7.17 | 0.37 0.94 −7.09 | 1.18 | 0.08 |
| Au76 | 7.54 | −0.96 4.83 5.71 | 0.36 | 0.26 |
| Cl42 | 8.53 | 0.72 6.60 5.36 | 0.24 | 0.12 |

These pairs are much closer than any of their kind in the perfect crystal: K–Tl at 4.27 Å.

VASP's levels round the last filled one were these, in eV.

```
 spin component 1
 k-point     1 :       0.2300   -0.2300    0.2500
  band No.  band energies     occupation
    360      -0.2164      1.00000
    361      -0.1601      1.00000
    362      -0.1238      1.00000
    363      -0.0925      1.00000
    364       0.0817      1.00000
    365       1.6750      1.00000
    366       3.7191      0.00000
    367       3.8164      0.00000
    368       3.9507      0.00000
    369       4.1092      0.00000
    370       4.2685      0.00000
    371       4.3817      0.00000
 spin component 2
 k-point     1 :       0.2300   -0.2300    0.2500
  band No.  band energies     occupation
    359      -0.2370      1.00000
    360      -0.2159      1.00000
    361      -0.1352      1.00000
    362      -0.0639      1.00000
    363      -0.0331      1.00000
    364       0.0901      1.00000
    365       2.2705      0.00000
    366       3.7714      0.00000
    367       3.8294      0.00000
    368       4.0193      0.00000
    369       4.1452      0.00000
    370       4.2792      0.00000
```

The mean potential at the atoms differs from the perfect cell's so that −0.148 eV is added to each, and the perfect cell's highest filled level, −0.091 eV, is taken away. The shares are from VASP's projections on the atoms.

| Spin | Band | Level (eV) | Filling | Atoms spanned | Largest shares |
|---|---|---|---|---|---|
| up | 365 | 1.62 | 1.00 | 4.5 | Au76 36%, Au78 24%, Cl42 15% |
| up | 366 | 3.66 | 0.00 | 18 | Au76 12%, Tl84 9%, Au82 8% |
| down | 364 | 0.03 | 1.00 | 4.7 | Au80 33%, Au82 30%, Au78 5% |
| down | 365 | 2.21 | 0.00 | 4.4 | Au76 36%, Au78 25%, Cl42 13% |

The extra carrier sits on Au76, 7.5 Å away, so this state is a polaron at a distance from the defect, and a nearer ion might bind it more strongly.

E_defect − E_perfect = −1372.6607 − (−1320.6135) = −52.047 eV.

With the second sampling of k the same atoms gave this.

```
   1 F= -.13726622E+04 E0= -.13726622E+04  d E =-.145415E-24  mag=     1.0000
```

There the difference is −1372.6622 − (−1320.6149) = −52.047 eV. The error bar is √(0.000² + 0.002²), which is rounded to 0.01 eV.

Against the pure elements, with E_F = 0, E_f = −52.047 − (−52.817) = 0.77 ± 0.01 eV. It becomes 0.77 − (−1.78) = 2.55 eV when fixed by the rival phases.

Another start, from the atoms of charge +1, ended at nearly the same energy, in 44 min of wall time on 60 CPU cores.

```
1 F= -.13726586E+04 E0= -.13726586E+04  d E =-.148380E-14  mag=     1.0000
```

##### Charge −1

VASP printed this energy after each step of the relaxation, in eV, and then these last iterations.

```
   1 F= -.13677643E+04 E0= -.13677643E+04  d E =-.134213E-05  mag=    -0.0004
   1 F= -.13685125E+04 E0= -.13685125E+04  d E =-.136851E+04  mag=    -0.0000
   2 F= -.13690793E+04 E0= -.13690793E+04  d E =-.136908E+04  mag=    -0.0000
   3 F= -.13694484E+04 E0= -.13694484E+04  d E =-.136945E+04  mag=    -0.0000
   4 F= -.13696054E+04 E0= -.13696054E+04  d E =-.136961E+04  mag=    -0.0000
   5 F= -.13698807E+04 E0= -.13698807E+04  d E =-.136988E+04  mag=    -0.0000
   6 F= -.13701465E+04 E0= -.13701465E+04  d E =-.137015E+04  mag=    -0.0000
   7 F= -.13703514E+04 E0= -.13703514E+04  d E =-.137035E+04  mag=    -0.0000
   8 F= -.13704707E+04 E0= -.13704707E+04  d E =-.137047E+04  mag=    -0.0000
   9 F= -.13706066E+04 E0= -.13706066E+04  d E =-.137061E+04  mag=     0.0000
  10 F= -.13707255E+04 E0= -.13707255E+04  d E =-.137073E+04  mag=    -0.0000
  11 F= -.13708340E+04 E0= -.13708340E+04  d E =-.137083E+04  mag=     0.0000
  12 F= -.13709230E+04 E0= -.13709230E+04  d E =-.137092E+04  mag=    -0.0000
  13 F= -.13710124E+04 E0= -.13710124E+04  d E =-.137101E+04  mag=     0.0000
  14 F= -.13710600E+04 E0= -.13710600E+04  d E =-.137106E+04  mag=     0.0000
  15 F= -.13711036E+04 E0= -.13711036E+04  d E =-.137110E+04  mag=     0.0000
  16 F= -.13710915E+04 E0= -.13710915E+04  d E =-.137109E+04  mag=    -0.0000
  17 F= -.13711577E+04 E0= -.13711577E+04  d E =-.137116E+04  mag=     0.0000
  18 F= -.13711766E+04 E0= -.13711766E+04  d E =-.137118E+04  mag=    -0.0000
  19 F= -.13711936E+04 E0= -.13711936E+04  d E =-.137119E+04  mag=    -0.0000
  20 F= -.13712021E+04 E0= -.13712021E+04  d E =-.137120E+04  mag=    -0.0000
  21 F= -.13712128E+04 E0= -.13712128E+04  d E =-.137121E+04  mag=     0.0000
  22 F= -.13712274E+04 E0= -.13712274E+04  d E =-.137123E+04  mag=    -0.0000
  23 F= -.13712501E+04 E0= -.13712501E+04  d E =-.137125E+04  mag=    -0.0000
  24 F= -.13712792E+04 E0= -.13712792E+04  d E =-.137128E+04  mag=    -0.0000
  25 F= -.13713503E+04 E0= -.13713503E+04  d E =-.137135E+04  mag=    -0.0000
  26 F= -.13714753E+04 E0= -.13714753E+04  d E =-.137148E+04  mag=     0.0000
  27 F= -.13714441E+04 E0= -.13714441E+04  d E =-.137144E+04  mag=    -0.0000
  28 F= -.13715582E+04 E0= -.13715582E+04  d E =-.137156E+04  mag=     0.0000
  29 F= -.13715985E+04 E0= -.13715985E+04  d E =-.137160E+04  mag=     0.0000
  30 F= -.13716688E+04 E0= -.13716688E+04  d E =-.137167E+04  mag=    -0.0000
  31 F= -.13716876E+04 E0= -.13716876E+04  d E =-.137169E+04  mag=    -0.0000
  32 F= -.13717266E+04 E0= -.13717266E+04  d E =-.137173E+04  mag=     0.0000
  33 F= -.13717486E+04 E0= -.13717486E+04  d E =-.137175E+04  mag=     0.0000
  34 F= -.13717765E+04 E0= -.13717765E+04  d E =-.137178E+04  mag=     0.0000
  35 F= -.13717964E+04 E0= -.13717964E+04  d E =-.137180E+04  mag=     0.0000
  36 F= -.13718174E+04 E0= -.13718174E+04  d E =-.137182E+04  mag=    -0.0000
  37 F= -.13718315E+04 E0= -.13718315E+04  d E =-.137183E+04  mag=    -0.0000
  38 F= -.13718423E+04 E0= -.13718423E+04  d E =-.137184E+04  mag=     0.0000
  39 F= -.13718474E+04 E0= -.13718474E+04  d E =-.137185E+04  mag=     0.0000
  40 F= -.13718493E+04 E0= -.13718493E+04  d E =-.137185E+04  mag=     0.0000
  41 F= -.13718532E+04 E0= -.13718532E+04  d E =-.137185E+04  mag=     0.0000
  42 F= -.13718545E+04 E0= -.13718545E+04  d E =-.137185E+04  mag=    -0.0000
  43 F= -.13718583E+04 E0= -.13718583E+04  d E =-.137186E+04  mag=     0.0000
  44 F= -.13718606E+04 E0= -.13718606E+04  d E =-.137186E+04  mag=     0.0000
   1 F= -.13718614E+04 E0= -.13718614E+04  d E =-.681650E-26  mag=    -0.0000

       N       E                     dE             d eps       ncg     rms          rms(c)
...
DAV:   3    -0.137186444700E+04    0.63654E-01   -0.28579E-01  1710   0.879E-01    0.723E-01
DAV:   4    -0.137186411748E+04    0.32952E-03   -0.87512E-02  1830   0.607E-01    0.617E-01
DAV:   5    -0.137186344444E+04    0.67305E-03   -0.90608E-03  1770   0.203E-01    0.362E-01
DAV:   6    -0.137186236049E+04    0.10839E-02   -0.97537E-04  1620   0.169E-01    0.159E-01
DAV:   7    -0.137186159043E+04    0.77005E-03   -0.16259E-03  2010   0.185E-01    0.988E-02
DAV:   8    -0.137186144487E+04    0.14557E-03   -0.12389E-03  1740   0.852E-02
   1 F= -.13718614E+04 E0= -.13718614E+04  d E =-.681650E-26  mag=    -0.0000

  free  energy   TOTEN  =     -1371.86144487 eV
  energy  without entropy=    -1371.86144487  energy(sigma->0) =    -1371.86144487
```

It has 2 electrons more than the nominal charges would give. It started from PET-MAD's structure, with the bonds round one or two ions bent to hold the extra charge, slightly shaken. In 46 steps F fell by 4.10 eV, E0 ended at −1371.8614 eV, and the largest force ended at 0.039 eV/Å. The cell's moment is 0.00 μB. The relaxation and the second sampling of k took 60 min of wall time on 60 CPU cores.

Its atoms are Cl 1 to 48, K 49 to 50, Zn 51 to 62, Cs 63 to 74, Au 75 to 82 and Tl 83 to 85. These are the relaxed atoms nearest to the defect, and any others that moved far or hold much spin, with the moments that VASP found in their spheres.

| Atom | From the defect (Å) | Offset x, y, z (Å) | Moved (Å) | Moment (μB) |
|---|---|---|---|---|
| Tl85 (the defect's) | 0.00 | 0.00 0.00 0.00 |  | 0.00 |
| Cl5 | 2.89 | 0.31 0.98 2.70 | 1.02 | 0.00 |
| Au75 | 3.03 | −2.63 1.23 0.86 | 1.14 | 0.00 |
| Cl27 | 3.03 | 1.57 2.30 −1.20 | 0.32 | 0.00 |
| Cl33 | 3.05 | 2.64 −1.08 1.05 | 0.39 | 0.00 |
| Cl4 | 3.18 | −0.03 −3.15 −0.41 | 0.13 | 0.00 |
| Cl1 | 3.28 | −2.40 1.65 −1.50 | 0.57 | 0.00 |
| Cl48 | 3.74 | 2.18 −1.31 −2.74 | 0.48 | 0.00 |
| Cs64 | 3.88 | −1.32 −2.15 2.95 | 0.49 | 0.00 |
| Cs67 | 3.96 | −0.93 −0.15 −3.85 | 0.97 | 0.00 |
| Cl10 | 4.03 | −3.54 −1.92 0.13 | 0.11 | 0.00 |
| Zn59 | 4.12 | 1.74 −3.28 −1.79 | 0.16 | 0.00 |
| K50 | 4.40 | 4.23 0.42 −1.15 | 0.34 | 0.00 |
| Cs71 | 4.59 | 1.15 4.03 1.85 | 0.18 | 0.00 |
| Au77 | 4.66 | −3.46 0.34 3.10 | 0.95 | 0.00 |
| Tl84 | 4.84 | 2.33 −0.40 4.23 | 0.31 | 0.00 |
| Zn51 | 5.20 | −3.47 2.85 2.62 | 1.20 | 0.00 |
| K49 | 5.57 | −5.50 0.68 −0.60 | 0.35 | 0.00 |
| Cl18 | 6.31 | 0.69 −4.06 4.78 | 0.32 | 0.00 |
| Cl11 | 6.51 | −4.30 −1.15 4.75 | 0.43 | 0.00 |
| Cl7 | 6.52 | −5.68 2.47 2.04 | 0.74 | 0.00 |
| Tl83 | 8.29 | −7.14 0.07 4.21 | 0.40 | 0.00 |
| Cl16 | 9.00 | −6.62 2.68 5.48 | 0.51 | 0.00 |
| Au82 | 9.68 | 0.89 −6.97 6.65 | 0.32 | 0.00 |

These pairs are much closer than any of their kind in the perfect crystal: Zn–Au at 2.53 Å, Au–Au at 2.55 Å, Zn–Au at 2.56 Å and K–Au at 3.27 Å.

VASP's levels round the last filled one were these, in eV. The second spin's were the same.

```
 spin component 1
 k-point     1 :       0.2300   -0.2300    0.2500
  band No.  band energies     occupation
    360      -0.1618      1.00000
    361      -0.1408      1.00000
    362      -0.0657      1.00000
    363      -0.0102      1.00000
    364       0.0516      1.00000
    365       0.4455      1.00000
    366       3.6696      0.00000
    367       3.9499      0.00000
    368       4.0452      0.00000
    369       4.1379      0.00000
    370       4.3212      0.00000
    371       4.3909      0.00000
```

The mean potential at the atoms differs from the perfect cell's so that −0.159 eV is added to each, and the perfect cell's highest filled level, −0.091 eV, is taken away. The shares are from VASP's projections on the atoms.

| Band | Level (eV) | Filling | Atoms spanned | Largest shares |
|---|---|---|---|---|
| 365 | 0.38 | 1.00 | 7.5 | Au75 21%, Au77 20%, Cl7 18% |
| 366 | 3.60 | 0.00 | 16.5 | Au80 15%, Au78 11%, Au81 7% |

VASP's potentials at the atoms were these, in eV.

```
       1 -97.1835       2 -97.1195       3 -97.1298       4 -97.4185       5 -96.4092
       6 -97.9289       7 -96.6664       8 -96.8802       9 -97.2827      10 -97.3067
      11 -97.1917      12 -98.1878      13 -97.0463      14 -97.0513      15 -97.0360
      16 -97.4631      17 -97.1483      18 -97.4953      19 -97.9614      20 -98.5203
      21 -97.9688      22 -98.1084      23 -98.0189      24 -97.2271      25 -97.4685
      26 -97.4223      27 -97.5533      28 -97.2674      29 -97.3585      30 -98.5089
      31 -98.6793      32 -97.4472      33 -97.2342      34 -97.1776      35 -97.4970
      36 -96.7556      37 -97.1797      38 -97.1019      39 -96.8990      40 -97.5734
      41 -97.1442      42 -97.4415      43 -98.0127      44 -98.5137      45 -98.1039
      46 -97.8943      47 -97.9217      48 -97.4336      49 -15.1156      50 -15.3636
      51 -42.7414      52 -43.0857      53 -43.3437      54 -43.5015      55 -43.4088
      56 -43.1906      57 -43.7144      58 -43.0045      59 -43.3549      60 -43.5169
      61 -42.9968      62 -43.4634      63 -54.6014      64 -54.7149      65 -54.3003
      66 -54.4087      67 -54.8938      68 -54.5622      69 -54.4815      70 -54.4997
      71 -54.6564      72 -54.6793      73 -54.7743      74 -54.7190      75 -76.3550
      76 -76.5279      77 -76.1929      78 -76.7207      79 -76.4547      80 -76.6984
      81 -76.8810      82 -76.5935      83 -93.3058      84 -93.2806      85 -93.4646
```

The point-charge model gives +0.246 eV for the images. Beyond 6.78 Å the 39 far atoms' potentials differ from the model's by −0.170 V, with a scatter of 0.105 V. So E_corr = 0.246 − (−1)(−0.170) = +0.076 eV.

E_defect − E_perfect = −1371.8614 − (−1320.6135) = −51.248 eV.

With the second sampling of k the same atoms gave this.

```
   1 F= -.13718658E+04 E0= -.13718658E+04  d E =-.460463E-17  mag=     0.0000
```

There the difference is −1371.8658 − (−1320.6149) = −51.251 eV. The error bar is √(0.003² + 0.105² + 0.003²), which is rounded to 0.11 eV.

Against the pure elements, with E_F = 0, E_f = −51.248 + (0.076) − (−52.817) + (−1)(−0.590) = 2.24 ± 0.11 eV. It becomes 2.24 − (−1.78) = 4.02 eV when fixed by the rival phases.

##### Its transition levels

Its lowest states cross where E_F = (2.24 − (−2.25))/2 = 2.24 eV, from +1 to −1.

#### The Tl-on-Cs antisite, on site Cs2

##### Charge +2, started with one Tl oxidised by two

VASP printed this energy after each step of the relaxation, in eV, and then these last iterations.

```
   1 F= -.13442099E+04 E0= -.13441989E+04  d E =-.221425E-01
   1 F= -.13455526E+04 E0= -.13455422E+04  d E =-.134555E+04
   2 F= -.13459809E+04 E0= -.13459717E+04  d E =-.134598E+04
   3 F= -.13460236E+04 E0= -.13460168E+04  d E =-.134602E+04
   4 F= -.13461343E+04 E0= -.13461275E+04  d E =-.134613E+04
   5 F= -.13461696E+04 E0= -.13461636E+04  d E =-.134617E+04
   6 F= -.13461982E+04 E0= -.13461933E+04  d E =-.134620E+04
   7 F= -.13462161E+04 E0= -.13462126E+04  d E =-.134622E+04
   8 F= -.13462278E+04 E0= -.13462252E+04  d E =-.134623E+04
   9 F= -.13462371E+04 E0= -.13462349E+04  d E =-.134624E+04
  10 F= -.13462415E+04 E0= -.13462393E+04  d E =-.134624E+04
  11 F= -.13462458E+04 E0= -.13462434E+04  d E =-.134625E+04
  12 F= -.13462481E+04 E0= -.13462461E+04  d E =-.134625E+04
  13 F= -.13462500E+04 E0= -.13462479E+04  d E =-.134625E+04
  14 F= -.13462510E+04 E0= -.13462489E+04  d E =-.134625E+04
  15 F= -.13462524E+04 E0= -.13462503E+04  d E =-.134625E+04
   1 F= -.13462530E+04 E0= -.13462509E+04  d E =-.417613E-02

       N       E                     dE             d eps       ncg     rms          rms(c)
...
DAV:   7    -0.134627638729E+04   -0.10930E-01   -0.67879E-01   800   0.611E-01    0.381E+00
DAV:   8    -0.134624410627E+04    0.32281E-01   -0.21462E-01   776   0.396E-01    0.317E-01
DAV:   9    -0.134625327287E+04   -0.91666E-02   -0.78948E-03   736   0.169E-01    0.423E-01
DAV:  10    -0.134625307380E+04    0.19907E-03   -0.90622E-03   648   0.982E-02    0.417E-01
DAV:  11    -0.134625300909E+04    0.64707E-04   -0.52595E-03   552   0.723E-02    0.213E-01
DAV:  12    -0.134625301464E+04   -0.55430E-05   -0.12618E-03   416   0.555E-02
   1 F= -.13462530E+04 E0= -.13462509E+04  d E =-.417613E-02

  free  energy   TOTEN  =     -1346.25301464 eV
  energy  without entropy=    -1346.24883850  energy(sigma->0) =    -1346.25092657
```

It started from the atoms of charge 0, with that cation's neighbours drawn in. In 17 steps F fell by 2.04 eV, E0 ended at −1346.2509 eV, and the largest force ended at 0.027 eV/Å. Its electrons are even in number, and this run had no unpaired spins. The relaxation and the second sampling of k took 43 min of wall time on 16 CPU cores.

Its atoms are Cl 1 to 48, K 49 to 50, Zn 51 to 62, Cs 63 to 73, Au 74 to 81 and Tl 82 to 84. These are the relaxed atoms nearest to the defect, and any others that moved far.

| Atom | From the defect (Å) | Offset x, y, z (Å) | Moved (Å) |
|---|---|---|---|
| Tl82 (the defect's) | 0.00 | 0.00 0.00 0.00 | 0.32 |
| Cl10 | 3.18 | −2.50 −0.17 −1.96 | 0.17 |
| Cl11 | 3.19 | −2.50 0.46 1.92 | 0.44 |
| Cl5 | 3.23 | 0.53 3.04 0.96 | 0.15 |
| Au74 | 3.28 | −0.58 3.06 −1.03 | 0.23 |
| Cl32 | 3.30 | −1.06 −3.11 −0.30 | 0.53 |
| Cl4 | 3.33 | 1.08 −1.39 −2.82 | 0.06 |
| Cl18 | 3.36 | 1.59 −2.02 2.16 | 0.29 |
| Cl33 | 3.68 | 3.51 0.49 −0.99 | 0.04 |
| Au76 | 3.91 | −3.14 2.23 0.65 | 0.22 |
| Cl15 | 3.99 | 0.73 1.17 3.75 | 0.17 |
| Tl84 | 4.14 | 3.30 1.33 2.11 | 0.14 |
| Au79 | 4.24 | −0.19 −3.43 2.48 | 0.17 |
| Cs64 | 4.65 | 2.26 −4.00 −0.67 | 0.18 |
| Cl17 | 5.03 | −1.43 −1.71 4.51 | 0.45 |
| Au81 | 6.56 | 1.69 −5.01 3.88 | 0.33 |
| Cl16 | 6.71 | 3.53 −5.11 2.54 | 0.34 |
| Cl41 | 9.32 | −1.37 8.03 4.54 | 0.47 |

VASP's levels round the last filled one were these, in eV.

```
 k-point     1 :       0.2300   -0.2300    0.2500
  band No.  band energies     occupation
    354      -0.5003      2.00000
    355      -0.4755      2.00000
    356      -0.4456      2.00000
    357      -0.4019      2.00000
    358      -0.2940      2.00000
    359      -0.2144      1.93378
    360      -0.1624      0.06622
    361       3.2342      0.00000
    362       3.5266      0.00000
    363       3.8336      0.00000
    364       3.9125      0.00000
    365       4.0229      0.00000
```

The mean potential at the atoms differs from the perfect cell's so that +0.038 eV is added to each, and the perfect cell's highest filled level, −0.091 eV, is taken away. The shares are from VASP's projections on the atoms.

| Band | Level (eV) | Filling | Atoms spanned | Largest shares |
|---|---|---|---|---|
| 359 | −0.08 | 0.97 | 11.4 | Au75 19%, Au79 15%, Au77 12% |
| 360 | −0.03 | 0.03 | 11.3 | Au79 20%, Au75 15%, Au77 9% |
| 361 | 3.36 | 0.00 | 10.8 | Au79 20%, Au81 15%, Au75 8% |

The orbital that holds the hole, or part of it, spans 11.3 atoms and lies near the valence band's edge, so the hole has gone to the band. From this start the defect doesn't localise that carrier, so this isn't counted as a charge state of its own. The carrier is taken as free, which leaves out any weaker binding.

##### Charge 0

VASP printed this energy after each step of the relaxation, in eV, and then these last iterations.

```
   1 F= -.13464843E+04 E0= -.13464843E+04  d E =-.914500E-25
   1 F= -.13465066E+04 E0= -.13465066E+04  d E =-.134651E+04
   2 F= -.13465161E+04 E0= -.13465161E+04  d E =-.134652E+04
   3 F= -.13465193E+04 E0= -.13465193E+04  d E =-.134652E+04
   4 F= -.13465191E+04 E0= -.13465191E+04  d E =-.134652E+04
   5 F= -.13465236E+04 E0= -.13465236E+04  d E =-.134652E+04
   6 F= -.13465201E+04 E0= -.13465201E+04  d E =-.134652E+04
   7 F= -.13465247E+04 E0= -.13465247E+04  d E =-.134652E+04
   1 F= -.13465248E+04 E0= -.13465248E+04  d E =-.294125E-19

       N       E                     dE             d eps       ncg     rms          rms(c)
...
DAV:   5    -0.134652810075E+04   -0.11328E-02   -0.46611E-02   760   0.409E-01    0.600E-01
DAV:   6    -0.134652646317E+04    0.16376E-02   -0.39830E-03   792   0.180E-01    0.306E-01
DAV:   7    -0.134652508163E+04    0.13815E-02   -0.33338E-03   920   0.225E-01    0.100E-01
DAV:   8    -0.134652479307E+04    0.28857E-03   -0.13174E-03   720   0.114E-01    0.871E-02
DAV:   9    -0.134652478072E+04    0.12343E-04   -0.17038E-03   864   0.956E-02    0.682E-02
DAV:  10    -0.134652475032E+04    0.30406E-04   -0.15517E-04   408   0.783E-02
   1 F= -.13465248E+04 E0= -.13465248E+04  d E =-.294125E-19

  free  energy   TOTEN  =     -1346.52475032 eV
  energy  without entropy=    -1346.52475032  energy(sigma->0) =    -1346.52475032
```

At this charge every ion could keep its nominal one. It started from PET-MAD's structure, slightly shaken. In 9 steps F fell by 0.04 eV, E0 ended at −1346.5248 eV, and the largest force ended at 0.052 eV/Å. Its electrons are even in number, and this run had no unpaired spins. The relaxation and the second sampling of k took 16 min of wall time on 16 CPU cores.

Its atoms are Cl 1 to 48, K 49 to 50, Zn 51 to 62, Cs 63 to 73, Au 74 to 81 and Tl 82 to 84. These are the relaxed atoms nearest to the defect, and any others that moved far.

| Atom | From the defect (Å) | Offset x, y, z (Å) | Moved (Å) |
|---|---|---|---|
| Tl82 (the defect's) | 0.00 | 0.00 0.00 0.00 | 0.14 |
| Cl5 | 3.19 | 0.70 3.04 0.68 | 0.22 |
| Cl11 | 3.22 | −2.52 0.62 1.90 | 0.27 |
| Cl10 | 3.22 | −2.38 0.01 −2.18 | 0.08 |
| Cl18 | 3.28 | 1.93 −1.76 1.99 | 0.24 |
| Cl32 | 3.31 | −0.93 −3.06 −0.87 | 0.11 |
| Cl4 | 3.42 | 1.20 −1.21 −2.97 | 0.05 |
| Au74 | 3.44 | −0.36 3.15 −1.33 | 0.17 |
| Cl15 | 3.85 | 0.77 1.26 3.55 | 0.04 |
| Cl33 | 3.87 | 3.65 0.62 −1.13 | 0.02 |
| Au79 | 3.88 | 0.09 −3.07 2.38 | 0.16 |
| Au76 | 3.94 | −3.08 2.38 0.59 | 0.14 |
| Tl84 | 4.19 | 3.36 1.55 1.98 | 0.11 |
| Zn55 | 4.58 | −4.26 −0.89 −1.41 | 0.02 |

VASP's levels round the last filled one were these, in eV.

```
 k-point     1 :       0.2300   -0.2300    0.2500
  band No.  band energies     occupation
    355      -0.3717      2.00000
    356      -0.3623      2.00000
    357      -0.3135      2.00000
    358      -0.2769      2.00000
    359      -0.1075      2.00000
    360      -0.0786      2.00000
    361       3.5374      0.00000
    362       3.7896      0.00000
    363       3.9335      0.00000
    364       4.0102      0.00000
    365       4.1102      0.00000
    366       4.2140      0.00000
```

The mean potential at the atoms differs from the perfect cell's so that −0.012 eV is added to each, and the perfect cell's highest filled level, −0.091 eV, is taken away. The shares are from VASP's projections on the atoms.

| Band | Level (eV) | Filling | Atoms spanned | Largest shares |
|---|---|---|---|---|
| 360 | 0.00 | 1.00 | 7.2 | Au79 24%, Au81 17%, Au75 16% |
| 361 | 3.62 | 0.00 | 17.8 | Au79 13%, Au75 10%, Au81 9% |

E_defect − E_perfect = −1346.5248 − (−1320.6135) = −25.911 eV.

With the second sampling of k the same atoms gave this.

```
   1 F= -.13465250E+04 E0= -.13465250E+04  d E =-.300145E-33
```

There the difference is −1346.5249 − (−1320.6149) = −25.910 eV. The error bar is √(0.001² + 0.001²), which is rounded to 0.01 eV.

Against the pure elements, with E_F = 0, E_f = −25.911 + (−24.561) − (−52.817) = 2.35 ± 0.01 eV. It becomes 2.35 + (−4.21) − (−1.78) = −0.08 eV when fixed by the rival phases.

Another start, from the atoms of charge −1, ended at nearly the same energy, in 38 min of wall time on 16 CPU cores.

```
1 F= -.13465236E+04 E0= -.13465236E+04  d E =-.101788E-18
```

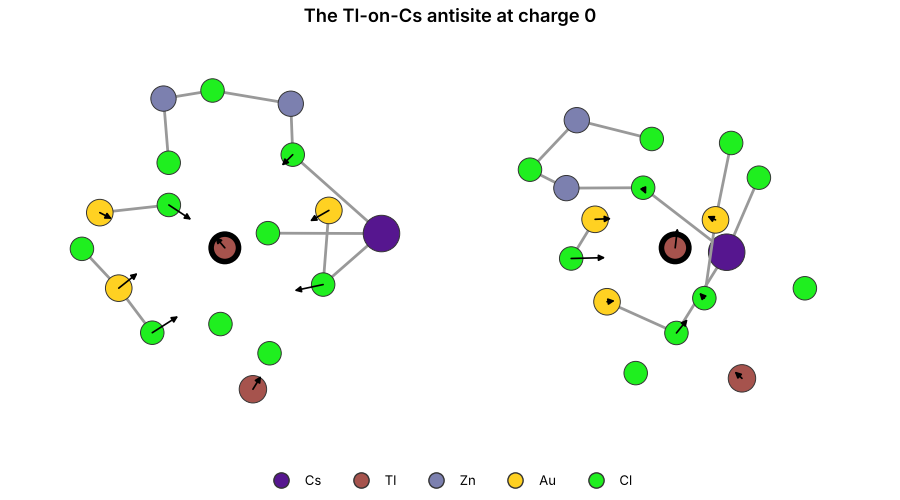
The relaxed atoms within 5.0 Å of the Tl-on-Cs antisite at charge 0, in two views. The defect's own atom has a thick black ring. An arrow starts at an atom's new place and shows the move that brought it there, 4 times enlarged, where that is over 0.1 Å.

##### Charge −1

VASP printed this energy after each step of the relaxation, in eV, and then these last iterations.

```
   1 F= -.13423665E+04 E0= -.13423665E+04  d E =-.136180E-04  mag=     1.0021
   1 F= -.13430286E+04 E0= -.13430286E+04  d E =-.134303E+04  mag=     1.0003
   2 F= -.13432191E+04 E0= -.13432191E+04  d E =-.134322E+04  mag=     0.9993
   3 F= -.13433755E+04 E0= -.13433755E+04  d E =-.134338E+04  mag=     1.0001
   4 F= -.13432624E+04 E0= -.13432624E+04  d E =-.134326E+04  mag=     0.9999
   5 F= -.13434984E+04 E0= -.13434984E+04  d E =-.134350E+04  mag=     0.9998
   6 F= -.13435867E+04 E0= -.13435867E+04  d E =-.134359E+04  mag=     1.0000
   7 F= -.13436369E+04 E0= -.13436369E+04  d E =-.134364E+04  mag=     1.0000
   8 F= -.13435309E+04 E0= -.13435309E+04  d E =-.134353E+04  mag=     1.0001
   9 F= -.13436795E+04 E0= -.13436795E+04  d E =-.134368E+04  mag=     1.0001
  10 F= -.13437138E+04 E0= -.13437138E+04  d E =-.134371E+04  mag=     1.0000
  11 F= -.13436117E+04 E0= -.13436117E+04  d E =-.134361E+04  mag=     1.0000
  12 F= -.13437624E+04 E0= -.13437624E+04  d E =-.134376E+04  mag=     1.0000
  13 F= -.13437983E+04 E0= -.13437983E+04  d E =-.134380E+04  mag=     1.0000
  14 F= -.13438195E+04 E0= -.13438195E+04  d E =-.134382E+04  mag=     1.0000
  15 F= -.13438343E+04 E0= -.13438343E+04  d E =-.134383E+04  mag=     1.0000
  16 F= -.13438412E+04 E0= -.13438412E+04  d E =-.134384E+04  mag=     1.0000
  17 F= -.13438495E+04 E0= -.13438495E+04  d E =-.134385E+04  mag=     1.0000
  18 F= -.13438534E+04 E0= -.13438534E+04  d E =-.134385E+04  mag=     1.0000
  19 F= -.13438575E+04 E0= -.13438575E+04  d E =-.134386E+04  mag=     1.0000
  20 F= -.13438633E+04 E0= -.13438633E+04  d E =-.134386E+04  mag=     0.9999
  21 F= -.13438668E+04 E0= -.13438668E+04  d E =-.134387E+04  mag=     1.0000
  22 F= -.13438714E+04 E0= -.13438714E+04  d E =-.134387E+04  mag=     1.0000
  23 F= -.13438779E+04 E0= -.13438779E+04  d E =-.134388E+04  mag=     1.0000
  24 F= -.13438828E+04 E0= -.13438828E+04  d E =-.134388E+04  mag=     1.0000
  25 F= -.13438840E+04 E0= -.13438840E+04  d E =-.134388E+04  mag=     1.0000
  26 F= -.13438913E+04 E0= -.13438913E+04  d E =-.134389E+04  mag=     1.0000
  27 F= -.13438955E+04 E0= -.13438955E+04  d E =-.134390E+04  mag=     1.0000
  28 F= -.13439012E+04 E0= -.13439012E+04  d E =-.134390E+04  mag=     1.0000
  29 F= -.13439082E+04 E0= -.13439082E+04  d E =-.134391E+04  mag=     1.0000
  30 F= -.13439195E+04 E0= -.13439195E+04  d E =-.134392E+04  mag=     1.0000
  31 F= -.13439244E+04 E0= -.13439244E+04  d E =-.134392E+04  mag=     1.0000
  32 F= -.13439358E+04 E0= -.13439358E+04  d E =-.134394E+04  mag=     1.0000
  33 F= -.13439356E+04 E0= -.13439356E+04  d E =-.134394E+04  mag=     1.0000
  34 F= -.13439438E+04 E0= -.13439438E+04  d E =-.134394E+04  mag=     1.0000
  35 F= -.13439463E+04 E0= -.13439463E+04  d E =-.134395E+04  mag=     1.0000
  36 F= -.13439490E+04 E0= -.13439490E+04  d E =-.134395E+04  mag=     1.0000
  37 F= -.13439485E+04 E0= -.13439485E+04  d E =-.134395E+04  mag=     1.0000
   1 F= -.13439506E+04 E0= -.13439506E+04  d E =-.388112E-18  mag=     1.0000

       N       E                     dE             d eps       ncg     rms          rms(c)
...
DAV:   3    -0.134395183272E+04    0.50020E-01   -0.22009E-01  1620   0.783E-01    0.630E-01
DAV:   4    -0.134395245004E+04   -0.61732E-03   -0.65608E-02  1725   0.497E-01    0.639E-01
DAV:   5    -0.134395216247E+04    0.28757E-03   -0.66764E-03  1605   0.214E-01    0.326E-01
DAV:   6    -0.134395133212E+04    0.83035E-03   -0.11688E-03  1575   0.148E-01    0.193E-01
DAV:   7    -0.134395065064E+04    0.68147E-03   -0.13640E-03  1815   0.176E-01    0.828E-02
DAV:   8    -0.134395056973E+04    0.80910E-04   -0.11125E-03  1500   0.756E-02
   1 F= -.13439506E+04 E0= -.13439506E+04  d E =-.388112E-18  mag=     1.0000

  free  energy   TOTEN  =     -1343.95056973 eV
  energy  without entropy=    -1343.95056973  energy(sigma->0) =    -1343.95056973
```

It has 1 electron more than the nominal charges would give. It started from the perfect crystal's positions, with the bonds round one or two ions bent to hold the extra charge, slightly shaken. In 39 steps F fell by 1.58 eV, E0 ended at −1343.9506 eV, and the largest force ended at 0.031 eV/Å. The cell's moment is 1.00 μB. The relaxation and the second sampling of k took 25 min of wall time on 60 CPU cores.

Its atoms are Cl 1 to 48, K 49 to 50, Zn 51 to 62, Cs 63 to 73, Au 74 to 81 and Tl 82 to 84. These are the relaxed atoms nearest to the defect, and any others that moved far or hold much spin, with the moments that VASP found in their spheres.

| Atom | From the defect (Å) | Offset x, y, z (Å) | Moved (Å) | Moment (μB) |
|---|---|---|---|---|
| Tl82 (the defect's) | 0.00 | 0.00 0.00 0.00 | 0.45 | 0.00 |
| Cl18 | 3.05 | 2.29 −1.34 1.52 | 1.17 | 0.09 |
| Cl32 | 3.18 | −0.85 −3.05 −0.36 | 0.30 | 0.00 |
| Cl10 | 3.19 | −2.50 −0.09 −1.97 | 0.11 | 0.00 |
| Au74 | 3.22 | −0.42 3.07 −0.85 | 0.27 | 0.00 |
| Cl11 | 3.27 | −2.39 0.50 2.17 | 0.41 | 0.00 |
| Cl5 | 3.30 | 0.64 3.01 1.18 | 0.26 | 0.00 |
| Cl4 | 3.32 | 1.21 −1.39 −2.76 | 0.11 | 0.00 |
| Cl33 | 3.88 | 3.72 0.63 −0.90 | 0.14 | 0.00 |
| Au76 | 3.88 | −3.01 2.28 0.90 | 0.20 | 0.00 |
| Cl15 | 4.15 | 0.88 0.91 3.96 | 0.34 | 0.00 |
| Au79 | 4.34 | 1.21 −2.77 3.11 | 1.28 | 0.23 |
| Tl84 | 4.35 | 3.37 1.56 2.28 | 0.06 | 0.00 |
| Zn55 | 4.60 | −4.37 −0.93 −1.11 | 0.12 | 0.00 |
| Cl17 | 5.95 | −1.49 −1.33 5.61 | 0.55 | 0.03 |
| Zn60 | 6.02 | 0.26 −2.64 5.41 | 0.78 | 0.08 |
| Au81 | 6.98 | 2.05 −5.05 4.35 | 0.15 | 0.15 |
| Cl44 | 7.84 | 0.51 −4.92 6.08 | 0.32 | 0.07 |
| Cl23 | 8.84 | 2.22 6.61 −5.43 | 0.32 | 0.00 |
| Cl28 | 8.94 | −8.43 −1.02 −2.79 | 0.34 | 0.00 |

These pairs are much closer than any of their kind in the perfect crystal: Zn–Au at 2.49 Å.

VASP's levels round the last filled one were these, in eV.

```
 spin component 1
 k-point     1 :       0.2300   -0.2300    0.2500
  band No.  band energies     occupation
    356      -0.3917      1.00000
    357      -0.3430      1.00000
    358      -0.3189      1.00000
    359      -0.2278      1.00000
    360      -0.1619      1.00000
    361       1.1934      1.00000
    362       3.5437      0.00000
    363       3.7486      0.00000
    364       3.8687      0.00000
    365       3.9824      0.00000
    366       4.1052      0.00000
    367       4.2398      0.00000
 spin component 2
 k-point     1 :       0.2300   -0.2300    0.2500
  band No.  band energies     occupation
    355      -0.4100      1.00000
    356      -0.3877      1.00000
    357      -0.3288      1.00000
    358      -0.2928      1.00000
    359      -0.1801      1.00000
    360      -0.1499      1.00000
    361       1.8432      0.00000
    362       3.5552      0.00000
    363       3.7676      0.00000
    364       3.8771      0.00000
    365       4.0180      0.00000
    366       4.1528      0.00000
```

The mean potential at the atoms differs from the perfect cell's so that −0.029 eV is added to each, and the perfect cell's highest filled level, −0.091 eV, is taken away. The shares are from VASP's projections on the atoms.

| Spin | Band | Level (eV) | Filling | Atoms spanned | Largest shares |
|---|---|---|---|---|---|
| up | 361 | 1.26 | 1.00 | 5.1 | Au79 33%, Au81 24%, Cl18 10% |
| up | 362 | 3.61 | 0.00 | 13.4 | Au75 19%, Au76 11%, Au77 8% |
| down | 360 | −0.09 | 1.00 | 9.9 | Au77 19%, Au75 17%, Au79 12% |
| down | 361 | 1.91 | 0.00 | 4.9 | Au79 34%, Au81 23%, Cl18 11% |

VASP's potentials at the atoms were these, in eV.

```
       1 -97.6229       2 -97.3287       3 -97.3646       4 -97.3651       5 -97.6569
       6 -98.5977       7 -98.8765       8 -97.6294       9 -97.4670      10 -97.5036
      11 -97.7705      12 -98.1308      13 -97.3924      14 -97.0521      15 -97.0191
      16 -97.9137      17 -96.9391      18 -97.4620      19 -98.1243      20 -98.5670
      21 -98.1404      22 -98.1748      23 -97.8392      24 -97.2912      25 -97.4634
      26 -96.9904      27 -96.9956      28 -97.1630      29 -97.4818      30 -97.1124
      31 -98.5494      32 -97.4125      33 -97.3101      34 -97.2834      35 -97.7009
      36 -98.2510      37 -97.1684      38 -97.0918      39 -97.2066      40 -97.6734
      41 -97.2512      42 -97.6195      43 -97.8294      44 -98.3250      45 -96.9066
      46 -98.1864      47 -97.9787      48 -97.2289      49 -15.4657      50 -15.0612
      51 -43.8456      52 -42.9989      53 -43.3020      54 -43.6239      55 -43.5228
      56 -43.3804      57 -43.3958      58 -43.1728      59 -43.3817      60 -43.1347
      61 -43.4571      62 -42.9189      63 -54.5822      64 -54.7714      65 -54.8794
      66 -54.6686      67 -54.7697      68 -54.7266      69 -54.6623      70 -54.8116
      71 -54.6119      72 -54.7980      73 -54.6339      74 -76.8561      75 -76.8301
      76 -77.1123      77 -76.7896      78 -76.5776      79 -76.3971      80 -76.8544
      81 -77.1589      82 -93.4980      83 -93.8184      84 -93.4965
```

The point-charge model gives +0.246 eV for the images. Beyond 6.78 Å the 35 far atoms' potentials differ from the model's by −0.111 V, with a scatter of 0.236 V. So E_corr = 0.246 − (−1)(−0.111) = +0.135 eV.

E_defect − E_perfect = −1343.9506 − (−1320.6135) = −23.337 eV.

With the second sampling of k the same atoms gave this.

```
   1 F= -.13439510E+04 E0= -.13439510E+04  d E =-.101505E-15  mag=     1.0000
```

There the difference is −1343.9510 − (−1320.6149) = −23.336 eV. The error bar is √(0.001² + 0.236² + 0.003²), which is rounded to 0.24 eV.

Against the pure elements, with E_F = 0, E_f = −23.337 + (0.135) + (−24.561) − (−52.817) + (−1)(−0.590) = 5.64 ± 0.24 eV. It becomes 5.64 + (−4.21) − (−1.78) = 3.22 eV when fixed by the rival phases.

Another start, from the atoms of charge 0, ended at nearly the same energy, in 45 min of wall time on 60 CPU cores.

```
1 F= -.13439488E+04 E0= -.13439488E+04  d E =-.253802E-21  mag=     1.0000
```

##### Charge −2

VASP printed this energy after each step of the relaxation, in eV, and then these last iterations.

```
   1 F= -.13386558E+04 E0= -.13386558E+04  d E =-.109554E-09  mag=     0.0003
   1 F= -.13395241E+04 E0= -.13395241E+04  d E =-.133952E+04  mag=    -0.0000
   2 F= -.13399302E+04 E0= -.13399302E+04  d E =-.133993E+04  mag=     0.0000
   3 F= -.13400528E+04 E0= -.13400528E+04  d E =-.134005E+04  mag=     0.0000
   4 F= -.13402165E+04 E0= -.13402165E+04  d E =-.134022E+04  mag=    -0.0000
   5 F= -.13404568E+04 E0= -.13404568E+04  d E =-.134046E+04  mag=     0.0000
   6 F= -.13407065E+04 E0= -.13407065E+04  d E =-.134071E+04  mag=    -0.0000
   7 F= -.13409082E+04 E0= -.13409082E+04  d E =-.134091E+04  mag=     0.0000
   8 F= -.13415011E+04 E0= -.13415011E+04  d E =-.134150E+04  mag=     0.0000
   9 F= -.13417677E+04 E0= -.13417677E+04  d E =-.134177E+04  mag=    -0.0000
  10 F= -.13418650E+04 E0= -.13418650E+04  d E =-.134186E+04  mag=     0.0000
  11 F= -.13419471E+04 E0= -.13419471E+04  d E =-.134195E+04  mag=    -0.0000
  12 F= -.13421938E+04 E0= -.13421938E+04  d E =-.134219E+04  mag=    -0.0000
  13 F= -.13422686E+04 E0= -.13422686E+04  d E =-.134227E+04  mag=     0.0000
  14 F= -.13423340E+04 E0= -.13423340E+04  d E =-.134233E+04  mag=     0.0000
  15 F= -.13423684E+04 E0= -.13423684E+04  d E =-.134237E+04  mag=     0.0000
  16 F= -.13423985E+04 E0= -.13423985E+04  d E =-.134240E+04  mag=    -0.0000
  17 F= -.13424190E+04 E0= -.13424190E+04  d E =-.134242E+04  mag=    -0.0000
  18 F= -.13424331E+04 E0= -.13424331E+04  d E =-.134243E+04  mag=     0.0000
  19 F= -.13424544E+04 E0= -.13424544E+04  d E =-.134245E+04  mag=     0.0000
  20 F= -.13424743E+04 E0= -.13424743E+04  d E =-.134247E+04  mag=    -0.0000
  21 F= -.13424980E+04 E0= -.13424980E+04  d E =-.134250E+04  mag=     0.0000
  22 F= -.13425180E+04 E0= -.13425180E+04  d E =-.134252E+04  mag=     0.0000
  23 F= -.13425379E+04 E0= -.13425379E+04  d E =-.134254E+04  mag=    -0.0000
  24 F= -.13425513E+04 E0= -.13425513E+04  d E =-.134255E+04  mag=     0.0000
  25 F= -.13425610E+04 E0= -.13425610E+04  d E =-.134256E+04  mag=    -0.0000
  26 F= -.13425683E+04 E0= -.13425683E+04  d E =-.134257E+04  mag=     0.0000
  27 F= -.13425751E+04 E0= -.13425751E+04  d E =-.134258E+04  mag=    -0.0000
  28 F= -.13425766E+04 E0= -.13425766E+04  d E =-.134258E+04  mag=     0.0000
  29 F= -.13425795E+04 E0= -.13425795E+04  d E =-.134258E+04  mag=    -0.0000
  30 F= -.13425824E+04 E0= -.13425824E+04  d E =-.134258E+04  mag=    -0.0000
  31 F= -.13425851E+04 E0= -.13425851E+04  d E =-.134259E+04  mag=    -0.0000
   1 F= -.13425870E+04 E0= -.13425870E+04  d E =-.192349E-23  mag=     0.0000

       N       E                     dE             d eps       ncg     rms          rms(c)
...
DAV:   7    -0.134258796985E+04    0.27456E-02   -0.56612E-03  2040   0.278E-01    0.175E-01
DAV:   8    -0.134258755921E+04    0.41064E-03   -0.41251E-03  1800   0.142E-01    0.179E-01
DAV:   9    -0.134258744809E+04    0.11112E-03   -0.17667E-03  1770   0.104E-01    0.104E-01
DAV:  10    -0.134258711245E+04    0.33564E-03   -0.20196E-04   870   0.119E-01    0.633E-02
DAV:  11    -0.134258690259E+04    0.20986E-03   -0.11621E-03  1500   0.141E-01    0.357E-02
DAV:  12    -0.134258695526E+04   -0.52670E-04   -0.73271E-04  1320   0.518E-02
   1 F= -.13425870E+04 E0= -.13425870E+04  d E =-.192349E-23  mag=     0.0000

  free  energy   TOTEN  =     -1342.58695526 eV
  energy  without entropy=    -1342.58695526  energy(sigma->0) =    -1342.58695526
```

It has 2 electrons more than the nominal charges would give. It started from the perfect crystal's positions, with the bonds round one or two ions bent to hold the extra charge, slightly shaken. In 33 steps F fell by 3.93 eV, E0 ended at −1342.5870 eV, and the largest force ended at 0.047 eV/Å. The cell's moment is 0.00 μB. The relaxation and the second sampling of k took 50 min of wall time on 60 CPU cores.

Its atoms are Cl 1 to 48, K 49 to 50, Zn 51 to 62, Cs 63 to 73, Au 74 to 81 and Tl 82 to 84. These are the relaxed atoms nearest to the defect, and any others that moved far or hold much spin, with the moments that VASP found in their spheres.

| Atom | From the defect (Å) | Offset x, y, z (Å) | Moved (Å) | Moment (μB) |
|---|---|---|---|---|
| Tl82 (the defect's) | 0.00 | 0.00 0.00 0.00 | 0.24 | 0.00 |
| Cl18 | 2.94 | 2.43 −1.11 1.24 | 1.01 | 0.00 |
| Cl5 | 3.20 | 0.62 3.11 0.45 | 0.31 | 0.00 |
| Cl32 | 3.21 | −0.82 −2.96 −0.94 | 0.27 | 0.00 |
| Cl11 | 3.24 | −2.73 0.75 1.57 | 0.19 | 0.00 |
| Cl10 | 3.42 | −2.38 0.10 −2.45 | 0.11 | 0.00 |
| Cl4 | 3.52 | 1.25 −0.95 −3.15 | 0.23 | 0.00 |
| Au74 | 3.58 | −0.36 3.18 −1.60 | 0.28 | 0.00 |
| Cl15 | 3.70 | 0.78 1.33 3.36 | 0.16 | 0.00 |
| Au76 | 4.02 | −3.09 2.57 0.24 | 0.13 | 0.00 |
| Tl84 | 4.10 | 3.40 1.64 1.58 | 0.18 | 0.00 |
| Cl33 | 4.35 | 3.90 0.99 −1.64 | 0.40 | 0.00 |
| Cs64 | 4.58 | 2.50 −3.77 −0.73 | 0.25 | 0.00 |
| Cl17 | 4.59 | −1.20 −1.70 4.10 | 0.66 | 0.00 |
| Au79 | 4.62 | 0.41 −3.44 3.07 | 1.04 | 0.00 |
| Cl30 | 5.57 | −2.42 −4.52 2.18 | 0.59 | 0.00 |
| Cl36 | 6.00 | 5.68 −1.92 0.13 | 0.35 | 0.00 |
| Au81 | 6.03 | 2.56 −4.68 2.82 | 0.92 | 0.00 |
| Cs70 | 6.22 | 2.64 5.57 −0.80 | 0.38 | 0.00 |
| Zn60 | 6.27 | 0.17 −2.91 5.55 | 0.44 | 0.00 |
| Au77 | 6.41 | 1.91 4.83 3.76 | 0.30 | 0.00 |
| Cl40 | 6.51 | 3.75 4.73 2.44 | 0.30 | 0.00 |
| Cl31 | 6.64 | −3.68 −5.38 −1.29 | 0.31 | 0.00 |
| Tl83 | 6.78 | −6.23 2.07 1.68 | 0.34 | 0.00 |

These pairs are much closer than any of their kind in the perfect crystal: Au–Au at 2.50 Å and Zn–Au at 2.55 Å.

VASP's levels round the last filled one were these, in eV. The second spin's were the same.

```
 spin component 1
 k-point     1 :       0.2300   -0.2300    0.2500
  band No.  band energies     occupation
    356      -0.1787      1.00000
    357      -0.1135      1.00000
    358      -0.0300      1.00000
    359       0.0643      1.00000
    360       0.2164      1.00000
    361       0.6296      1.00000
    362       3.6518      0.00000
    363       3.8237      0.00000
    364       3.9687      0.00000
    365       4.0618      0.00000
    366       4.1497      0.00000
    367       4.3359      0.00000
```

The mean potential at the atoms differs from the perfect cell's so that −0.047 eV is added to each, and the perfect cell's highest filled level, −0.091 eV, is taken away. The shares are from VASP's projections on the atoms.

| Band | Level (eV) | Filling | Atoms spanned | Largest shares |
|---|---|---|---|---|
| 359 | 0.11 | 1.00 | 2.8 | Au81 43%, Au79 40%, Cl16 9% |
| 360 | 0.26 | 1.00 | 3.1 | Au79 46%, Au81 31%, Cl17 6% |
| 361 | 0.67 | 1.00 | 4.3 | Au79 43%, Au81 17%, Cl18 8% |
| 362 | 3.70 | 0.00 | 13.4 | Au75 20%, Au77 11%, Cl6 6% |

VASP's potentials at the atoms were these, in eV.

```
       1 -97.7164       2 -97.3307       3 -97.3093       4 -97.3142       5 -97.7050
       6 -98.5971       7 -98.8406       8 -97.6470       9 -97.4103      10 -97.4402
      11 -97.7661      12 -98.1567      13 -97.4283      14 -97.0547      15 -97.0051
      16 -97.2098      17 -97.3048      18 -96.2981      19 -98.1783      20 -98.5858
      21 -98.2209      22 -98.2112      23 -98.1394      24 -97.4190      25 -97.5572
      26 -97.3728      27 -97.3524      28 -97.2704      29 -97.4967      30 -97.1595
      31 -98.5677      32 -97.4907      33 -97.2439      34 -97.3446      35 -97.5941
      36 -98.2545      37 -97.1471      38 -97.1236      39 -97.1940      40 -97.5767
      41 -97.2278      42 -97.6328      43 -97.7973      44 -96.9787      45 -97.7309
      46 -98.2153      47 -98.0196      48 -97.3039      49 -15.5006      50 -15.3390
      51 -43.8626      52 -43.0398      53 -43.4644      54 -43.6522      55 -43.5106
      56 -43.4049      57 -43.4575      58 -43.2223      59 -43.4150      60 -43.1143
      61 -43.4774      62 -43.3794      63 -54.7249      64 -54.7597      65 -54.6426
      66 -54.8842      67 -54.8743      68 -54.8333      69 -54.6888      70 -54.9164
      71 -54.7071      72 -54.8233      73 -54.5910      74 -76.7309      75 -76.8954
      76 -76.8992      77 -76.7958      78 -76.5388      79 -75.7623      80 -76.7287
      81 -75.9012      82 -93.4000      83 -93.5916      84 -93.3104
```

Cl44, 8.1 Å away, lies 1.6 V from the far atoms' median. So the alignment leaves out Cl44.

The point-charge model gives +0.984 eV for the images. Beyond 6.78 Å the 33 remaining far atoms' potentials differ from the model's by −0.138 V, with a scatter of 0.138 V. So E_corr = 0.984 − (−2)(−0.138) = +0.708 eV.

E_defect − E_perfect = −1342.5870 − (−1320.6135) = −21.974 eV.

With the second sampling of k the same atoms gave this.

```
   1 F= -.13425850E+04 E0= -.13425850E+04  d E =-.519791E-16  mag=     0.0000
```

There the difference is −1342.5850 − (−1320.6149) = −21.970 eV. The error bar is √(0.003² + 0.275² + 0.001²), which is rounded to 0.28 eV.

Against the pure elements, with E_F = 0, E_f = −21.974 + (0.708) + (−24.561) − (−52.817) + (−2)(−0.590) = 8.17 ± 0.28 eV. It becomes 8.17 + (−4.21) − (−1.78) = 5.75 eV when fixed by the rival phases.

##### Its transition levels

Its lowest states cross where E_F = (8.17 − (2.35))/2 = 2.91 eV, from 0 to −2.

#### The Tl-on-K antisite, on site K1

##### Charge +2, started with one Tl oxidised by two

VASP printed this energy after each step of the relaxation, in eV, and then these last iterations.

```
   1 F= -.13622448E+04 E0= -.13622332E+04  d E =-.231205E-01
   1 F= -.13640262E+04 E0= -.13640151E+04  d E =-.136403E+04
   2 F= -.13646472E+04 E0= -.13646365E+04  d E =-.136465E+04
   3 F= -.13649525E+04 E0= -.13649428E+04  d E =-.136495E+04
   4 F= -.13651108E+04 E0= -.13651029E+04  d E =-.136511E+04
   5 F= -.13652256E+04 E0= -.13652151E+04  d E =-.136523E+04
   6 F= -.13652701E+04 E0= -.13652602E+04  d E =-.136527E+04
   7 F= -.13652965E+04 E0= -.13652875E+04  d E =-.136530E+04
   8 F= -.13653243E+04 E0= -.13653194E+04  d E =-.136532E+04
   9 F= -.13652463E+04 E0= -.13652447E+04  d E =-.136525E+04
  10 F= -.13653474E+04 E0= -.13653434E+04  d E =-.136535E+04
  11 F= -.13653592E+04 E0= -.13653575E+04  d E =-.136536E+04
  12 F= -.13653728E+04 E0= -.13653708E+04  d E =-.136537E+04
  13 F= -.13653810E+04 E0= -.13653793E+04  d E =-.136538E+04
  14 F= -.13653875E+04 E0= -.13653859E+04  d E =-.136539E+04
  15 F= -.13653926E+04 E0= -.13653913E+04  d E =-.136539E+04
  16 F= -.13653949E+04 E0= -.13653937E+04  d E =-.136539E+04
  17 F= -.13653965E+04 E0= -.13653953E+04  d E =-.136540E+04
  18 F= -.13653973E+04 E0= -.13653962E+04  d E =-.136540E+04
  19 F= -.13653993E+04 E0= -.13653983E+04  d E =-.136540E+04
  20 F= -.13654031E+04 E0= -.13654022E+04  d E =-.136540E+04
  21 F= -.13654053E+04 E0= -.13654043E+04  d E =-.136541E+04
  22 F= -.13654067E+04 E0= -.13654058E+04  d E =-.136541E+04
   1 F= -.13654084E+04 E0= -.13654074E+04  d E =-.195446E-02

       N       E                     dE             d eps       ncg     rms          rms(c)
...
DAV:   9    -0.136541160212E+04    0.10684E-01   -0.14358E-02   768   0.275E-01    0.256E+00
DAV:  10    -0.136540469295E+04    0.69092E-02   -0.20994E-03   816   0.176E-01    0.923E-01
DAV:  11    -0.136540779180E+04   -0.30988E-02   -0.31331E-03   744   0.145E-01    0.387E-01
DAV:  12    -0.136540853511E+04   -0.74331E-03   -0.81215E-04   656   0.856E-02    0.340E-01
DAV:  13    -0.136540833617E+04    0.19894E-03   -0.27610E-04   448   0.756E-02    0.159E-01
DAV:  14    -0.136540842073E+04   -0.84556E-04   -0.25335E-04   432   0.604E-02
   1 F= -.13654084E+04 E0= -.13654074E+04  d E =-.195446E-02

  free  energy   TOTEN  =     -1365.40842073 eV
  energy  without entropy=    -1365.40646627  energy(sigma->0) =    -1365.40744350
```

It started from the atoms of charge 0, with that cation's neighbours drawn in. In 24 steps F fell by 3.16 eV, E0 ended at −1365.4074 eV, and the largest force ended at 0.027 eV/Å. Its electrons are even in number, and this run had no unpaired spins. The relaxation and the second sampling of k took 166 min of wall time on 16 CPU cores.

Its atoms are Cl 1 to 48, K 49, Zn 50 to 61, Cs 62 to 73, Au 74 to 81 and Tl 82 to 84. These are the relaxed atoms nearest to the defect, and any others that moved far.

| Atom | From the defect (Å) | Offset x, y, z (Å) | Moved (Å) |
|---|---|---|---|
| Tl82 (the defect's) | 0.00 | 0.00 0.00 0.00 | 0.11 |
| Cl24 | 3.06 | −1.57 −1.90 −1.80 | 0.11 |
| Cl10 | 3.20 | 1.87 −2.25 1.28 | 0.15 |
| Cl1 | 3.21 | 2.95 1.24 0.20 | 0.21 |
| Cl9 | 3.21 | −1.63 −1.56 2.29 | 0.13 |
| Cl3 | 3.23 | −2.74 1.69 −0.26 | 0.09 |
| Cl7 | 3.40 | 0.39 2.02 2.70 | 0.11 |
| Cl21 | 3.49 | 0.28 2.74 −2.14 | 0.21 |
| Zn54 | 3.70 | −0.03 −3.10 2.03 | 0.11 |
| Zn55 | 3.91 | −2.06 2.47 −2.23 | 0.09 |
| Au76 | 4.11 | 1.07 0.20 3.96 | 0.14 |
| Cl14 | 4.35 | 1.88 −2.65 −2.89 | 0.06 |
| Zn52 | 4.50 | −2.27 −3.79 −0.85 | 0.06 |
| Au74 | 4.61 | 3.80 1.22 2.31 | 0.31 |
| Cl8 | 6.32 | 3.35 4.46 2.97 | 0.44 |
| Cl29 | 6.48 | −4.69 1.24 4.29 | 0.35 |
| Cl5 | 6.60 | 4.81 1.27 4.35 | 0.40 |
| Cl32 | 6.86 | 3.27 −5.30 2.89 | 0.40 |
| Cl41 | 7.01 | −0.04 3.87 −5.85 | 0.65 |
| Cl17 | 8.28 | −0.15 −5.85 −5.85 | 0.58 |

VASP's levels round the last filled one were these, in eV.

```
 k-point     1 :       0.2300   -0.2300    0.2500
  band No.  band energies     occupation
    355      -0.4511      2.00000
    356      -0.4054      2.00000
    357      -0.3099      2.00000
    358      -0.2936      2.00000
    359      -0.2391      2.00000
    360      -0.0939      1.97303
    361      -0.0313      0.02697
    362       3.3887      0.00000
    363       3.7073      0.00000
    364       3.9994      0.00000
    365       4.1124      0.00000
    366       4.2380      0.00000
```

The mean potential at the atoms differs from the perfect cell's so that −0.042 eV is added to each, and the perfect cell's highest filled level, −0.091 eV, is taken away. The shares are from VASP's projections on the atoms.

| Band | Level (eV) | Filling | Atoms spanned | Largest shares |
|---|---|---|---|---|
| 360 | −0.05 | 0.99 | 10.7 | Au79 19%, Au75 19%, Au81 6% |
| 361 | 0.02 | 0.01 | 10.2 | Au75 19%, Au79 19%, Au81 7% |
| 362 | 3.44 | 0.00 | 13.8 | Au75 15%, Au79 12%, Au77 11% |

The orbital that holds the hole, or part of it, spans 10.2 atoms and lies near the valence band's edge, so the hole has gone to the band. From this start the defect doesn't localise that carrier, so this isn't counted as a charge state of its own. The carrier is taken as free, which leaves out any weaker binding.

##### Charge 0

VASP printed this energy after each step of the relaxation, in eV, and then these last iterations.

```
   1 F= -.13654892E+04 E0= -.13654892E+04  d E =-.369763E-32
   1 F= -.13655020E+04 E0= -.13655020E+04  d E =-.136550E+04
   2 F= -.13655050E+04 E0= -.13655050E+04  d E =-.136551E+04
   3 F= -.13655069E+04 E0= -.13655069E+04  d E =-.136551E+04
   4 F= -.13655079E+04 E0= -.13655079E+04  d E =-.136551E+04
   1 F= -.13655079E+04 E0= -.13655079E+04  d E =-.528682E-26

       N       E                     dE             d eps       ncg     rms          rms(c)
...
DAV:   2    -0.136552748872E+04    0.66312E-01   -0.23036E-01   784   0.113E+00    0.977E-01
DAV:   3    -0.136550795164E+04    0.19537E-01   -0.97167E-02   816   0.513E-01    0.373E-01
DAV:   4    -0.136550837354E+04   -0.42190E-03   -0.27689E-02   880   0.314E-01    0.354E-01
DAV:   5    -0.136550826771E+04    0.10583E-03   -0.23061E-03   824   0.113E-01    0.188E-01
DAV:   6    -0.136550803311E+04    0.23460E-03   -0.25585E-04   440   0.102E-01    0.897E-02
DAV:   7    -0.136550794033E+04    0.92783E-04   -0.75591E-04   624   0.710E-02
   1 F= -.13655079E+04 E0= -.13655079E+04  d E =-.528682E-26

  free  energy   TOTEN  =     -1365.50794033 eV
  energy  without entropy=    -1365.50794033  energy(sigma->0) =    -1365.50794033
```

At this charge every ion could keep its nominal one. It started from PET-MAD's structure, slightly shaken. In 6 steps F fell by 0.02 eV, E0 ended at −1365.5079 eV, and the largest force ended at 0.026 eV/Å. Its electrons are even in number, and this run had no unpaired spins. The relaxation and the second sampling of k took 13 min of wall time on 16 CPU cores.

Its atoms are Cl 1 to 48, K 49, Zn 50 to 61, Cs 62 to 73, Au 74 to 81 and Tl 82 to 84. These are the relaxed atoms nearest to the defect, and any others that moved far.

| Atom | From the defect (Å) | Offset x, y, z (Å) | Moved (Å) |
|---|---|---|---|
| Tl82 (the defect's) | 0.00 | 0.00 0.00 0.00 | 0.05 |
| Cl24 | 3.09 | −1.50 −1.98 −1.84 | 0.04 |
| Cl10 | 3.14 | 1.83 −2.31 1.08 | 0.02 |
| Cl1 | 3.16 | 2.93 1.17 −0.08 | 0.02 |
| Cl3 | 3.21 | −2.75 1.64 −0.32 | 0.07 |
| Cl9 | 3.23 | −1.66 −1.69 2.19 | 0.03 |
| Cl7 | 3.36 | 0.47 1.97 2.69 | 0.05 |
| Cl21 | 3.41 | 0.31 2.58 −2.21 | 0.04 |
| Zn54 | 3.71 | −0.04 −3.19 1.89 | 0.01 |
| Zn55 | 3.87 | −2.01 2.39 −2.30 | 0.00 |
| Au76 | 4.11 | 1.04 0.15 3.98 | 0.02 |
| Cl14 | 4.46 | 1.92 −2.66 −3.03 | 0.01 |
| Au74 | 4.49 | 3.89 1.03 1.99 | 0.01 |
| Zn52 | 4.57 | −2.27 −3.85 −0.93 | 0.03 |

VASP's levels round the last filled one were these, in eV.

```
 k-point     1 :       0.2300   -0.2300    0.2500
  band No.  band energies     occupation
    356      -0.2815      2.00000
    357      -0.2324      2.00000
    358      -0.2148      2.00000
    359      -0.1595      2.00000
    360      -0.0308      2.00000
    361       0.0011      2.00000
    362       3.6150      0.00000
    363       3.9112      0.00000
    364       4.0601      0.00000
    365       4.1509      0.00000
    366       4.2916      0.00000
    367       4.3033      0.00000
```

The mean potential at the atoms differs from the perfect cell's so that −0.089 eV is added to each, and the perfect cell's highest filled level, −0.091 eV, is taken away. The shares are from VASP's projections on the atoms.

| Band | Level (eV) | Filling | Atoms spanned | Largest shares |
|---|---|---|---|---|
| 361 | 0.00 | 1.00 | 7.1 | Au75 25%, Au77 20%, Au79 14% |
| 362 | 3.62 | 0.00 | 18.2 | Au79 12%, Au75 11%, Au77 9% |

E_defect − E_perfect = −1365.5079 − (−1320.6135) = −44.894 eV.

With the second sampling of k the same atoms gave this.

```
   1 F= -.13655097E+04 E0= -.13655097E+04  d E =-.271710E-32
```

There the difference is −1365.5097 − (−1320.6149) = −44.895 eV. The error bar is √(0.000² + 0.000²), which is rounded to 0.01 eV.

Against the pure elements, with E_F = 0, E_f = −44.894 + (−5.709) − (−52.817) = 2.21 ± 0.01 eV. It becomes 2.21 + (−3.93) − (−1.78) = 0.07 eV when fixed by the rival phases.

##### Charge −1

VASP printed this energy after each step of the relaxation, in eV, and then these last iterations.

```
   1 F= -.13616563E+04 E0= -.13616563E+04  d E =-.333137E-04  mag=     1.0028
   1 F= -.13619696E+04 E0= -.13619696E+04  d E =-.136197E+04  mag=     1.0000
   2 F= -.13621056E+04 E0= -.13621056E+04  d E =-.136211E+04  mag=     1.0000
   3 F= -.13621358E+04 E0= -.13621358E+04  d E =-.136214E+04  mag=     1.0000
   4 F= -.13621705E+04 E0= -.13621705E+04  d E =-.136217E+04  mag=     1.0000
   5 F= -.13622993E+04 E0= -.13622993E+04  d E =-.136230E+04  mag=     1.0000
   6 F= -.13624252E+04 E0= -.13624252E+04  d E =-.136243E+04  mag=     1.0000
   7 F= -.13623077E+04 E0= -.13623077E+04  d E =-.136231E+04  mag=     1.0000
   8 F= -.13625470E+04 E0= -.13625470E+04  d E =-.136255E+04  mag=     1.0000
   9 F= -.13626245E+04 E0= -.13626245E+04  d E =-.136262E+04  mag=     1.0000
  10 F= -.13626545E+04 E0= -.13626545E+04  d E =-.136265E+04  mag=     1.0000
  11 F= -.13626723E+04 E0= -.13626723E+04  d E =-.136267E+04  mag=     1.0000
  12 F= -.13626843E+04 E0= -.13626843E+04  d E =-.136268E+04  mag=     1.0000
  13 F= -.13626920E+04 E0= -.13626920E+04  d E =-.136269E+04  mag=     1.0000
  14 F= -.13626980E+04 E0= -.13626980E+04  d E =-.136270E+04  mag=     1.0000
  15 F= -.13627019E+04 E0= -.13627019E+04  d E =-.136270E+04  mag=     1.0000
  16 F= -.13627041E+04 E0= -.13627041E+04  d E =-.136270E+04  mag=     1.0000
  17 F= -.13627052E+04 E0= -.13627052E+04  d E =-.136271E+04  mag=     1.0000
  18 F= -.13627072E+04 E0= -.13627072E+04  d E =-.136271E+04  mag=     1.0000
   1 F= -.13627080E+04 E0= -.13627080E+04  d E =-.390459E-25  mag=     1.0000

       N       E                     dE             d eps       ncg     rms          rms(c)
...
DAV:   3    -0.136270732240E+04    0.72296E-01   -0.36810E-01  1575   0.103E+00    0.986E-01
DAV:   4    -0.136271054753E+04   -0.32251E-02   -0.11332E-01  1890   0.681E-01    0.749E-01
DAV:   5    -0.136271022109E+04    0.32644E-03   -0.11401E-02  1800   0.273E-01    0.443E-01
DAV:   6    -0.136270885124E+04    0.13698E-02   -0.21037E-03  1920   0.234E-01    0.165E-01
DAV:   7    -0.136270820748E+04    0.64376E-03   -0.15445E-03  1755   0.129E-01    0.803E-02
DAV:   8    -0.136270803981E+04    0.16767E-03   -0.10011E-03  1545   0.783E-02
   1 F= -.13627080E+04 E0= -.13627080E+04  d E =-.390459E-25  mag=     1.0000

  free  energy   TOTEN  =     -1362.70803981 eV
  energy  without entropy=    -1362.70803981  energy(sigma->0) =    -1362.70803981
```

It has 1 electron more than the nominal charges would give. It started from the perfect crystal's positions, with the bonds round one or two ions bent to hold the extra charge, slightly shaken. In 20 steps F fell by 1.05 eV, E0 ended at −1362.7080 eV, and the largest force ended at 0.029 eV/Å. The cell's moment is 1.00 μB. The relaxation and the second sampling of k took 15 min of wall time on 60 CPU cores.

Its atoms are Cl 1 to 48, K 49, Zn 50 to 61, Cs 62 to 73, Au 74 to 81 and Tl 82 to 84. These are the relaxed atoms nearest to the defect, and any others that moved far or hold much spin, with the moments that VASP found in their spheres.

| Atom | From the defect (Å) | Offset x, y, z (Å) | Moved (Å) | Moment (μB) |
|---|---|---|---|---|
| Tl82 (the defect's) | 0.00 | 0.00 0.00 0.00 | 0.16 | 0.00 |
| Cl24 | 3.09 | −1.52 −1.98 −1.82 | 0.15 | 0.00 |
| Cl10 | 3.14 | 1.84 −2.30 1.11 | 0.08 | 0.00 |
| Cl1 | 3.15 | 2.94 1.15 −0.04 | 0.09 | 0.00 |
| Cl3 | 3.20 | −2.70 1.71 −0.23 | 0.09 | 0.00 |
| Cl9 | 3.20 | −1.61 −1.61 2.25 | 0.03 | 0.00 |
| Cl7 | 3.43 | 0.52 2.04 2.71 | 0.08 | 0.00 |
| Cl21 | 3.43 | 0.33 2.68 −2.12 | 0.11 | 0.00 |
| Zn54 | 3.71 | −0.02 −3.15 1.96 | 0.05 | 0.00 |
| Zn55 | 3.87 | −2.00 2.48 −2.20 | 0.07 | 0.00 |
| Au76 | 4.17 | 1.06 0.22 4.02 | 0.08 | 0.00 |
| Cl14 | 4.37 | 1.97 −2.55 −2.94 | 0.05 | 0.00 |
| Au74 | 4.51 | 3.90 1.01 2.03 | 0.09 | 0.00 |
| Zn52 | 4.54 | −2.29 −3.83 −0.84 | 0.11 | 0.00 |
| Cl17 | 7.32 | −0.46 −5.33 −5.01 | 0.47 | 0.04 |
| Cl18 | 8.38 | −2.89 5.84 5.27 | 0.51 | 0.10 |
| Zn59 | 8.46 | 1.12 −6.90 −4.76 | 0.41 | 0.07 |
| Cl44 | 8.67 | −7.52 0.55 −4.28 | 0.51 | 0.06 |
| Au79 | 9.08 | −4.63 4.47 6.40 | 0.71 | 0.29 |

VASP's levels round the last filled one were these, in eV.

```
 spin component 1
 k-point     1 :       0.2300   -0.2300    0.2500
  band No.  band energies     occupation
    357      -0.2905      1.00000
    358      -0.2505      1.00000
    359      -0.2374      1.00000
    360      -0.0458      1.00000
    361       0.0027      1.00000
    362       1.7318      1.00000
    363       3.6636      0.00000
    364       3.9697      0.00000
    365       4.0712      0.00000
    366       4.1553      0.00000
    367       4.2681      0.00000
    368       4.3710      0.00000
 spin component 2
 k-point     1 :       0.2300   -0.2300    0.2500
  band No.  band energies     occupation
    356      -0.2856      1.00000
    357      -0.2814      1.00000
    358      -0.2352      1.00000
    359      -0.2213      1.00000
    360      -0.0414      1.00000
    361       0.2372      1.00000
    362       2.4164      0.00000
    363       3.6736      0.00000
    364       3.9816      0.00000
    365       4.0833      0.00000
    366       4.1851      0.00000
    367       4.2950      0.00000
```

The mean potential at the atoms differs from the perfect cell's so that −0.112 eV is added to each, and the perfect cell's highest filled level, −0.091 eV, is taken away. The shares are from VASP's projections on the atoms.

| Spin | Band | Level (eV) | Filling | Atoms spanned | Largest shares |
|---|---|---|---|---|---|
| up | 362 | 1.71 | 1.00 | 4.7 | Au79 40%, Cl18 12%, Au81 11% |
| up | 363 | 3.64 | 0.00 | 10.5 | Au75 24%, Au77 11%, Cl42 8% |
| down | 361 | 0.22 | 1.00 | 2.7 | Au79 53%, Au81 28%, Cl18 8% |
| down | 362 | 2.39 | 0.00 | 4.3 | Au79 43%, Cl18 13%, Zn59 10% |

The extra carrier sits on Au79, 9.1 Å away, so this state is a polaron at a distance from the defect, and a nearer ion might bind it more strongly.

VASP's potentials at the atoms were these, in eV.

```
       1 -97.5390       2 -97.2557       3 -97.2571       4 -97.2210       5 -97.4542
       6 -98.5287       7 -98.7435       8 -97.4817       9 -97.4178      10 -97.4238
      11 -97.7217      12 -98.1162      13 -97.2515      14 -96.9332      15 -97.0108
      16 -97.7025      17 -96.7524      18 -96.9607      19 -98.0080      20 -98.4582
      21 -98.0373      22 -98.1655      23 -97.8530      24 -97.3331      25 -97.4211
      26 -97.0941      27 -97.0580      28 -97.1928      29 -97.4153      30 -97.3023
      31 -98.5543      32 -97.3124      33 -97.2739      34 -97.2721      35 -97.6337
      36 -98.1688      37 -97.1126      38 -97.0203      39 -97.0950      40 -97.5916
      41 -97.1255      42 -97.5419      43 -97.7053      44 -98.0452      45 -97.4219
      46 -98.1393      47 -97.9215      48 -97.2086      49 -15.1687      50 -43.7213
      51 -42.9407      52 -43.3105      53 -43.4955      54 -43.4693      55 -43.2852
      56 -43.3970      57 -43.0665      58 -43.3151      59 -43.0369      60 -43.4067
      61 -43.0728      62 -54.5612      63 -54.4741      64 -54.6548      65 -54.5847
      66 -54.6662      67 -54.5981      68 -54.6205      69 -54.5760      70 -54.6913
      71 -54.5425      72 -54.7392      73 -54.6058      74 -76.5428      75 -76.7230
      76 -76.9700      77 -76.6828      78 -76.4611      79 -75.9901      80 -76.8393
      81 -76.6601      82 -93.5149      83 -93.6167      84 -93.4730
```

The point-charge model gives +0.246 eV for the images. Beyond 6.78 Å the 39 far atoms' potentials differ from the model's by −0.296 V, with a scatter of 0.257 V. So E_corr = 0.246 − (−1)(−0.296) = −0.050 eV.

E_defect − E_perfect = −1362.7080 − (−1320.6135) = −42.095 eV.

With the second sampling of k the same atoms gave this.

```
   1 F= -.13627083E+04 E0= -.13627083E+04  d E =-.369848E-15  mag=     1.0000
```

There the difference is −1362.7083 − (−1320.6149) = −42.093 eV. The error bar is √(0.001² + 0.257² + 0.002²), which is rounded to 0.26 eV.

Against the pure elements, with E_F = 0, E_f = −42.095 + (−0.050) + (−5.709) − (−52.817) + (−1)(−0.590) = 5.55 ± 0.26 eV. It becomes 5.55 + (−3.93) − (−1.78) = 3.41 eV when fixed by the rival phases.

##### Charge −2

VASP printed this energy after each step of the relaxation, in eV, and then these last iterations.

```
   1 F= -.13578993E+04 E0= -.13578993E+04  d E =-.923501E-07  mag=     0.0003
   1 F= -.13585885E+04 E0= -.13585885E+04  d E =-.135859E+04  mag=     0.0000
   2 F= -.13588826E+04 E0= -.13588826E+04  d E =-.135888E+04  mag=    -0.0000
   3 F= -.13591417E+04 E0= -.13591417E+04  d E =-.135914E+04  mag=     0.0000
   4 F= -.13593306E+04 E0= -.13593306E+04  d E =-.135933E+04  mag=    -0.0000
   5 F= -.13597116E+04 E0= -.13597116E+04  d E =-.135971E+04  mag=    -0.0000
   6 F= -.13599294E+04 E0= -.13599294E+04  d E =-.135993E+04  mag=     0.0000
   7 F= -.13601221E+04 E0= -.13601221E+04  d E =-.136012E+04  mag=    -0.0000
   8 F= -.13603703E+04 E0= -.13603703E+04  d E =-.136037E+04  mag=     0.0000
   9 F= -.13606737E+04 E0= -.13606737E+04  d E =-.136067E+04  mag=    -0.0000
  10 F= -.13607261E+04 E0= -.13607261E+04  d E =-.136073E+04  mag=     0.0000
  11 F= -.13607022E+04 E0= -.13607022E+04  d E =-.136070E+04  mag=    -0.0000
  12 F= -.13608970E+04 E0= -.13608970E+04  d E =-.136090E+04  mag=    -0.0000
  13 F= -.13609910E+04 E0= -.13609910E+04  d E =-.136099E+04  mag=     0.0000
  14 F= -.13610423E+04 E0= -.13610423E+04  d E =-.136104E+04  mag=     0.0000
  15 F= -.13610937E+04 E0= -.13610937E+04  d E =-.136109E+04  mag=     0.0000
  16 F= -.13611161E+04 E0= -.13611161E+04  d E =-.136112E+04  mag=     0.0000
  17 F= -.13611478E+04 E0= -.13611478E+04  d E =-.136115E+04  mag=    -0.0000
  18 F= -.13611648E+04 E0= -.13611648E+04  d E =-.136116E+04  mag=    -0.0000
  19 F= -.13611852E+04 E0= -.13611852E+04  d E =-.136119E+04  mag=     0.0000
  20 F= -.13612075E+04 E0= -.13612075E+04  d E =-.136121E+04  mag=     0.0000
  21 F= -.13612238E+04 E0= -.13612238E+04  d E =-.136122E+04  mag=     0.0000
  22 F= -.13612467E+04 E0= -.13612467E+04  d E =-.136125E+04  mag=    -0.0000
  23 F= -.13612634E+04 E0= -.13612634E+04  d E =-.136126E+04  mag=     0.0000
  24 F= -.13612690E+04 E0= -.13612690E+04  d E =-.136127E+04  mag=    -0.0000
  25 F= -.13612742E+04 E0= -.13612742E+04  d E =-.136127E+04  mag=    -0.0000
  26 F= -.13612778E+04 E0= -.13612778E+04  d E =-.136128E+04  mag=     0.0000
  27 F= -.13612791E+04 E0= -.13612791E+04  d E =-.136128E+04  mag=    -0.0000
  28 F= -.13612859E+04 E0= -.13612859E+04  d E =-.136129E+04  mag=     0.0000
  29 F= -.13612904E+04 E0= -.13612904E+04  d E =-.136129E+04  mag=     0.0000
  30 F= -.13612961E+04 E0= -.13612961E+04  d E =-.136130E+04  mag=    -0.0000
  31 F= -.13613006E+04 E0= -.13613006E+04  d E =-.136130E+04  mag=     0.0000
  32 F= -.13613053E+04 E0= -.13613053E+04  d E =-.136131E+04  mag=    -0.0000
  33 F= -.13613059E+04 E0= -.13613059E+04  d E =-.136131E+04  mag=    -0.0000
  34 F= -.13613146E+04 E0= -.13613146E+04  d E =-.136131E+04  mag=    -0.0000
  35 F= -.13613189E+04 E0= -.13613189E+04  d E =-.136132E+04  mag=    -0.0000
  36 F= -.13613193E+04 E0= -.13613193E+04  d E =-.136132E+04  mag=    -0.0000
  37 F= -.13613230E+04 E0= -.13613230E+04  d E =-.136132E+04  mag=     0.0000
  38 F= -.13613246E+04 E0= -.13613246E+04  d E =-.136132E+04  mag=    -0.0000
   1 F= -.13613254E+04 E0= -.13613254E+04  d E =-.232677E-19  mag=    -0.0000

       N       E                     dE             d eps       ncg     rms          rms(c)
...
DAV:   3    -0.136132438329E+04    0.79818E-01   -0.36371E-01  1650   0.962E-01    0.684E-01
DAV:   4    -0.136132692983E+04   -0.25465E-02   -0.95610E-02  1770   0.592E-01    0.741E-01
DAV:   5    -0.136132681534E+04    0.11449E-03   -0.73200E-03  1830   0.228E-01    0.370E-01
DAV:   6    -0.136132590824E+04    0.90709E-03   -0.13920E-03  1830   0.188E-01    0.158E-01
DAV:   7    -0.136132543831E+04    0.46993E-03   -0.13238E-03  1560   0.116E-01    0.948E-02
DAV:   8    -0.136132538425E+04    0.54064E-04   -0.92628E-04  1410   0.621E-02
   1 F= -.13613254E+04 E0= -.13613254E+04  d E =-.232677E-19  mag=    -0.0000

  free  energy   TOTEN  =     -1361.32538425 eV
  energy  without entropy=    -1361.32538425  energy(sigma->0) =    -1361.32538425
```

It has 2 electrons more than the nominal charges would give. It started from the perfect crystal's positions, with the bonds round one or two ions bent to hold the extra charge, slightly shaken. In 40 steps F fell by 3.43 eV, E0 ended at −1361.3254 eV, and the largest force ended at 0.029 eV/Å. The cell's moment is 0.00 μB. The relaxation and the second sampling of k took 22 min of wall time on 60 CPU cores.

Its atoms are Cl 1 to 48, K 49, Zn 50 to 61, Cs 62 to 73, Au 74 to 81 and Tl 82 to 84. These are the relaxed atoms nearest to the defect, and any others that moved far or hold much spin, with the moments that VASP found in their spheres.

| Atom | From the defect (Å) | Offset x, y, z (Å) | Moved (Å) | Moment (μB) |
|---|---|---|---|---|
| Tl82 (the defect's) | 0.00 | 0.00 0.00 0.00 | 0.03 | 0.00 |
| Cl7 | 2.95 | 0.31 2.51 1.52 | 1.31 | 0.00 |
| Cl10 | 3.19 | 1.76 −2.44 1.06 | 0.11 | 0.00 |
| Cl1 | 3.20 | 3.05 0.97 −0.10 | 0.20 | 0.00 |
| Cl24 | 3.25 | −1.67 −2.07 −1.87 | 0.20 | 0.00 |
| Cl3 | 3.28 | −2.90 1.50 −0.27 | 0.23 | 0.00 |
| Cl21 | 3.34 | 0.05 2.34 −2.38 | 0.34 | 0.00 |
| Cl9 | 3.36 | −1.81 −1.85 2.14 | 0.21 | 0.00 |
| Zn54 | 3.73 | −0.14 −3.27 1.80 | 0.13 | 0.00 |
| Zn55 | 3.94 | −2.25 2.32 −2.25 | 0.25 | 0.00 |
| Zn50 | 4.32 | 1.89 2.24 3.18 | 1.40 | 0.00 |
| Cl14 | 4.56 | 1.89 −2.83 −3.04 | 0.13 | 0.00 |
| Au74 | 4.57 | 4.04 0.83 1.96 | 0.21 | 0.00 |
| Au76 | 4.73 | 1.53 0.27 4.46 | 0.73 | 0.00 |
| Cl20 | 4.86 | 1.91 0.53 −4.44 | 0.45 | 0.00 |
| Cs68 | 4.99 | 2.34 4.37 −0.61 | 0.57 | 0.00 |
| Cl2 | 5.08 | −3.02 1.07 −3.95 | 0.47 | 0.00 |
| Cs66 | 5.31 | 4.63 −0.69 −2.50 | 0.48 | 0.00 |
| Cl46 | 5.31 | −0.99 5.21 0.31 | 0.60 | 0.00 |
| Tl83 | 5.47 | −1.54 −0.64 5.21 | 0.35 | 0.00 |
| Zn53 | 5.49 | 0.93 2.72 −4.67 | 0.33 | 0.00 |
| Cl28 | 5.74 | −4.25 −3.85 0.21 | 0.31 | 0.00 |
| Cl4 | 5.89 | 5.07 −3.00 0.10 | 0.74 | 0.00 |
| Cs63 | 5.90 | 3.97 −2.38 3.65 | 0.39 | 0.00 |

These pairs are much closer than any of their kind in the perfect crystal: Zn–Au at 2.37 Å and Zn–Au at 2.84 Å.

VASP's levels round the last filled one were these, in eV. The second spin's were the same.

```
 spin component 1
 k-point     1 :       0.2300   -0.2300    0.2500
  band No.  band energies     occupation
    357      -0.2930      1.00000
    358      -0.2667      1.00000
    359      -0.1966      1.00000
    360      -0.1584      1.00000
    361      -0.1353      1.00000
    362       0.8345      1.00000
    363       3.5717      0.00000
    364       3.8300      0.00000
    365       3.9241      0.00000
    366       4.0389      0.00000
    367       4.1884      0.00000
    368       4.3863      0.00000
```

The mean potential at the atoms differs from the perfect cell's so that −0.123 eV is added to each, and the perfect cell's highest filled level, −0.091 eV, is taken away. The shares are from VASP's projections on the atoms.

| Band | Level (eV) | Filling | Atoms spanned | Largest shares |
|---|---|---|---|---|
| 362 | 0.80 | 1.00 | 5.4 | Au76 33%, Zn50 19%, Au74 13% |
| 363 | 3.54 | 0.00 | 15.1 | Au79 18%, Au81 9%, Au80 7% |

VASP's potentials at the atoms were these, in eV.

```
       1 -97.5090       2 -97.1140       3 -97.1553       4 -97.1115       5 -97.4548
       6 -97.5650       7 -96.7248       8 -96.8764       9 -97.4727      10 -97.3681
      11 -96.8055      12 -98.2937      13 -97.0736      14 -97.1202      15 -97.1227
      16 -97.6913      17 -97.1344      18 -97.5650      19 -97.7600      20 -98.2981
      21 -97.8069      22 -98.2584      23 -98.0314      24 -97.3038      25 -97.5763
      26 -97.3738      27 -97.3024      28 -97.4031      29 -97.4495      30 -98.6415
      31 -98.8007      32 -97.6310      33 -97.1842      34 -97.1947      35 -97.7487
      36 -96.8651      37 -97.2774      38 -96.9803      39 -96.9096      40 -97.7457
      41 -96.8883      42 -97.5891      43 -98.0800      44 -98.6298      45 -98.1929
      46 -97.7385      47 -97.8170      48 -97.1989      49 -15.3540      50 -42.2793
      51 -43.1608      52 -43.4493      53 -43.4673      54 -43.5313      55 -43.2035
      56 -43.8875      57 -42.9445      58 -43.1670      59 -43.5906      60 -43.0212
      61 -43.4146      62 -54.7324      63 -54.6123      64 -54.5582      65 -54.5413
      66 -54.6538      67 -54.6209      68 -54.6015      69 -54.6160      70 -54.7690
      71 -54.6451      72 -54.7441      73 -54.6548      74 -76.6961      75 -76.8969
      76 -75.6444      77 -76.7731      78 -76.6328      79 -76.7867      80 -77.0185
      81 -76.7408      82 -93.2773      83 -93.4770      84 -93.6365
```

The point-charge model gives +0.984 eV for the images. Beyond 6.78 Å the 39 far atoms' potentials differ from the model's by −0.204 V, with a scatter of 0.184 V. So E_corr = 0.984 − (−2)(−0.204) = +0.576 eV.

E_defect − E_perfect = −1361.3254 − (−1320.6135) = −40.712 eV.

With the second sampling of k the same atoms gave this.

```
   1 F= -.13613255E+04 E0= -.13613255E+04  d E =-.272474E-21  mag=     0.0000
```

There the difference is −1361.3256 − (−1320.6149) = −40.711 eV. The error bar is √(0.001² + 0.369² + 0.002²), which is rounded to 0.37 eV.

Against the pure elements, with E_F = 0, E_f = −40.712 + (0.576) + (−5.709) − (−52.817) + (−2)(−0.590) = 8.15 ± 0.37 eV. It becomes 8.15 + (−3.93) − (−1.78) = 6.01 eV when fixed by the rival phases.

##### Its transition levels

Its lowest states cross where E_F = (8.15 − (2.21))/2 = 2.97 eV, from 0 to −2.

#### The Tl-on-Zn antisite, on site Zn1

##### Charge +1

VASP printed this energy after each step of the relaxation, in eV, and then these last iterations.

```
   1 F= -.13618843E+04 E0= -.13618843E+04  d E =-.961784E-27  mag=     0.0003
   1 F= -.13632462E+04 E0= -.13632462E+04  d E =-.136325E+04  mag=     0.0000
   2 F= -.13633274E+04 E0= -.13633274E+04  d E =-.136333E+04  mag=     0.0000
   3 F= -.13633781E+04 E0= -.13633781E+04  d E =-.136338E+04  mag=    -0.0000
   4 F= -.13634378E+04 E0= -.13634378E+04  d E =-.136344E+04  mag=     0.0000
   5 F= -.13634617E+04 E0= -.13634617E+04  d E =-.136346E+04  mag=     0.0000
   6 F= -.13635226E+04 E0= -.13635226E+04  d E =-.136352E+04  mag=    -0.0000
   7 F= -.13635809E+04 E0= -.13635809E+04  d E =-.136358E+04  mag=     0.0000
   8 F= -.13635883E+04 E0= -.13635883E+04  d E =-.136359E+04  mag=    -0.0000
   9 F= -.13636483E+04 E0= -.13636483E+04  d E =-.136365E+04  mag=    -0.0000
  10 F= -.13636736E+04 E0= -.13636736E+04  d E =-.136367E+04  mag=    -0.0000
  11 F= -.13637059E+04 E0= -.13637059E+04  d E =-.136371E+04  mag=     0.0000
  12 F= -.13637394E+04 E0= -.13637394E+04  d E =-.136374E+04  mag=    -0.0000
  13 F= -.13637840E+04 E0= -.13637840E+04  d E =-.136378E+04  mag=     0.0000
  14 F= -.13638351E+04 E0= -.13638351E+04  d E =-.136384E+04  mag=    -0.0000
  15 F= -.13638638E+04 E0= -.13638638E+04  d E =-.136386E+04  mag=     0.0000
  16 F= -.13638807E+04 E0= -.13638807E+04  d E =-.136388E+04  mag=     0.0000
  17 F= -.13638937E+04 E0= -.13638937E+04  d E =-.136389E+04  mag=     0.0000
  18 F= -.13638879E+04 E0= -.13638879E+04  d E =-.136389E+04  mag=     0.0000
  19 F= -.13639021E+04 E0= -.13639021E+04  d E =-.136390E+04  mag=    -0.0000
  20 F= -.13639043E+04 E0= -.13639043E+04  d E =-.136390E+04  mag=     0.0000
  21 F= -.13639092E+04 E0= -.13639092E+04  d E =-.136391E+04  mag=     0.0000
  22 F= -.13639118E+04 E0= -.13639118E+04  d E =-.136391E+04  mag=     0.0000
  23 F= -.13639152E+04 E0= -.13639152E+04  d E =-.136392E+04  mag=     0.0000
  24 F= -.13639198E+04 E0= -.13639198E+04  d E =-.136392E+04  mag=     0.0000
   1 F= -.13639222E+04 E0= -.13639222E+04  d E =-.342042E-28  mag=    -0.0000
   1 F= -.13638622E+04 E0= -.13638622E+04  d E =-.309953E-13  mag=    -0.0000
   1 F= -.13639225E+04 E0= -.13639225E+04  d E =-.110789E-32  mag=     0.0000

       N       E                     dE             d eps       ncg     rms          rms(c)
...
DAV:   9    -0.136392956604E+04    0.56423E-02   -0.32556E-02  2040   0.487E-01    0.310E-01
DAV:  10    -0.136392624283E+04    0.33232E-02   -0.95369E-03  1980   0.363E-01    0.240E-01
DAV:  11    -0.136392382753E+04    0.24153E-02   -0.50564E-03  1920   0.271E-01    0.164E-01
DAV:  12    -0.136392215477E+04    0.16728E-02   -0.51966E-03  2100   0.339E-01    0.124E-01
DAV:  13    -0.136392244918E+04   -0.29440E-03   -0.64081E-03  1650   0.155E-01    0.106E-01
DAV:  14    -0.136392248420E+04   -0.35020E-04   -0.92665E-04  1440   0.609E-02
   1 F= -.13639225E+04 E0= -.13639225E+04  d E =-.110789E-32  mag=     0.0000

  free  energy   TOTEN  =     -1363.92248420 eV
  energy  without entropy=    -1363.92248420  energy(sigma->0) =    -1363.92248420
```

It has 2 holes more than the nominal charges would give. It started from the perfect crystal's positions, with the bonds round one or two ions bent to hold the extra charge, slightly shaken. In 28 steps F fell by 2.04 eV, E0 ended at −1363.9225 eV, and the largest force ended at 0.074 eV/Å. The cell's moment is 0.00 μB. The relaxation and the second sampling of k took 22 min of wall time on 60 CPU cores.

Its atoms are Cl 1 to 48, K 49 to 50, Zn 51 to 61, Cs 62 to 73, Au 74 to 81 and Tl 82 to 84. These are the relaxed atoms nearest to the defect, and any others that moved far or hold much spin, with the moments that VASP found in their spheres.

| Atom | From the defect (Å) | Offset x, y, z (Å) | Moved (Å) | Moment (μB) |
|---|---|---|---|---|
| Tl82 (the defect's) | 0.00 | 0.00 0.00 0.00 | 1.12 | 0.00 |
| Cl8 | 2.45 | 1.44 1.73 −0.97 | 0.25 | 0.00 |
| Cl6 | 2.61 | 0.54 0.38 2.53 | 0.40 | 0.00 |
| Au76 | 2.64 | −1.51 −2.12 −0.44 | 1.03 | 0.00 |
| Cl36 | 2.82 | −1.79 2.17 0.24 | 0.59 | 0.00 |
| Cl7 | 3.02 | −2.05 −0.66 −2.12 | 1.30 | 0.00 |
| Au74 | 3.05 | 1.85 −1.50 −1.90 | 0.38 | 0.00 |
| Cl5 | 3.15 | 2.73 −1.57 0.22 | 0.28 | 0.00 |
| Cl11 | 3.71 | −0.77 −3.37 1.34 | 0.95 | 0.00 |
| Au75 | 3.81 | 2.47 1.67 2.37 | 0.25 | 0.00 |
| Cl16 | 4.18 | −3.44 −0.41 2.33 | 0.13 | 0.00 |
| Cl1 | 4.31 | 0.97 −1.31 −3.99 | 0.45 | 0.00 |
| Zn60 | 4.46 | −1.98 3.73 −1.43 | 0.33 | 0.00 |
| Cl46 | 4.82 | −2.64 2.38 −3.25 | 0.14 | 0.00 |
| Cl9 | 5.20 | −3.21 −3.87 −1.34 | 0.69 | 0.00 |
| Cl10 | 5.42 | −0.05 −4.73 −2.64 | 0.36 | 0.00 |
| K49 | 5.53 | −1.81 −2.76 −4.43 | 1.00 | 0.00 |
| Cl28 | 5.85 | 3.58 3.70 −2.79 | 0.43 | 0.00 |
| Zn54 | 6.17 | −1.82 −5.65 −1.68 | 0.38 | 0.00 |
| Cl33 | 6.43 | −3.64 5.19 −1.07 | 0.39 | 0.00 |
| Cl12 | 7.05 | −1.82 −6.80 0.32 | 0.37 | 0.00 |
| Cl23 | 7.54 | 4.41 1.78 −5.86 | 0.33 | 0.00 |
| Cl24 | 8.19 | −3.91 −4.62 −5.53 | 0.35 | 0.00 |
| Cs72 | 8.69 | −3.90 −1.22 7.67 | 0.39 | 0.00 |

These pairs are much closer than any of their kind in the perfect crystal: Tl–Au at 2.64 Å.

VASP's levels round the last filled one were these, in eV. The second spin's were the same.

```
 spin component 1
 k-point     1 :       0.2300   -0.2300    0.2500
  band No.  band energies     occupation
    353      -0.4352      1.00000
    354      -0.2718      1.00000
    355      -0.2021      1.00000
    356      -0.1754      1.00000
    357      -0.0750      1.00000
    358      -0.0170      1.00000
    359       0.8664      0.00000
    360       3.5776      0.00000
    361       3.7908      0.00000
    362       3.8601      0.00000
    363       4.0073      0.00000
    364       4.1477      0.00000
```

The mean potential at the atoms differs from the perfect cell's so that −0.056 eV is added to each, and the perfect cell's highest filled level, −0.091 eV, is taken away. The shares are from VASP's projections on the atoms.

| Band | Level (eV) | Filling | Atoms spanned | Largest shares |
|---|---|---|---|---|
| 358 | 0.02 | 1.00 | 5.8 | Au79 32%, Au81 23%, Au78 9% |
| 359 | 0.90 | 0.00 | 6.4 | Tl82 26%, Au76 25%, Cl8 10% |

VASP's potentials at the atoms were these, in eV.

```
       1 -97.6349       2 -97.0686       3 -96.8984       4 -97.0045       5 -97.9910
       6 -98.6097       7 -98.2838       8 -98.0027       9 -98.1677      10 -97.3670
      11 -98.0320      12 -98.2906      13 -97.2440      14 -97.0327      15 -97.0812
      16 -97.6756      17 -97.0719      18 -97.4306      19 -97.9120      20 -98.4479
      21 -97.8959      22 -98.1488      23 -97.8475      24 -97.1613      25 -97.2657
      26 -97.1257      27 -97.1435      28 -97.1311      29 -97.3314      30 -98.4643
      31 -98.6986      32 -97.3899      33 -97.1244      34 -97.0865      35 -97.6951
      36 -97.7104      37 -97.2005      38 -96.9016      39 -97.1135      40 -97.7250
      41 -97.0500      42 -97.6040      43 -97.8692      44 -98.3724      45 -97.8724
      46 -97.8038      47 -97.7694      48 -97.0176      49 -15.3262      50 -15.0318
      51 -43.0180      52 -43.2373      53 -43.3656      54 -43.6305      55 -43.0655
      56 -43.6640      57 -42.9934      58 -43.0493      59 -43.3922      60 -43.1473
      61 -43.1468      62 -54.5085      63 -54.5401      64 -54.4360      65 -54.4750
      66 -54.6042      67 -54.5949      68 -54.5012      69 -54.4480      70 -54.6857
      71 -54.5582      72 -54.5966      73 -54.5211      74 -77.1686      75 -76.8206
      76 -78.7323      77 -76.7682      78 -76.3436      79 -76.6288      80 -76.9158
      81 -76.6505      82 -95.0681      83 -93.5704      84 -93.4865
```

The point-charge model gives +0.246 eV for the images. Beyond 6.78 Å the 40 far atoms' potentials differ from the model's by −0.036 V, with a scatter of 0.071 V. So E_corr = 0.246 − (+1)(−0.036) = +0.282 eV.

E_defect − E_perfect = −1363.9225 − (−1320.6135) = −43.309 eV.

With the second sampling of k the same atoms gave this.

```
   1 F= -.13639232E+04 E0= -.13639232E+04  d E =-.412725E-16  mag=     0.0000
```

There the difference is −1363.9232 − (−1320.6149) = −43.308 eV. The error bar is √(0.001² + 0.071² + 0.003²), which is rounded to 0.07 eV.

Against the pure elements, with E_F = 0, E_f = −43.309 + (0.282) − (−52.817) + (−8.558) + (+1)(−0.590) = 0.64 ± 0.07 eV. It becomes 0.64 − (−1.78) + (−2.70) = −0.28 eV when fixed by the rival phases.

##### Charge 0

VASP printed this energy after each step of the relaxation, in eV, and then these last iterations.

```
   1 F= -.13626785E+04 E0= -.13626785E+04  d E =-.106141E-04  mag=     0.9983
   1 F= -.13630250E+04 E0= -.13630250E+04  d E =-.136302E+04  mag=     1.0001
   2 F= -.13631800E+04 E0= -.13631800E+04  d E =-.136318E+04  mag=     1.0000
   3 F= -.13632136E+04 E0= -.13632136E+04  d E =-.136321E+04  mag=     1.0004
   4 F= -.13632352E+04 E0= -.13632352E+04  d E =-.136324E+04  mag=     0.9998
   5 F= -.13632478E+04 E0= -.13632478E+04  d E =-.136325E+04  mag=     0.9998
   6 F= -.13632562E+04 E0= -.13632562E+04  d E =-.136326E+04  mag=     1.0001
   7 F= -.13632606E+04 E0= -.13632606E+04  d E =-.136326E+04  mag=     1.0001
   8 F= -.13632648E+04 E0= -.13632648E+04  d E =-.136326E+04  mag=     0.9999
   9 F= -.13632657E+04 E0= -.13632657E+04  d E =-.136327E+04  mag=     1.0001
  10 F= -.13632643E+04 E0= -.13632643E+04  d E =-.136326E+04  mag=     1.0000
  11 F= -.13632681E+04 E0= -.13632681E+04  d E =-.136327E+04  mag=     1.0000
   1 F= -.13632677E+04 E0= -.13632677E+04  d E =-.600011E-14  mag=     1.0000

       N       E                     dE             d eps       ncg     rms          rms(c)
...
DAV:   4    -0.136327192572E+04    0.21699E-03   -0.16470E-01  1920   0.884E-01    0.795E-01
DAV:   5    -0.136327077522E+04    0.11505E-02   -0.21629E-02  1725   0.335E-01    0.497E-01
DAV:   6    -0.136326915011E+04    0.16251E-02   -0.27109E-03  1875   0.206E-01    0.205E-01
DAV:   7    -0.136326810176E+04    0.10483E-02   -0.14936E-03  1830   0.176E-01    0.722E-02
DAV:   8    -0.136326778109E+04    0.32068E-03   -0.12399E-03  1620   0.115E-01    0.734E-02
DAV:   9    -0.136326768119E+04    0.99892E-04   -0.10278E-03  1485   0.900E-02
   1 F= -.13632677E+04 E0= -.13632677E+04  d E =-.600011E-14  mag=     1.0000

  free  energy   TOTEN  =     -1363.26768119 eV
  energy  without entropy=    -1363.26768119  energy(sigma->0) =    -1363.26768119
```

It has 1 hole more than the nominal charges would give. It started from PET-MAD's structure, with the bonds round one or two ions bent to hold the extra charge, slightly shaken. In 13 steps F fell by 0.59 eV, E0 ended at −1363.2677 eV, and the largest force ended at 0.036 eV/Å. The cell's moment is 1.00 μB. The relaxation and the second sampling of k took 19 min of wall time on 60 CPU cores.

Its atoms are Cl 1 to 48, K 49 to 50, Zn 51 to 61, Cs 62 to 73, Au 74 to 81 and Tl 82 to 84. These are the relaxed atoms nearest to the defect, and any others that moved far or hold much spin, with the moments that VASP found in their spheres.

| Atom | From the defect (Å) | Offset x, y, z (Å) | Moved (Å) | Moment (μB) |
|---|---|---|---|---|
| Tl82 (the defect's) | 0.00 | 0.00 0.00 0.00 | 0.98 | 0.24 |
| Cl8 | 2.58 | 1.48 1.70 −1.26 | 0.20 | 0.13 |
| Cl6 | 2.75 | 0.62 0.55 2.62 | 0.67 | 0.10 |
| Au76 | 2.84 | −1.37 −2.48 −0.23 | 0.54 | 0.16 |
| Cl36 | 2.95 | −1.81 2.32 0.03 | 0.31 | 0.03 |
| Cl7 | 3.02 | −2.22 −1.01 −1.78 | 0.93 | 0.07 |
| Au74 | 3.10 | 1.84 −1.62 −1.89 | 0.07 | 0.03 |
| Cl5 | 3.33 | 2.88 −1.67 0.15 | 0.06 | 0.01 |
| Au75 | 3.82 | 2.57 1.73 2.24 | 0.38 | 0.01 |
| Cl16 | 3.90 | −3.28 −0.38 2.08 | 0.10 | 0.00 |
| Cl11 | 4.21 | −0.62 −3.94 1.36 | 0.38 | 0.01 |
| Cl1 | 4.29 | 0.84 −1.50 −3.93 | 0.05 | 0.00 |
| Zn60 | 4.55 | −1.92 3.74 −1.72 | 0.24 | 0.00 |
| Cl46 | 4.89 | −2.63 2.25 −3.45 | 0.07 | 0.00 |
| K49 | 5.45 | −2.02 −2.83 −4.19 | 0.44 | 0.00 |
| Cl20 | 6.03 | 2.88 −0.08 5.30 | 0.35 | 0.00 |

VASP's levels round the last filled one were these, in eV.

```
 spin component 1
 k-point     1 :       0.2300   -0.2300    0.2500
  band No.  band energies     occupation
    354      -0.3196      1.00000
    355      -0.3032      1.00000
    356      -0.2591      1.00000
    357      -0.1194      1.00000
    358      -0.0749      1.00000
    359       0.3025      1.00000
    360       3.6065      0.00000
    361       3.8179      0.00000
    362       3.8597      0.00000
    363       4.0297      0.00000
    364       4.1374      0.00000
    365       4.2571      0.00000
 spin component 2
 k-point     1 :       0.2300   -0.2300    0.2500
  band No.  band energies     occupation
    353      -0.4852      1.00000
    354      -0.3185      1.00000
    355      -0.3024      1.00000
    356      -0.2557      1.00000
    357      -0.1089      1.00000
    358      -0.0732      1.00000
    359       0.7289      0.00000
    360       3.6178      0.00000
    361       3.8565      0.00000
    362       3.9063      0.00000
    363       4.0614      0.00000
    364       4.1641      0.00000
```

The mean potential at the atoms differs from the perfect cell's so that −0.076 eV is added to each, and the perfect cell's highest filled level, −0.091 eV, is taken away. The shares are from VASP's projections on the atoms.

| Spin | Band | Level (eV) | Filling | Atoms spanned | Largest shares |
|---|---|---|---|---|---|
| up | 359 | 0.32 | 1.00 | 6.9 | Tl82 28%, Au76 18%, Cl8 11% |
| up | 360 | 3.62 | 0.00 | 17.7 | Au79 13%, Au81 10%, Au77 9% |
| down | 358 | −0.06 | 1.00 | 6.1 | Au79 31%, Au81 23%, Au75 7% |
| down | 359 | 0.74 | 0.00 | 5.9 | Tl82 30%, Au76 20%, Cl8 13% |

E_defect − E_perfect = −1363.2677 − (−1320.6135) = −42.654 eV.

With the second sampling of k the same atoms gave this.

```
   1 F= -.13632693E+04 E0= -.13632693E+04  d E =-.189911E-14  mag=     1.0000
```

There the difference is −1363.2693 − (−1320.6149) = −42.654 eV. The error bar is √(0.000² + 0.002²), which is rounded to 0.01 eV.

Against the pure elements, with E_F = 0, E_f = −42.654 − (−52.817) + (−8.558) = 1.61 ± 0.01 eV. It becomes 1.61 − (−1.78) + (−2.70) = 0.69 eV when fixed by the rival phases.

##### Charge −1

VASP printed this energy after each step of the relaxation, in eV, and then these last iterations.

```
   1 F= -.13561015E+04 E0= -.13561015E+04  d E =-.279411E-15
   1 F= -.13598206E+04 E0= -.13598206E+04  d E =-.135982E+04
   2 F= -.13613474E+04 E0= -.13613474E+04  d E =-.136135E+04
   3 F= -.13621610E+04 E0= -.13621610E+04  d E =-.136216E+04
   4 F= -.13625810E+04 E0= -.13625810E+04  d E =-.136258E+04
   5 F= -.13627119E+04 E0= -.13627119E+04  d E =-.136271E+04
   6 F= -.13627627E+04 E0= -.13627627E+04  d E =-.136276E+04
   7 F= -.13627898E+04 E0= -.13627898E+04  d E =-.136279E+04
   8 F= -.13628181E+04 E0= -.13628181E+04  d E =-.136282E+04
   9 F= -.13628414E+04 E0= -.13628414E+04  d E =-.136284E+04
  10 F= -.13628552E+04 E0= -.13628552E+04  d E =-.136286E+04
  11 F= -.13628682E+04 E0= -.13628682E+04  d E =-.136287E+04
  12 F= -.13628770E+04 E0= -.13628770E+04  d E =-.136288E+04
  13 F= -.13628817E+04 E0= -.13628817E+04  d E =-.136288E+04
  14 F= -.13628879E+04 E0= -.13628879E+04  d E =-.136289E+04
  15 F= -.13628907E+04 E0= -.13628907E+04  d E =-.136289E+04
  16 F= -.13628954E+04 E0= -.13628954E+04  d E =-.136290E+04
  17 F= -.13628961E+04 E0= -.13628961E+04  d E =-.136290E+04
  18 F= -.13628974E+04 E0= -.13628974E+04  d E =-.136290E+04
   1 F= -.13628981E+04 E0= -.13628981E+04  d E =-.323985E-14
   1 F= -.13628783E+04 E0= -.13628783E+04  d E =-.381770E-15
   1 F= -.13628979E+04 E0= -.13628979E+04  d E =-.808489E-13

       N       E                     dE             d eps       ncg     rms          rms(c)
...
DAV:   6    -0.136290773224E+04    0.65857E-01   -0.13261E-01   904   0.102E+00    0.149E+00
DAV:   7    -0.136290054006E+04    0.71922E-02   -0.10421E-01   904   0.701E-01    0.610E-01
DAV:   8    -0.136289904198E+04    0.14981E-02   -0.12243E-02   936   0.340E-01    0.446E-01
DAV:   9    -0.136289846028E+04    0.58170E-03   -0.73265E-03   960   0.287E-01    0.180E-01
DAV:  10    -0.136289797939E+04    0.48089E-03   -0.19965E-03   936   0.194E-01    0.111E-01
DAV:  11    -0.136289786686E+04    0.11253E-03   -0.15930E-03   744   0.910E-02
   1 F= -.13628979E+04 E0= -.13628979E+04  d E =-.808489E-13

  free  energy   TOTEN  =     -1362.89786686 eV
  energy  without entropy=    -1362.89786686  energy(sigma->0) =    -1362.89786686
```

At this charge every ion could keep its nominal one. It started from the perfect crystal's positions, slightly shaken. In 22 steps F fell by 6.80 eV, E0 ended at −1362.8979 eV, and the largest force ended at 0.063 eV/Å. Its electrons are even in number, and this run had no unpaired spins. The relaxation and the second sampling of k took 55 min of wall time on 16 CPU cores.

Its atoms are Cl 1 to 48, K 49 to 50, Zn 51 to 61, Cs 62 to 73, Au 74 to 81 and Tl 82 to 84. These are the relaxed atoms nearest to the defect, and any others that moved far.

| Atom | From the defect (Å) | Offset x, y, z (Å) | Moved (Å) |
|---|---|---|---|
| Tl82 (the defect's) | 0.00 | 0.00 0.00 0.00 | 1.01 |
| Cl8 | 2.77 | 1.45 1.41 −1.89 | 0.09 |
| Cl7 | 3.11 | −1.94 −1.30 −2.06 | 0.61 |
| Cl36 | 3.15 | −1.91 2.45 −0.54 | 0.08 |
| Au76 | 3.18 | −1.14 −2.90 −0.62 | 0.30 |
| Cl6 | 3.19 | 1.01 0.64 2.96 | 1.71 |
| Cl5 | 3.36 | 2.79 −1.84 −0.30 | 0.20 |
| Au74 | 3.48 | 1.79 −1.82 −2.36 | 0.14 |
| Cl16 | 3.60 | −3.22 −0.56 1.50 | 0.11 |
| Au75 | 3.76 | 2.81 1.61 1.91 | 0.73 |
| Cs65 | 4.47 | −2.10 2.67 2.91 | 0.25 |
| Cl11 | 4.55 | −0.47 −4.42 0.95 | 0.07 |
| Cs67 | 4.80 | 0.26 −2.74 3.94 | 0.15 |
| Zn60 | 4.84 | −1.98 3.73 −2.36 | 0.13 |
| Cl42 | 5.34 | 4.50 2.74 0.88 | 0.31 |
| Au77 | 5.75 | 4.78 −0.41 3.16 | 0.51 |
| Cl41 | 5.82 | 0.83 3.73 4.39 | 0.84 |
| Cl20 | 6.11 | 3.47 −0.24 5.02 | 0.97 |
| Cl47 | 7.80 | −1.95 3.49 6.70 | 0.30 |

VASP's levels round the last filled one were these, in eV.

```
 k-point     1 :       0.2300   -0.2300    0.2500
  band No.  band energies     occupation
    354      -0.3620      2.00000
    355      -0.3324      2.00000
    356      -0.2204      2.00000
    357      -0.1908      2.00000
    358      -0.1304      2.00000
    359       0.0083      2.00000
    360       3.6236      0.00000
    361       3.8491      0.00000
    362       3.9348      0.00000
    363       4.0316      0.00000
    364       4.1607      0.00000
    365       4.2579      0.00000
```

The mean potential at the atoms differs from the perfect cell's so that −0.093 eV is added to each, and the perfect cell's highest filled level, −0.091 eV, is taken away. The shares are from VASP's projections on the atoms.

| Band | Level (eV) | Filling | Atoms spanned | Largest shares |
|---|---|---|---|---|
| 359 | 0.01 | 1.00 | 7.3 | Cl8 23%, Tl82 20%, Au76 18% |
| 360 | 3.62 | 0.00 | 14.2 | Au79 18%, Au81 10%, Au80 9% |

VASP's potentials at the atoms were these, in eV.

```
       1 -97.3979       2 -97.1732       3 -97.0734       4 -97.1524       5 -97.5645
       6 -98.2616       7 -97.5904       8 -96.2715       9 -97.2795      10 -97.3406
      11 -97.5982      12 -98.2401      13 -97.1346      14 -97.0857      15 -97.1369
      16 -97.7321      17 -97.2093      18 -97.5249      19 -97.8264      20 -97.9033
      21 -97.9185      22 -98.1691      23 -97.9390      24 -97.2933      25 -97.5092
      26 -97.2951      27 -97.2966      28 -97.1952      29 -97.4903      30 -98.5578
      31 -98.7798      32 -97.5291      33 -97.2055      34 -97.1550      35 -97.7281
      36 -97.1463      37 -97.3166      38 -96.9243      39 -97.0135      40 -97.7465
      41 -96.6937      42 -97.6754      43 -98.0517      44 -98.5418      45 -98.1192
      46 -97.8948      47 -97.8656      48 -97.1767      49 -15.0109      50 -15.2670
      51 -43.1351      52 -43.3374      53 -43.4108      54 -43.4462      55 -43.1976
      56 -43.7778      57 -42.9381      58 -43.2098      59 -43.5940      60 -43.1134
      61 -43.3455      62 -54.6484      63 -54.6189      64 -54.5391      65 -54.7184
      66 -54.6038      67 -54.7899      68 -54.4699      69 -54.4474      70 -54.6593
      71 -54.7192      72 -54.6114      73 -54.5600      74 -76.5491      75 -76.9872
      76 -76.9046      77 -76.6772      78 -76.5672      79 -76.7366      80 -77.0120
      81 -76.7306      82 -93.2670      83 -93.6111      84 -93.7205
```

The point-charge model gives +0.246 eV for the images. Beyond 6.78 Å the 44 far atoms' potentials differ from the model's by −0.108 V, with a scatter of 0.076 V. So E_corr = 0.246 − (−1)(−0.108) = +0.138 eV.

E_defect − E_perfect = −1362.8979 − (−1320.6135) = −42.284 eV.

With the second sampling of k the same atoms gave this.

```
   1 F= -.13628993E+04 E0= -.13628993E+04  d E =-.745222E-16
```

There the difference is −1362.8993 − (−1320.6149) = −42.284 eV. The error bar is √(0.000² + 0.076² + 0.003²), which is rounded to 0.08 eV.

Against the pure elements, with E_F = 0, E_f = −42.284 + (0.138) − (−52.817) + (−8.558) + (−1)(−0.590) = 2.70 ± 0.08 eV. It becomes 2.70 − (−1.78) + (−2.70) = 1.78 eV when fixed by the rival phases.

##### Its transition levels

Its lowest states cross where E_F = (1.61 − (0.64))/1 = 0.96 eV, from +1 to 0 and E_F = (2.70 − (1.61))/1 = 1.10 eV, from 0 to −1.

#### The Tl-on-Au antisite, on site Au2

##### Charge +2, started with one Tl oxidised by two

VASP printed this energy after each step of the relaxation, in eV, and then these last iterations.

```
   1 F= -.13137809E+04 E0= -.13137809E+04  d E =-.229984E-04
   1 F= -.13228954E+04 E0= -.13228954E+04  d E =-.132290E+04
   2 F= -.13234328E+04 E0= -.13234328E+04  d E =-.132343E+04
   3 F= -.13240085E+04 E0= -.13240085E+04  d E =-.132401E+04
   4 F= -.13243204E+04 E0= -.13243204E+04  d E =-.132432E+04
   5 F= -.13245399E+04 E0= -.13245399E+04  d E =-.132454E+04
   6 F= -.13247597E+04 E0= -.13247597E+04  d E =-.132476E+04
   7 F= -.13248176E+04 E0= -.13248176E+04  d E =-.132482E+04
   8 F= -.13248524E+04 E0= -.13248524E+04  d E =-.132485E+04
   9 F= -.13248709E+04 E0= -.13248709E+04  d E =-.132487E+04
  10 F= -.13248840E+04 E0= -.13248840E+04  d E =-.132488E+04
  11 F= -.13248942E+04 E0= -.13248942E+04  d E =-.132489E+04
  12 F= -.13248994E+04 E0= -.13248994E+04  d E =-.132490E+04
  13 F= -.13249032E+04 E0= -.13249032E+04  d E =-.132490E+04
  14 F= -.13249056E+04 E0= -.13249056E+04  d E =-.132491E+04
  15 F= -.13249076E+04 E0= -.13249076E+04  d E =-.132491E+04
  16 F= -.13249085E+04 E0= -.13249085E+04  d E =-.132491E+04
  17 F= -.13249100E+04 E0= -.13249100E+04  d E =-.132491E+04
  18 F= -.13249104E+04 E0= -.13249104E+04  d E =-.132491E+04
   1 F= -.13249115E+04 E0= -.13249115E+04  d E =-.441615E-11
   1 F= -.13248940E+04 E0= -.13248940E+04  d E =-.261033E-33
   1 F= -.13249120E+04 E0= -.13249120E+04  d E =-.204183E-33

       N       E                     dE             d eps       ncg     rms          rms(c)
...
DAV:   8    -0.132491283358E+04    0.99402E-03   -0.22011E-02   928   0.367E-01    0.389E-01
DAV:   9    -0.132491260093E+04    0.23265E-03   -0.57468E-03  1048   0.258E-01    0.181E-01
DAV:  10    -0.132491233070E+04    0.27023E-03   -0.89363E-04   704   0.162E-01    0.812E-02
DAV:  11    -0.132491190434E+04    0.42636E-03   -0.13061E-03   752   0.215E-01    0.735E-02
DAV:  12    -0.132491195927E+04   -0.54931E-04   -0.17936E-03   752   0.873E-02    0.649E-02
DAV:  13    -0.132491196192E+04   -0.26481E-05   -0.21253E-04   432   0.393E-02
   1 F= -.13249120E+04 E0= -.13249120E+04  d E =-.204183E-33

  free  energy   TOTEN  =     -1324.91196192 eV
  energy  without entropy=    -1324.91196192  energy(sigma->0) =    -1324.91196192
```

It has 2 holes more than the nominal charges would give. It started from the atoms of charge 0, with that cation's neighbours drawn in. In 22 steps F fell by 11.13 eV, E0 ended at −1324.9120 eV, and the largest force ended at 0.039 eV/Å. Its electrons are even in number, and this run had no unpaired spins. The relaxation and the second sampling of k took 52 min of wall time on 16 CPU cores.

Its atoms are Cl 1 to 48, K 49 to 50, Zn 51 to 62, Cs 63 to 74, Au 75 to 81 and Tl 82 to 84. These are the relaxed atoms nearest to the defect, and any others that moved far.

| Atom | From the defect (Å) | Offset x, y, z (Å) | Moved (Å) |
|---|---|---|---|
| Tl82 (the defect's) | 0.00 | 0.00 0.00 0.00 | 0.73 |
| Cl42 | 2.47 | 1.80 1.64 −0.45 | 0.42 |
| Cl6 | 2.58 | −2.42 −0.86 0.15 | 0.59 |
| Cl41 | 2.76 | −1.10 1.84 1.74 | 1.10 |
| Cl5 | 2.76 | 0.45 −2.28 −1.49 | 0.37 |
| Cl8 | 2.84 | −1.01 0.83 −2.52 | 0.74 |
| Au77 | 2.85 | 1.93 −1.34 1.60 | 0.30 |
| Cl20 | 3.42 | 0.29 −1.17 3.20 | 0.25 |
| Zn51 | 3.59 | −3.04 0.04 −1.92 | 0.38 |
| Zn54 | 3.76 | −0.02 1.14 3.58 | 0.25 |
| Cl40 | 3.93 | 3.66 −1.42 0.13 | 0.25 |
| Cs71 | 4.18 | 2.49 −0.12 −3.35 | 0.36 |
| Au75 | 4.25 | −0.63 −2.30 −3.51 | 0.34 |
| Cl15 | 4.64 | 0.71 −4.45 1.11 | 0.13 |
| Cl39 | 5.04 | 0.70 4.86 1.16 | 0.34 |
| Tl84 | 5.69 | 3.48 −4.49 −0.35 | 0.40 |

VASP's levels round the last filled one were these, in eV.

```
 k-point     1 :       0.2300   -0.2300    0.2500
  band No.  band energies     occupation
    353      -0.4383      2.00000
    354      -0.4119      2.00000
    355      -0.2534      2.00000
    356      -0.1947      2.00000
    357      -0.1573      2.00000
    358       0.0806      2.00000
    359       0.4977      0.00000
    360       3.4781      0.00000
    361       3.7407      0.00000
    362       3.8401      0.00000
    363       4.0223      0.00000
    364       4.1498      0.00000
```

The mean potential at the atoms differs from the perfect cell's so that −0.015 eV is added to each, and the perfect cell's highest filled level, −0.091 eV, is taken away. The shares are from VASP's projections on the atoms.

| Band | Level (eV) | Filling | Atoms spanned | Largest shares |
|---|---|---|---|---|
| 358 | 0.16 | 1.00 | 3.9 | Au79 43%, Au81 24%, Cl18 5% |
| 359 | 0.57 | 0.00 | 5.6 | Tl82 35%, Cl42 14%, Au77 12% |

VASP's potentials at the atoms were these, in eV.

```
       1 -97.6928       2 -97.1592       3 -97.1248       4 -97.0521       5 -98.7244
       6 -98.8742       7 -98.8851       8 -98.3610       9 -97.1289      10 -97.0895
      11 -97.5426      12 -98.0188      13 -97.2097      14 -96.8655      15 -97.0822
      16 -97.7638      17 -97.0358      18 -97.3893      19 -98.1026      20 -98.9809
      21 -98.2910      22 -97.9152      23 -97.7265      24 -97.0326      25 -97.2543
      26 -97.0349      27 -97.0599      28 -97.1012      29 -97.2928      30 -98.3006
      31 -98.5930      32 -97.2613      33 -97.3344      34 -97.2278      35 -97.6227
      36 -98.3441      37 -97.2151      38 -96.9628      39 -96.9774      40 -98.0917
      41 -98.2470      42 -98.1723      43 -97.9001      44 -98.3847      45 -97.8575
      46 -98.0611      47 -97.8924      48 -97.0137      49 -15.1333      50 -15.0652
      51 -44.1238      52 -42.9625      53 -43.0948      54 -43.8900      55 -43.2076
      56 -43.2249      57 -43.4929      58 -42.9807      59 -43.1356      60 -43.3587
      61 -43.3832      62 -43.0575      63 -54.3157      64 -54.5564      65 -54.4534
      66 -54.7750      67 -54.5527      68 -54.4355      69 -54.6321      70 -54.4560
      71 -54.8083      72 -54.6406      73 -54.6059      74 -54.5574      75 -77.1292
      76 -76.8929      77 -78.0433      78 -76.3903      79 -76.4889      80 -76.8698
      81 -76.6774      82 -95.5099      83 -93.5462      84 -93.6947
```

The point-charge model gives +0.984 eV for the images. Beyond 6.78 Å the 40 far atoms' potentials differ from the model's by −0.004 V, with a scatter of 0.061 V. So E_corr = 0.984 − (+2)(−0.004) = +0.991 eV.

E_defect − E_perfect = −1324.9120 − (−1320.6135) = −4.299 eV.

With the second sampling of k the same atoms gave this.

```
   1 F= -.13249175E+04 E0= -.13249175E+04  d E =-.542596E-20
```

There the difference is −1324.9175 − (−1320.6149) = −4.303 eV. The error bar is √(0.004² + 0.122² + 0.001²), which is rounded to 0.12 eV.

Against the pure elements, with E_F = 0, E_f = −4.299 + (0.991) − (−52.817) + (−50.386) + (+2)(−0.590) = −2.06 ± 0.12 eV. It becomes −2.06 − (−1.78) + (0.04) = −0.23 eV when fixed by the rival phases.

##### Charge 0

VASP printed this energy after each step of the relaxation, in eV, and then these last iterations.

```
   1 F= -.13244196E+04 E0= -.13244196E+04  d E =-.779132E-19
   1 F= -.13244980E+04 E0= -.13244980E+04  d E =-.132450E+04
   2 F= -.13245325E+04 E0= -.13245325E+04  d E =-.132453E+04
   3 F= -.13245467E+04 E0= -.13245467E+04  d E =-.132455E+04
   4 F= -.13245545E+04 E0= -.13245545E+04  d E =-.132455E+04
   5 F= -.13245579E+04 E0= -.13245579E+04  d E =-.132456E+04
   6 F= -.13245606E+04 E0= -.13245606E+04  d E =-.132456E+04
   7 F= -.13245615E+04 E0= -.13245615E+04  d E =-.132456E+04
   8 F= -.13245592E+04 E0= -.13245592E+04  d E =-.132456E+04
   9 F= -.13245659E+04 E0= -.13245659E+04  d E =-.132457E+04
  10 F= -.13245651E+04 E0= -.13245651E+04  d E =-.132457E+04
  11 F= -.13245691E+04 E0= -.13245691E+04  d E =-.132457E+04
  12 F= -.13245697E+04 E0= -.13245697E+04  d E =-.132457E+04
  13 F= -.13245711E+04 E0= -.13245711E+04  d E =-.132457E+04
  14 F= -.13245719E+04 E0= -.13245719E+04  d E =-.132457E+04
  15 F= -.13245714E+04 E0= -.13245714E+04  d E =-.132457E+04
  16 F= -.13245732E+04 E0= -.13245732E+04  d E =-.132457E+04
   1 F= -.13245730E+04 E0= -.13245730E+04  d E =-.307738E-26

       N       E                     dE             d eps       ncg     rms          rms(c)
...
DAV:   2    -0.132459813743E+04    0.10003E+00   -0.37338E-01   772   0.130E+00    0.114E+00
DAV:   3    -0.132457339327E+04    0.24744E-01   -0.12805E-01   832   0.605E-01    0.499E-01
DAV:   4    -0.132457358461E+04   -0.19134E-03   -0.39420E-02   904   0.408E-01    0.395E-01
DAV:   5    -0.132457348804E+04    0.96576E-04   -0.43645E-03   848   0.160E-01    0.239E-01
DAV:   6    -0.132457317139E+04    0.31664E-03   -0.42033E-04   512   0.116E-01    0.112E-01
DAV:   7    -0.132457300544E+04    0.16596E-03   -0.90606E-04   624   0.868E-02
   1 F= -.13245730E+04 E0= -.13245730E+04  d E =-.307738E-26

  free  energy   TOTEN  =     -1324.57300544 eV
  energy  without entropy=    -1324.57300544  energy(sigma->0) =    -1324.57300544
```

At this charge every ion could keep its nominal one. It started from PET-MAD's structure, slightly shaken. In 18 steps F fell by 0.15 eV, E0 ended at −1324.5730 eV, and the largest force ended at 0.021 eV/Å. Its electrons are even in number, and this run had no unpaired spins. The relaxation and the second sampling of k took 31 min of wall time on 16 CPU cores.

Its atoms are Cl 1 to 48, K 49 to 50, Zn 51 to 62, Cs 63 to 74, Au 75 to 81 and Tl 82 to 84. These are the relaxed atoms nearest to the defect, and any others that moved far.

| Atom | From the defect (Å) | Offset x, y, z (Å) | Moved (Å) |
|---|---|---|---|
| Tl82 (the defect's) | 0.00 | 0.00 0.00 0.00 | 0.63 |
| Cl42 | 2.93 | 1.93 2.12 −0.59 | 0.52 |
| Au77 | 3.03 | 2.01 −1.40 1.79 | 0.54 |
| Cl6 | 3.08 | −2.93 −0.95 0.05 | 0.67 |
| Cl41 | 3.19 | −1.61 1.93 1.96 | 0.65 |
| Cl5 | 3.34 | 0.43 −2.71 −1.90 | 0.21 |
| Cl8 | 3.34 | −1.31 0.54 −3.02 | 0.36 |
| Cl20 | 3.58 | 0.31 −1.23 3.35 | 0.49 |
| Zn54 | 3.67 | −0.35 1.03 3.51 | 0.25 |
| Zn51 | 3.76 | −3.16 −0.20 −2.02 | 0.21 |
| Cs71 | 3.89 | 2.17 −0.08 −3.22 | 0.20 |
| Cl40 | 3.97 | 3.66 −1.52 0.23 | 0.30 |
| Cs70 | 4.45 | −0.32 3.76 −2.35 | 0.02 |
| Cl19 | 4.45 | 1.67 2.11 3.55 | 0.14 |

VASP's levels round the last filled one were these, in eV.

```
 k-point     1 :       0.2300   -0.2300    0.2500
  band No.  band energies     occupation
    354      -0.3814      2.00000
    355      -0.3597      2.00000
    356      -0.3073      2.00000
    357      -0.2702      2.00000
    358      -0.0230      2.00000
    359       0.0518      2.00000
    360       3.5963      0.00000
    361       3.8295      0.00000
    362       3.9587      0.00000
    363       4.0412      0.00000
    364       4.2197      0.00000
    365       4.3456      0.00000
```

The mean potential at the atoms differs from the perfect cell's so that −0.046 eV is added to each, and the perfect cell's highest filled level, −0.091 eV, is taken away. The shares are from VASP's projections on the atoms.

| Band | Level (eV) | Filling | Atoms spanned | Largest shares |
|---|---|---|---|---|
| 359 | 0.10 | 1.00 | 7 | Au79 26%, Au81 24%, Cl16 7% |
| 360 | 3.64 | 0.00 | 12 | Au77 19%, Au79 13%, Au80 8% |

E_defect − E_perfect = −1324.5730 − (−1320.6135) = −3.960 eV.

With the second sampling of k the same atoms gave this.

```
   1 F= -.13245736E+04 E0= -.13245736E+04  d E =-.150296E-20
```

There the difference is −1324.5736 − (−1320.6149) = −3.959 eV. The error bar is √(0.001² + 0.001²), which is rounded to 0.01 eV.

Against the pure elements, with E_F = 0, E_f = −3.960 − (−52.817) + (−50.386) = −1.53 ± 0.01 eV. It becomes −1.53 − (−1.78) + (0.04) = 0.30 eV when fixed by the rival phases.

##### Its transition levels

Its lowest states cross where E_F = (−1.53 − (−2.06))/2 = 0.26 eV, from +2 to 0.

#### The Zn vacancy, on site Zn1

##### Charge 0

VASP printed this energy after each step of the relaxation, in eV, and then these last iterations.

```
   1 F= -.13076817E+04 E0= -.13076781E+04  d E =-.720595E-02  mag=     0.3015
   1 F= -.13079599E+04 E0= -.13079599E+04  d E =-.130796E+04  mag=     0.0000
   2 F= -.13081881E+04 E0= -.13081881E+04  d E =-.130819E+04  mag=     0.0000
   3 F= -.13082515E+04 E0= -.13082515E+04  d E =-.130825E+04  mag=     0.0000
   4 F= -.13083128E+04 E0= -.13083128E+04  d E =-.130831E+04  mag=     0.0000
   5 F= -.13083416E+04 E0= -.13083416E+04  d E =-.130834E+04  mag=    -0.0000
   6 F= -.13083426E+04 E0= -.13083426E+04  d E =-.130834E+04  mag=     0.0000
   7 F= -.13083726E+04 E0= -.13083726E+04  d E =-.130837E+04  mag=    -0.0000
   8 F= -.13083393E+04 E0= -.13083393E+04  d E =-.130834E+04  mag=    -0.0000
   9 F= -.13083867E+04 E0= -.13083867E+04  d E =-.130839E+04  mag=    -0.0000
  10 F= -.13083951E+04 E0= -.13083951E+04  d E =-.130840E+04  mag=     0.0000
  11 F= -.13083522E+04 E0= -.13083522E+04  d E =-.130835E+04  mag=    -0.0000
  12 F= -.13084023E+04 E0= -.13084023E+04  d E =-.130840E+04  mag=     0.0000
  13 F= -.13084080E+04 E0= -.13084080E+04  d E =-.130841E+04  mag=    -0.0000
  14 F= -.13084089E+04 E0= -.13084089E+04  d E =-.130841E+04  mag=     0.0000
  15 F= -.13084091E+04 E0= -.13084091E+04  d E =-.130841E+04  mag=     0.0000
  16 F= -.13084104E+04 E0= -.13084104E+04  d E =-.130841E+04  mag=     0.0000
  17 F= -.13084123E+04 E0= -.13084123E+04  d E =-.130841E+04  mag=     0.0000
  18 F= -.13084057E+04 E0= -.13084057E+04  d E =-.130841E+04  mag=    -0.0000
  19 F= -.13084173E+04 E0= -.13084173E+04  d E =-.130842E+04  mag=     0.0000
  20 F= -.13083088E+04 E0= -.13083088E+04  d E =-.130831E+04  mag=     0.0000
  21 F= -.13084181E+04 E0= -.13084181E+04  d E =-.130842E+04  mag=    -0.0000
  22 F= -.13084212E+04 E0= -.13084212E+04  d E =-.130842E+04  mag=    -0.0000
  23 F= -.13084131E+04 E0= -.13084131E+04  d E =-.130841E+04  mag=     0.0000
  24 F= -.13084180E+04 E0= -.13084180E+04  d E =-.130842E+04  mag=     0.0000
  25 F= -.13082775E+04 E0= -.13082775E+04  d E =-.130828E+04  mag=     0.0000
  26 F= -.13084183E+04 E0= -.13084183E+04  d E =-.130842E+04  mag=    -0.0000
   1 F= -.13084184E+04 E0= -.13084184E+04  d E =-.736528E-25  mag=    -0.0000

       N       E                     dE             d eps       ncg     rms          rms(c)
DAV:   1    -0.130841838069E+04   -0.13084E+04   -0.31924E-06   900   0.409E-03    0.256E-03
DAV:   2    -0.130841838091E+04   -0.22052E-06   -0.72596E-07   840   0.193E-03    0.191E-03
DAV:   3    -0.130841838093E+04   -0.20576E-07   -0.16605E-07   840   0.882E-04    0.206E-03
DAV:   4    -0.130841838096E+04   -0.32553E-07   -0.55815E-08   840   0.550E-04
   1 F= -.13084184E+04 E0= -.13084184E+04  d E =-.736528E-25  mag=    -0.0000

  free  energy   TOTEN  =     -1308.41838096 eV
  energy  without entropy=    -1308.41838096  energy(sigma->0) =    -1308.41838096
```

It has 2 holes more than the nominal charges would give. It started from PET-MAD's structure, with the bonds round one or two ions bent to hold the extra charge, slightly shaken. In 28 steps F fell by 0.74 eV, E0 ended at −1308.4184 eV, and the largest force ended at 0.083 eV/Å. The cell's moment is 0.00 μB. The relaxation and the second sampling of k took 53 min of wall time on 60 CPU cores.

Its atoms are Cl 1 to 48, K 49 to 50, Zn 51 to 61, Cs 62 to 73, Au 74 to 81 and Tl 82 to 83. These are the relaxed atoms nearest to the defect, and any others that moved far or hold much spin, with the moments that VASP found in their spheres.

| Atom | From the defect (Å) | Offset x, y, z (Å) | Moved (Å) | Moment (μB) |
|---|---|---|---|---|
| Cl8 | 1.80 | 1.60 0.80 0.24 | 1.50 | 0.00 |
| Cl7 | 2.19 | −1.17 −1.45 −1.16 | 0.21 | 0.00 |
| Cl36 | 2.80 | −1.88 2.06 0.17 | 0.48 | 0.00 |
| Cl6 | 3.00 | 1.16 −1.54 2.29 | 1.18 | 0.00 |
| Au76 | 3.29 | −0.69 −3.21 0.20 | 0.22 | 0.00 |
| Au75 | 3.47 | 2.85 −0.04 1.98 | 0.73 | 0.00 |
| Cl16 | 3.89 | −2.96 −1.22 2.21 | 0.11 | 0.00 |
| Au74 | 3.97 | 2.28 −2.59 −1.97 | 0.23 | 0.00 |
| Zn60 | 4.06 | −1.83 3.19 −1.72 | 0.27 | 0.00 |
| Cl46 | 4.37 | −2.38 1.50 −3.34 | 0.23 | 0.00 |
| Cs68 | 4.38 | 0.90 0.97 −4.18 | 0.49 | 0.00 |
| Cs65 | 4.42 | −1.93 1.85 3.51 | 0.12 | 0.00 |
| Cs64 | 4.46 | −4.35 −0.08 −0.95 | 0.16 | 0.00 |
| Cl5 | 4.47 | 3.53 −2.74 −0.07 | 0.48 | 0.00 |
| Cl41 | 4.76 | 1.37 2.11 4.03 | 0.62 | 0.00 |
| Cl42 | 5.07 | 4.48 1.59 1.76 | 0.38 | 0.00 |
| K49 | 5.18 | −1.78 −3.39 −3.49 | 0.31 | 0.00 |
| Cs67 | 6.12 | 0.47 −3.73 4.84 | 0.31 | 0.00 |
| Cl33 | 6.14 | −3.38 4.81 −1.74 | 0.40 | 0.00 |
| Tl83 | 6.25 | −3.36 5.09 1.35 | 0.53 | 0.00 |
| Cl40 | 6.69 | 6.19 −1.52 2.03 | 0.41 | 0.00 |

VASP's levels round the last filled one were these, in eV. The second spin's were the same.

```
 spin component 1
 k-point     1 :       0.2300   -0.2300    0.2500
  band No.  band energies     occupation
    347      -0.4185      1.00000
    348      -0.3770      1.00000
    349      -0.3295      1.00000
    350      -0.2576      1.00000
    351      -0.2067      1.00000
    352      -0.1440      1.00000
    353       0.2731      0.00000
    354       3.1906      0.00000
    355       3.6373      0.00000
    356       3.9149      0.00000
    357       4.0636      0.00000
    358       4.1759      0.00000
```

The mean potential at the atoms differs from the perfect cell's so that +0.078 eV is added to each, and the perfect cell's highest filled level, −0.091 eV, is taken away. The shares are from VASP's projections on the atoms.

| Band | Level (eV) | Filling | Atoms spanned | Largest shares |
|---|---|---|---|---|
| 352 | 0.03 | 1.00 | 4.2 | Au79 40%, Au81 25%, Cl18 6% |
| 353 | 0.44 | 0.00 | 4.8 | Au75 35%, Cl8 19%, Au77 18% |
| 354 | 3.36 | 0.00 | 6.6 | Au77 26%, Au75 22%, Cl20 10% |

E_defect − E_perfect = −1308.4184 − (−1320.6135) = 12.195 eV.

With the second sampling of k the same atoms gave this.

```
   1 F= -.13084215E+04 E0= -.13084215E+04  d E =-.168217E-25  mag=     0.0000
```

There the difference is −1308.4215 − (−1320.6149) = 12.193 eV. The error bar is √(0.002² + 0.009²), which is rounded to 0.01 eV.

Against the pure elements, with E_F = 0, E_f = 12.195 + (−8.558) = 3.64 ± 0.01 eV. It becomes 3.64 + (−2.70) = 0.94 eV when fixed by the rival phases.

##### Charge −1

VASP printed this energy after each step of the relaxation, in eV, and then these last iterations.

```
   1 F= -.13069690E+04 E0= -.13069670E+04  d E =-.400128E-02  mag=     0.9984
   1 F= -.13074712E+04 E0= -.13074712E+04  d E =-.130747E+04  mag=     1.0003
   2 F= -.13077804E+04 E0= -.13077804E+04  d E =-.130778E+04  mag=     1.0000
   3 F= -.13079823E+04 E0= -.13079823E+04  d E =-.130798E+04  mag=     1.0002
   4 F= -.13079810E+04 E0= -.13079810E+04  d E =-.130798E+04  mag=     0.9999
   5 F= -.13079973E+04 E0= -.13079973E+04  d E =-.130800E+04  mag=     1.0003
   6 F= -.13080762E+04 E0= -.13080762E+04  d E =-.130808E+04  mag=     1.0000
   7 F= -.13081249E+04 E0= -.13081249E+04  d E =-.130812E+04  mag=     1.0004
   8 F= -.13081327E+04 E0= -.13081327E+04  d E =-.130813E+04  mag=     0.9999
   9 F= -.13081449E+04 E0= -.13081449E+04  d E =-.130814E+04  mag=     0.9996
  10 F= -.13081578E+04 E0= -.13081578E+04  d E =-.130816E+04  mag=     0.9998
  11 F= -.13081753E+04 E0= -.13081753E+04  d E =-.130818E+04  mag=     0.9996
  12 F= -.13081841E+04 E0= -.13081841E+04  d E =-.130818E+04  mag=     0.9999
  13 F= -.13081889E+04 E0= -.13081889E+04  d E =-.130819E+04  mag=     1.0002
  14 F= -.13081983E+04 E0= -.13081983E+04  d E =-.130820E+04  mag=     1.0001
  15 F= -.13082029E+04 E0= -.13082029E+04  d E =-.130820E+04  mag=     0.9999
  16 F= -.13082083E+04 E0= -.13082083E+04  d E =-.130821E+04  mag=     1.0000
  17 F= -.13082046E+04 E0= -.13082046E+04  d E =-.130820E+04  mag=     1.0000
  18 F= -.13082153E+04 E0= -.13082153E+04  d E =-.130822E+04  mag=     1.0000
  19 F= -.13082093E+04 E0= -.13082093E+04  d E =-.130821E+04  mag=     1.0000
  20 F= -.13082190E+04 E0= -.13082190E+04  d E =-.130822E+04  mag=     1.0000
  21 F= -.13082151E+04 E0= -.13082151E+04  d E =-.130822E+04  mag=     1.0000
  22 F= -.13082204E+04 E0= -.13082204E+04  d E =-.130822E+04  mag=     1.0000
  23 F= -.13082215E+04 E0= -.13082215E+04  d E =-.130822E+04  mag=     1.0001
  24 F= -.13082246E+04 E0= -.13082246E+04  d E =-.130822E+04  mag=     1.0000
   1 F= -.13082243E+04 E0= -.13082243E+04  d E =-.176599E-16  mag=     1.0000

       N       E                     dE             d eps       ncg     rms          rms(c)
...
DAV:   5    -0.130823028565E+04    0.19396E-02   -0.22811E-02  1620   0.313E-01    0.574E-01
DAV:   6    -0.130822732790E+04    0.29577E-02   -0.27576E-03  2085   0.247E-01    0.259E-01
DAV:   7    -0.130822478731E+04    0.25406E-02   -0.39863E-03  2055   0.317E-01    0.177E-01
DAV:   8    -0.130822436143E+04    0.42588E-03   -0.41542E-03  1920   0.156E-01    0.140E-01
DAV:   9    -0.130822442808E+04   -0.66657E-04   -0.20651E-03  1560   0.830E-02    0.123E-01
DAV:  10    -0.130822428452E+04    0.14356E-03   -0.12175E-04   900   0.670E-02
   1 F= -.13082243E+04 E0= -.13082243E+04  d E =-.176599E-16  mag=     1.0000

  free  energy   TOTEN  =     -1308.22428452 eV
  energy  without entropy=    -1308.22428452  energy(sigma->0) =    -1308.22428452
```

It has 1 hole more than the nominal charges would give. It started from the perfect crystal's positions, with the bonds round one or two ions bent to hold the extra charge, slightly shaken. In 26 steps F fell by 1.26 eV, E0 ended at −1308.2243 eV, and the largest force ended at 0.043 eV/Å. The cell's moment is 1.00 μB. The relaxation and the second sampling of k took 23 min of wall time on 60 CPU cores.

Its atoms are Cl 1 to 48, K 49 to 50, Zn 51 to 61, Cs 62 to 73, Au 74 to 81 and Tl 82 to 83. These are the relaxed atoms nearest to the defect, and any others that moved far or hold much spin, with the moments that VASP found in their spheres.

| Atom | From the defect (Å) | Offset x, y, z (Å) | Moved (Å) | Moment (μB) |
|---|---|---|---|---|
| Cl8 | 1.93 | 1.76 0.71 −0.35 | 0.94 | 0.21 |
| Cl7 | 2.27 | −1.20 −1.39 −1.34 | 0.35 | 0.00 |
| Cl6 | 2.76 | 0.80 −1.01 2.44 | 0.62 | 0.07 |
| Cl36 | 2.86 | −1.93 2.11 0.15 | 0.56 | 0.00 |
| Au76 | 3.17 | −0.63 −3.11 0.05 | 0.37 | 0.00 |
| Au75 | 3.29 | 2.67 0.24 1.92 | 0.44 | 0.36 |
| Au74 | 3.87 | 2.18 −2.62 −1.82 | 0.08 | 0.00 |
| Cl16 | 3.97 | −3.03 −1.36 2.19 | 0.12 | 0.00 |
| Cs68 | 3.99 | 0.84 0.83 −3.81 | 0.88 | 0.00 |
| Zn60 | 4.15 | −1.88 3.28 −1.71 | 0.39 | 0.00 |
| Cs65 | 4.23 | −1.81 1.66 3.44 | 0.31 | 0.00 |
| Cl5 | 4.29 | 3.32 −2.71 0.15 | 0.15 | 0.00 |
| Cl46 | 4.43 | −2.48 1.58 −3.32 | 0.38 | 0.00 |
| Cs64 | 4.43 | −4.34 −0.12 −0.93 | 0.21 | 0.00 |
| Cl11 | 5.10 | −0.27 −4.87 1.49 | 0.34 | 0.00 |
| Au77 | 5.86 | 4.51 −1.16 3.56 | 0.20 | 0.11 |
| Cl33 | 6.23 | −3.42 4.91 −1.74 | 0.49 | 0.00 |
| Tl83 | 6.42 | −3.37 5.27 1.43 | 0.31 | 0.00 |
| Cl4 | 7.51 | −5.90 2.99 −3.57 | 0.45 | 0.00 |
| Cl19 | 7.81 | 4.70 2.19 5.83 | 0.32 | 0.00 |
| Cs66 | 8.06 | 3.01 −4.27 −6.13 | 0.32 | 0.00 |

VASP's levels round the last filled one were these, in eV.

```
 spin component 1
 k-point     1 :       0.2300   -0.2300    0.2500
  band No.  band energies     occupation
    348      -0.3677      1.00000
    349      -0.3053      1.00000
    350      -0.2441      1.00000
    351      -0.2142      1.00000
    352      -0.1283      1.00000
    353       0.1467      1.00000
    354       3.3974      0.00000
    355       3.6793      0.00000
    356       3.8826      0.00000
    357       4.0721      0.00000
    358       4.1438      0.00000
    359       4.2567      0.00000
 spin component 2
 k-point     1 :       0.2300   -0.2300    0.2500
  band No.  band energies     occupation
    347      -0.3766      1.00000
    348      -0.3600      1.00000
    349      -0.2930      1.00000
    350      -0.2390      1.00000
    351      -0.2117      1.00000
    352      -0.1185      1.00000
    353       0.8753      0.00000
    354       3.4639      0.00000
    355       3.7283      0.00000
    356       3.8897      0.00000
    357       4.0878      0.00000
    358       4.1652      0.00000
```

The mean potential at the atoms differs from the perfect cell's so that +0.047 eV is added to each, and the perfect cell's highest filled level, −0.091 eV, is taken away. The shares are from VASP's projections on the atoms.

| Spin | Band | Level (eV) | Filling | Atoms spanned | Largest shares |
|---|---|---|---|---|---|
| up | 353 | 0.29 | 1.00 | 4.5 | Au75 38%, Cl8 18%, Au77 18% |
| up | 354 | 3.54 | 0.00 | 11.3 | Au77 21%, Au75 14%, Cl20 7% |
| down | 352 | 0.02 | 1.00 | 4.6 | Au76 38%, Au74 23%, Cl7 9% |
| down | 353 | 1.01 | 0.00 | 3.6 | Au75 45%, Cl8 22%, Au77 14% |

VASP's potentials at the atoms were these, in eV.

```
       1 -97.5039       2 -97.3010       3 -97.3411       4 -97.2499       5 -97.3802
       6 -97.2103       7 -97.2583       8 -97.1536       9 -97.5091      10 -97.3790
      11 -97.5720      12 -98.4312      13 -97.3621      14 -97.1938      15 -97.1819
      16 -97.8534      17 -97.3888      18 -97.5948      19 -98.1510      20 -98.7200
      21 -98.2350      22 -98.3228      23 -98.1016      24 -97.3990      25 -97.6447
      26 -97.4535      27 -97.3651      28 -97.4786      29 -97.5928      30 -98.6808
      31 -98.8914      32 -97.6835      33 -97.2736      34 -97.2960      35 -97.7505
      36 -96.9304      37 -97.3553      38 -97.1817      39 -97.1546      40 -97.9084
      41 -97.2829      42 -97.6489      43 -98.1802      44 -98.6905      45 -98.2509
      46 -98.0189      47 -98.0604      48 -97.3418      49 -15.1943      50 -15.3926
      51 -43.2040      52 -43.5286      53 -43.6511      54 -43.5888      55 -43.4166
      56 -43.9264      57 -43.2194      58 -43.3509      59 -43.7360      60 -43.1223
      61 -43.4648      62 -54.7752      63 -54.6517      64 -54.5897      65 -54.6755
      66 -54.8464      67 -54.6395      68 -54.8361      69 -54.5930      70 -54.8069
      71 -55.0562      72 -54.9601      73 -54.8076      74 -76.4963      75 -77.7403
      76 -76.4838      77 -77.3859      78 -76.7093      79 -76.8319      80 -77.1014
      81 -76.8482      82 -93.7341      83 -93.7232
```

The point-charge model gives +0.246 eV for the images. Beyond 6.78 Å the 40 far atoms' potentials differ from the model's by +0.056 V, with a scatter of 0.051 V. So E_corr = 0.246 − (−1)(0.056) = +0.302 eV.

E_defect − E_perfect = −1308.2243 − (−1320.6135) = 12.389 eV.

With the second sampling of k the same atoms gave this.

```
   1 F= -.13082266E+04 E0= -.13082266E+04  d E =-.520817E-13  mag=     1.0000
```

There the difference is −1308.2267 − (−1320.6149) = 12.388 eV. The error bar is √(0.001² + 0.051² + 0.002²), which is rounded to 0.05 eV.

Against the pure elements, with E_F = 0, E_f = 12.389 + (0.302) + (−8.558) + (−1)(−0.590) = 4.72 ± 0.05 eV. It becomes 4.72 + (−2.70) = 2.02 eV when fixed by the rival phases.

##### Charge −2

VASP printed this energy after each step of the relaxation, in eV, and then these last iterations.

```
   1 F= -.13066364E+04 E0= -.13066364E+04  d E =-.241108E-11
   1 F= -.13071349E+04 E0= -.13071349E+04  d E =-.130713E+04
   2 F= -.13073285E+04 E0= -.13073285E+04  d E =-.130733E+04
   3 F= -.13073820E+04 E0= -.13073820E+04  d E =-.130738E+04
   4 F= -.13074194E+04 E0= -.13074194E+04  d E =-.130742E+04
   5 F= -.13074425E+04 E0= -.13074425E+04  d E =-.130744E+04
   6 F= -.13074590E+04 E0= -.13074590E+04  d E =-.130746E+04
   7 F= -.13074716E+04 E0= -.13074716E+04  d E =-.130747E+04
   8 F= -.13074831E+04 E0= -.13074831E+04  d E =-.130748E+04
   9 F= -.13074876E+04 E0= -.13074876E+04  d E =-.130749E+04
  10 F= -.13075001E+04 E0= -.13075001E+04  d E =-.130750E+04
  11 F= -.13075049E+04 E0= -.13075049E+04  d E =-.130750E+04
  12 F= -.13075096E+04 E0= -.13075096E+04  d E =-.130751E+04
  13 F= -.13075091E+04 E0= -.13075091E+04  d E =-.130751E+04
   1 F= -.13075113E+04 E0= -.13075113E+04  d E =-.868494E-14
   1 F= -.13074616E+04 E0= -.13074616E+04  d E =-.182489E-24
   1 F= -.13075127E+04 E0= -.13075127E+04  d E =-.600809E-24
   1 F= -.13075182E+04 E0= -.13075182E+04  d E =-.594346E-25

       N       E                     dE             d eps       ncg     rms          rms(c)
...
DAV:   5    -0.130752680003E+04   -0.36287E-03   -0.73000E-02   776   0.567E-01    0.865E-01
DAV:   6    -0.130752288570E+04    0.39143E-02   -0.50554E-03   992   0.292E-01    0.501E-01
DAV:   7    -0.130751858206E+04    0.43036E-02   -0.11801E-02  1088   0.539E-01    0.262E-01
DAV:   8    -0.130751820742E+04    0.37465E-03   -0.54962E-03   872   0.175E-01    0.255E-01
DAV:   9    -0.130751820681E+04    0.60627E-06   -0.34509E-03   936   0.127E-01    0.121E-01
DAV:  10    -0.130751817128E+04    0.35526E-04   -0.27723E-04   488   0.120E-01
   1 F= -.13075182E+04 E0= -.13075182E+04  d E =-.594346E-25

  free  energy   TOTEN  =     -1307.51817128 eV
  energy  without entropy=    -1307.51817128  energy(sigma->0) =    -1307.51817128
```

At this charge every ion could keep its nominal one. It started from the perfect crystal's positions, slightly shaken. In 18 steps F fell by 0.88 eV, E0 ended at −1307.5182 eV, and the largest force ended at 0.056 eV/Å. Its electrons are even in number, and this run had no unpaired spins. The relaxation and the second sampling of k took 34 min of wall time on 16 CPU cores.

Its atoms are Cl 1 to 48, K 49 to 50, Zn 51 to 61, Cs 62 to 73, Au 74 to 81 and Tl 82 to 83. These are the relaxed atoms nearest to the defect, and any others that moved far.

| Atom | From the defect (Å) | Offset x, y, z (Å) | Moved (Å) |
|---|---|---|---|
| Cl8 | 2.12 | 1.81 0.55 −0.95 | 0.41 |
| Cl7 | 2.42 | −1.31 −1.67 −1.16 | 0.09 |
| Cl36 | 2.60 | −1.75 1.91 0.09 | 0.29 |
| Cl6 | 3.05 | 0.88 −0.45 2.89 | 0.83 |
| Au76 | 3.43 | −0.68 −3.36 0.21 | 0.09 |
| Au74 | 3.68 | 2.17 −2.50 −1.60 | 0.21 |
| Au75 | 3.73 | 2.79 0.69 2.37 | 0.37 |
| Cl16 | 4.00 | −3.05 −1.37 2.20 | 0.14 |
| Zn60 | 4.02 | −1.81 3.15 −1.71 | 0.26 |
| Cl5 | 4.24 | 3.30 −2.63 0.40 | 0.18 |
| Cs65 | 4.26 | −1.84 1.77 3.41 | 0.25 |
| Cs68 | 4.34 | 0.88 0.83 −4.16 | 0.56 |
| Cl46 | 4.42 | −2.45 1.48 −3.36 | 0.28 |
| Cs64 | 4.43 | −4.33 −0.16 −0.95 | 0.23 |
| Cl41 | 5.58 | 1.11 2.77 4.71 | 0.43 |
| Cl33 | 6.08 | −3.39 4.78 −1.66 | 0.33 |
| Cl20 | 6.44 | 3.38 −1.07 5.38 | 0.49 |
| Cl4 | 7.43 | −5.87 2.92 −3.51 | 0.36 |

These pairs are much closer than any of their kind in the perfect crystal: Zn–Au at 2.80 Å.

VASP's levels round the last filled one were these, in eV.

```
 k-point     1 :       0.2300   -0.2300    0.2500
  band No.  band energies     occupation
    348      -0.2843      2.00000
    349      -0.2499      2.00000
    350      -0.1739      2.00000
    351       0.0149      2.00000
    352       0.1092      2.00000
    353       0.4177      2.00000
    354       3.4397      0.00000
    355       3.6895      0.00000
    356       3.8237      0.00000
    357       4.0077      0.00000
    358       4.1279      0.00000
    359       4.1957      0.00000
```

The mean potential at the atoms differs from the perfect cell's so that +0.034 eV is added to each, and the perfect cell's highest filled level, −0.091 eV, is taken away. The shares are from VASP's projections on the atoms.

| Band | Level (eV) | Filling | Atoms spanned | Largest shares |
|---|---|---|---|---|
| 351 | 0.14 | 1.00 | 2.1 | Cl8 68%, Cl7 6%, Au75 5% |
| 352 | 0.23 | 1.00 | 2.5 | Cl8 60%, Au75 17%, Au77 6% |
| 353 | 0.54 | 1.00 | 2.6 | Cl8 48%, Au74 38%, Cl5 4% |
| 354 | 3.57 | 0.00 | 16.6 | Au79 16%, Au81 8%, Au80 7% |

VASP's potentials at the atoms were these, in eV.

```
       1 -97.3614       2 -97.2581       3 -97.2792       4 -97.3419       5 -97.3037
       6 -97.2950       7 -97.2528       8 -95.3851       9 -97.5486      10 -97.4969
      11 -97.6565      12 -98.5274      13 -97.3432      14 -97.2982      15 -97.2471
      16 -97.8571      17 -97.4426      18 -97.7005      19 -97.9906      20 -98.5658
      21 -97.7969      22 -98.4032      23 -98.2097      24 -97.4766      25 -97.7450
      26 -97.5580      27 -97.4708      28 -97.3934      29 -97.6537      30 -98.8067
      31 -98.9940      32 -97.7713      33 -97.3458      34 -97.3002      35 -97.8546
      36 -96.8874      37 -97.4366      38 -97.1303      39 -97.1864      40 -97.9340
      41 -97.1369      42 -97.6190      43 -98.2761      44 -98.7762      45 -98.3738
      46 -98.0433      47 -98.0327      48 -97.4222      49 -15.2282      50 -15.5033
      51 -43.2998      52 -43.5762      53 -43.6374      54 -43.6818      55 -43.3180
      56 -44.0522      57 -43.1706      58 -43.4117      59 -43.8240      60 -43.1551
      61 -43.5917      62 -54.9089      63 -54.7619      64 -54.6776      65 -54.6604
      66 -54.9399      67 -54.8174      68 -54.5699      69 -54.4976      70 -54.6485
      71 -54.9735      72 -54.9186      73 -54.8582      74 -76.2233      75 -76.8889
      76 -76.6639      77 -76.9015      78 -76.7453      79 -76.9466      80 -77.1676
      81 -76.9084      82 -93.7737      83 -93.8086
```

The point-charge model gives +0.984 eV for the images. Beyond 6.78 Å the 41 far atoms' potentials differ from the model's by +0.026 V, with a scatter of 0.065 V. So E_corr = 0.984 − (−2)(0.026) = +1.036 eV.

E_defect − E_perfect = −1307.5182 − (−1320.6135) = 13.095 eV.

With the second sampling of k the same atoms gave this.

```
   1 F= -.13075193E+04 E0= -.13075193E+04  d E =-.400416E-13
```

There the difference is −1307.5193 − (−1320.6149) = 13.096 eV. The error bar is √(0.000² + 0.130² + 0.004²), which is rounded to 0.13 eV.

Against the pure elements, with E_F = 0, E_f = 13.095 + (1.036) + (−8.558) + (−2)(−0.590) = 6.75 ± 0.13 eV. It becomes 6.75 + (−2.70) = 4.05 eV when fixed by the rival phases.

##### Its transition levels

Its lowest states cross where E_F = (4.72 − (3.64))/1 = 1.09 eV, from 0 to −1 and E_F = (6.75 − (4.72))/1 = 2.03 eV, from −1 to −2.

#### The Zn interstitial, from void 3

##### Charge +2

VASP printed this energy after each step of the relaxation, in eV, and then these last iterations.

```
   1 F= -.13304571E+04 E0= -.13304571E+04  d E =-.142830E-21
   1 F= -.13312824E+04 E0= -.13312824E+04  d E =-.133128E+04
   2 F= -.13315660E+04 E0= -.13315660E+04  d E =-.133157E+04
   3 F= -.13316955E+04 E0= -.13316955E+04  d E =-.133170E+04
   4 F= -.13317883E+04 E0= -.13317883E+04  d E =-.133179E+04
   5 F= -.13318556E+04 E0= -.13318556E+04  d E =-.133186E+04
   6 F= -.13318864E+04 E0= -.13318864E+04  d E =-.133189E+04
   7 F= -.13318972E+04 E0= -.13318972E+04  d E =-.133190E+04
   8 F= -.13319070E+04 E0= -.13319070E+04  d E =-.133191E+04
   9 F= -.13319136E+04 E0= -.13319136E+04  d E =-.133191E+04
  10 F= -.13319188E+04 E0= -.13319188E+04  d E =-.133192E+04
  11 F= -.13319217E+04 E0= -.13319217E+04  d E =-.133192E+04
  12 F= -.13319239E+04 E0= -.13319239E+04  d E =-.133192E+04
  13 F= -.13319250E+04 E0= -.13319250E+04  d E =-.133192E+04
   1 F= -.13319257E+04 E0= -.13319257E+04  d E =-.485747E-14

       N       E                     dE             d eps       ncg     rms          rms(c)
...
DAV:   3    -0.133192518728E+04    0.70021E-01   -0.29585E-01   808   0.907E-01    0.640E-01
DAV:   4    -0.133192679657E+04   -0.16093E-02   -0.92165E-02   864   0.549E-01    0.684E-01
DAV:   5    -0.133192680353E+04   -0.69627E-05   -0.75878E-03   944   0.221E-01    0.351E-01
DAV:   6    -0.133192611243E+04    0.69111E-03   -0.11310E-03   776   0.167E-01    0.175E-01
DAV:   7    -0.133192576724E+04    0.34518E-03   -0.13704E-03   760   0.129E-01    0.102E-01
DAV:   8    -0.133192574666E+04    0.20579E-04   -0.71882E-04   584   0.607E-02
   1 F= -.13319257E+04 E0= -.13319257E+04  d E =-.485747E-14

  free  energy   TOTEN  =     -1331.92574666 eV
  energy  without entropy=    -1331.92574666  energy(sigma->0) =    -1331.92574666
```

At this charge every ion could keep its nominal one. It started from PET-MAD's structure, slightly shaken. In 15 steps F fell by 1.47 eV, E0 ended at −1331.9258 eV, and the largest force ended at 0.045 eV/Å. Its electrons are even in number, and this run had no unpaired spins. The relaxation and the second sampling of k took 29 min of wall time on 16 CPU cores.

Its atoms are Cl 1 to 48, K 49 to 50, Zn 51 to 63, Cs 64 to 75, Au 76 to 83 and Tl 84 to 85. These are the relaxed atoms nearest to the defect, and any others that moved far.

| Atom | From the defect (Å) | Offset x, y, z (Å) | Moved (Å) |
|---|---|---|---|
| Zn63 (the defect's) | 0.00 | 0.00 0.00 0.00 |  |
| Cl4 | 2.34 | −1.16 −2.03 −0.09 | 0.79 |
| Cl33 | 2.34 | 1.64 −0.59 1.57 | 0.52 |
| Cl27 | 2.35 | 0.65 2.17 −0.64 | 0.38 |
| Cl48 | 2.56 | 1.21 −0.89 −2.07 | 0.45 |
| Au76 | 2.70 | −2.11 1.34 1.01 | 0.90 |
| Zn59 | 3.32 | 0.58 −2.96 −1.37 | 0.24 |
| Cl5 | 3.38 | −1.01 1.21 2.99 | 1.00 |
| K50 | 3.77 | 3.61 0.79 −0.74 | 0.71 |
| Cl1 | 3.85 | −3.35 1.69 −0.86 | 0.52 |
| Cs68 | 4.11 | −2.04 0.28 −3.56 | 1.20 |
| Zn61 | 4.12 | 3.06 −2.42 1.35 | 0.21 |
| Zn62 | 4.37 | 1.24 3.15 −2.76 | 0.27 |
| Cl46 | 4.52 | 2.13 −3.98 −0.07 | 0.30 |
| Cs65 | 4.79 | −2.72 −1.68 3.56 | 0.71 |
| Cl26 | 4.90 | 0.80 1.84 −4.47 | 0.37 |
| Cl8 | 5.98 | −2.96 4.79 2.02 | 0.32 |
| Cs66 | 6.28 | 0.29 −5.77 2.45 | 0.35 |
| Cl25 | 6.64 | 6.27 2.11 −0.51 | 0.42 |
| Cl11 | 7.57 | −5.44 −0.72 5.21 | 0.49 |

These pairs are much closer than any of their kind in the perfect crystal: Au–Zn at 2.70 Å.

VASP's levels round the last filled one were these, in eV.

```
 k-point     1 :       0.2300   -0.2300    0.2500
  band No.  band energies     occupation
    358      -0.3542      2.00000
    359      -0.2079      2.00000
    360      -0.1795      2.00000
    361      -0.1148      2.00000
    362      -0.0326      2.00000
    363       0.0511      2.00000
    364       2.8119      0.00000
    365       3.5990      0.00000
    366       3.8960      0.00000
    367       4.0421      0.00000
    368       4.1717      0.00000
    369       4.2772      0.00000
```

The mean potential at the atoms differs from the perfect cell's so that −0.017 eV is added to each, and the perfect cell's highest filled level, −0.091 eV, is taken away. The shares are from VASP's projections on the atoms.

| Band | Level (eV) | Filling | Atoms spanned | Largest shares |
|---|---|---|---|---|
| 363 | 0.13 | 1.00 | 4.5 | Au81 35%, Au83 29%, Au80 5% |
| 364 | 2.89 | 0.00 | 5.3 | Zn63 34%, Au76 22%, Cl5 8% |

VASP's potentials at the atoms were these, in eV.

```
       1 -97.8212       2 -97.0807       3 -97.0387       4 -98.4989       5 -97.8998
       6 -98.4652       7 -98.6988       8 -97.3928       9 -97.0827      10 -97.1299
      11 -97.6354      12 -98.0309      13 -96.9793      14 -96.8974      15 -97.0483
      16 -97.5732      17 -97.0570      18 -97.4122      19 -97.8590      20 -98.4084
      21 -97.9613      22 -98.0169      23 -98.0197      24 -97.0824      25 -97.3181
      26 -97.4611      27 -98.4032      28 -97.0491      29 -97.2699      30 -98.2555
      31 -98.5465      32 -97.3067      33 -98.5089      34 -97.5099      35 -97.5128
      36 -98.3980      37 -97.2287      38 -96.9463      39 -96.8480      40 -97.6818
      41 -96.9686      42 -97.4580      43 -97.8931      44 -98.3614      45 -98.1261
      46 -98.5413      47 -98.2280      48 -98.3093      49 -15.1030      50 -15.5240
      51 -43.6873      52 -42.9815      53 -43.1707      54 -43.3208      55 -43.2106
      56 -43.1970      57 -43.5117      58 -42.8468      59 -43.9823      60 -43.3891
      61 -43.8525      62 -43.6452      63 -44.2839      64 -54.5264      65 -54.3877
      66 -54.5571      67 -54.3848      68 -54.8571      69 -54.3607      70 -54.4993
      71 -54.3436      72 -54.6263      73 -54.5101      74 -54.4998      75 -54.5077
      76 -77.4590      77 -76.6735      78 -76.8125      79 -76.7287      80 -76.3274
      81 -76.5808      82 -76.7575      83 -76.5590      84 -93.2767      85 -93.5056
```

The point-charge model gives +0.984 eV for the images. Beyond 6.78 Å the 42 far atoms' potentials differ from the model's by −0.008 V, with a scatter of 0.066 V. So E_corr = 0.984 − (+2)(−0.008) = +0.999 eV.

E_defect − E_perfect = −1331.9258 − (−1320.6135) = −11.312 eV.

With the second sampling of k the same atoms gave this.

```
   1 F= -.13319261E+04 E0= -.13319261E+04  d E =-.313671E-32
```

There the difference is −1331.9261 − (−1320.6149) = −11.311 eV. The error bar is √(0.001² + 0.132² + 0.003²), which is rounded to 0.13 eV.

Against the pure elements, with E_F = 0, E_f = −11.312 + (0.999) − (−8.558) + (+2)(−0.590) = −2.93 ± 0.13 eV. It becomes −2.93 − (−2.70) = −0.23 eV when fixed by the rival phases.

##### Charge +1

VASP printed this energy after each step of the relaxation, in eV, and then these last iterations.

```
   1 F= -.13294078E+04 E0= -.13294078E+04  d E =-.384244E-26  mag=     1.0000
   1 F= -.13296034E+04 E0= -.13296034E+04  d E =-.132960E+04  mag=     1.0000
   2 F= -.13296890E+04 E0= -.13296890E+04  d E =-.132969E+04  mag=     1.0000
   3 F= -.13297293E+04 E0= -.13297293E+04  d E =-.132973E+04  mag=     1.0000
   4 F= -.13297569E+04 E0= -.13297569E+04  d E =-.132976E+04  mag=     1.0000
   5 F= -.13297759E+04 E0= -.13297759E+04  d E =-.132978E+04  mag=     1.0000
   6 F= -.13297866E+04 E0= -.13297866E+04  d E =-.132979E+04  mag=     1.0000
   7 F= -.13297927E+04 E0= -.13297927E+04  d E =-.132979E+04  mag=     1.0000
   8 F= -.13297955E+04 E0= -.13297955E+04  d E =-.132980E+04  mag=     1.0000
   9 F= -.13297963E+04 E0= -.13297963E+04  d E =-.132980E+04  mag=     1.0000
   1 F= -.13297954E+04 E0= -.13297954E+04  d E =-.111215E-24  mag=     1.0000
   1 F= -.13297982E+04 E0= -.13297982E+04  d E =-.265836E-22  mag=     1.0000
   1 F= -.13297989E+04 E0= -.13297989E+04  d E =-.732541E-17  mag=     1.0000

       N       E                     dE             d eps       ncg     rms          rms(c)
...
DAV:   7    -0.132980165857E+04    0.69430E-02   -0.89585E-03  2295   0.539E-01    0.154E-01
DAV:   8    -0.132979920758E+04    0.24510E-02   -0.64121E-03  2085   0.386E-01    0.215E-01
DAV:   9    -0.132979934309E+04   -0.13550E-03   -0.10575E-02  2040   0.238E-01    0.162E-01
DAV:  10    -0.132979916866E+04    0.17443E-03   -0.12561E-03  1635   0.166E-01    0.141E-01
DAV:  11    -0.132979891951E+04    0.24915E-03   -0.39940E-04  1125   0.990E-02    0.681E-02
DAV:  12    -0.132979888464E+04    0.34866E-04   -0.12028E-03  1560   0.767E-02
   1 F= -.13297989E+04 E0= -.13297989E+04  d E =-.732541E-17  mag=     1.0000

  free  energy   TOTEN  =     -1329.79888464 eV
  energy  without entropy=    -1329.79888464  energy(sigma->0) =    -1329.79888464
```

It has 1 electron more than the nominal charges would give. It started from PET-MAD's structure, with the bonds round one or two ions bent to hold the extra charge, slightly shaken. In 13 steps F fell by 0.39 eV, E0 ended at −1329.7989 eV, and the largest force ended at 0.041 eV/Å. The cell's moment is 1.00 μB. The relaxation and the second sampling of k took 27 min of wall time on 60 CPU cores.

Its atoms are Cl 1 to 48, K 49 to 50, Zn 51 to 63, Cs 64 to 75, Au 76 to 83 and Tl 84 to 85. These are the relaxed atoms nearest to the defect, and any others that moved far or hold much spin, with the moments that VASP found in their spheres.

| Atom | From the defect (Å) | Offset x, y, z (Å) | Moved (Å) | Moment (μB) |
|---|---|---|---|---|
| Zn63 (the defect's) | 0.00 | 0.00 0.00 0.00 |  | 0.18 |
| Cl33 | 2.43 | 1.94 −0.26 1.44 | 0.28 | 0.02 |
| Cl4 | 2.46 | −0.52 −2.41 0.05 | 0.40 | 0.03 |
| Au76 | 2.47 | −1.64 1.68 0.77 | 1.03 | 0.24 |
| Cl48 | 2.53 | 1.33 −0.49 −2.09 | 0.70 | 0.02 |
| Cl27 | 3.25 | 0.93 2.97 −0.95 | 0.24 | 0.01 |
| Zn59 | 3.30 | 1.12 −2.70 −1.53 | 0.13 | 0.00 |
| Cl5 | 3.70 | −0.89 1.94 3.02 | 0.55 | 0.09 |
| K50 | 4.01 | 3.67 1.41 −0.81 | 0.34 | 0.00 |
| Cs68 | 4.01 | −1.69 0.92 −3.52 | 1.00 | 0.00 |
| Cl1 | 4.07 | −3.14 2.41 −0.94 | 0.24 | 0.07 |
| Cs65 | 4.15 | −2.28 −1.14 3.27 | 0.66 | 0.00 |
| Zn61 | 4.16 | 3.51 −1.91 1.16 | 0.19 | 0.00 |
| Cl10 | 4.37 | −4.23 −1.00 0.48 | 0.08 | 0.00 |
| Cl26 | 5.38 | 1.15 2.42 −4.66 | 0.33 | 0.00 |
| Cl11 | 7.07 | −5.01 −0.25 4.99 | 0.46 | 0.00 |

These pairs are much closer than any of their kind in the perfect crystal: Au–Zn at 2.47 Å.

VASP's levels round the last filled one were these, in eV.

```
 spin component 1
 k-point     1 :       0.2300   -0.2300    0.2500
  band No.  band energies     occupation
    359      -0.2501      1.00000
    360      -0.2192      1.00000
    361      -0.1748      1.00000
    362      -0.0937      1.00000
    363       0.0338      1.00000
    364       1.5487      1.00000
    365       3.5789      0.00000
    366       3.8889      0.00000
    367       4.0277      0.00000
    368       4.1815      0.00000
    369       4.2677      0.00000
    370       4.3053      0.00000
 spin component 2
 k-point     1 :       0.2300   -0.2300    0.2500
  band No.  band energies     occupation
    358      -0.3427      1.00000
    359      -0.2477      1.00000
    360      -0.2051      1.00000
    361      -0.1730      1.00000
    362      -0.0924      1.00000
    363       0.0343      1.00000
    364       2.2258      0.00000
    365       3.5832      0.00000
    366       3.8912      0.00000
    367       4.0513      0.00000
    368       4.1877      0.00000
    369       4.2833      0.00000
```

The mean potential at the atoms differs from the perfect cell's so that −0.033 eV is added to each, and the perfect cell's highest filled level, −0.091 eV, is taken away. The shares are from VASP's projections on the atoms.

| Spin | Band | Level (eV) | Filling | Atoms spanned | Largest shares |
|---|---|---|---|---|---|
| up | 364 | 1.61 | 1.00 | 4.4 | Au76 37%, Zn63 24%, Cl5 13% |
| up | 365 | 3.64 | 0.00 | 16.7 | Au77 12%, Au81 12%, Au79 10% |
| down | 363 | 0.09 | 1.00 | 4.2 | Au81 39%, Au83 28%, Cl18 5% |
| down | 364 | 2.28 | 0.00 | 4.3 | Au76 38%, Zn63 26%, Cl5 12% |

VASP's potentials at the atoms were these, in eV.

```
       1 -97.1740       2 -97.1915       3 -97.1454       4 -98.0998       5 -97.2288
       6 -98.4761       7 -98.7177       8 -97.3754       9 -97.1673      10 -97.1674
      11 -97.7081      12 -98.0851      13 -97.1355      14 -96.9652      15 -97.0800
      16 -97.6493      17 -97.0723      18 -97.4458      19 -98.0074      20 -98.5081
      21 -98.0294      22 -98.0320      23 -97.9167      24 -97.1212      25 -97.3740
      26 -97.2684      27 -97.3145      28 -97.0984      29 -97.3473      30 -98.3233
      31 -98.6103      32 -97.2852      33 -98.2320      34 -97.4638      35 -97.5349
      36 -98.3852      37 -97.2115      38 -97.0557      39 -96.9814      40 -97.7298
      41 -97.0859      42 -97.5048      43 -97.9364      44 -98.3972      45 -97.9770
      46 -98.4631      47 -98.2601      48 -98.2538      49 -15.0847      50 -15.4737
      51 -43.6780      52 -43.0048      53 -43.1902      54 -43.4513      55 -43.2784
      56 -43.2712      57 -43.5532      58 -43.0040      59 -43.8721      60 -43.3909
      61 -43.7635      62 -43.2611      63 -43.1980      64 -54.5445      65 -54.4329
      66 -54.6200      67 -54.5215      68 -54.8186      69 -54.4745      70 -54.4973
      71 -54.4334      72 -54.5505      73 -54.5832      74 -54.6466      75 -54.6728
      76 -76.7148      77 -76.7062      78 -76.8715      79 -76.7942      80 -76.3652
      81 -76.5860      82 -76.8203      83 -76.6459      84 -93.4144      85 -93.4746
```

The point-charge model gives +0.246 eV for the images. Beyond 6.78 Å the 43 far atoms' potentials differ from the model's by −0.023 V, with a scatter of 0.058 V. So E_corr = 0.246 − (+1)(−0.023) = +0.268 eV.

E_defect − E_perfect = −1329.7989 − (−1320.6135) = −9.185 eV.

With the second sampling of k the same atoms gave this.

```
   1 F= -.13298012E+04 E0= -.13298012E+04  d E =-.605469E-13  mag=     1.0000
```

There the difference is −1329.8012 − (−1320.6149) = −9.186 eV. The error bar is √(0.001² + 0.058² + 0.002²), which is rounded to 0.06 eV.

Against the pure elements, with E_F = 0, E_f = −9.185 + (0.268) − (−8.558) + (+1)(−0.590) = −0.95 ± 0.06 eV. It becomes −0.95 − (−2.70) = 1.75 eV when fixed by the rival phases.

##### Charge 0

VASP printed this energy after each step of the relaxation, in eV, and then these last iterations.

```
   1 F= -.13270821E+04 E0= -.13270821E+04  d E =-.714662E-16  mag=     0.0003
   1 F= -.13275965E+04 E0= -.13275965E+04  d E =-.132760E+04  mag=     0.0000
   2 F= -.13277423E+04 E0= -.13277423E+04  d E =-.132774E+04  mag=     0.0000
   3 F= -.13278599E+04 E0= -.13278599E+04  d E =-.132786E+04  mag=    -0.0000
   4 F= -.13279680E+04 E0= -.13279680E+04  d E =-.132797E+04  mag=     0.0000
   5 F= -.13280593E+04 E0= -.13280593E+04  d E =-.132806E+04  mag=     0.0000
   6 F= -.13281284E+04 E0= -.13281284E+04  d E =-.132813E+04  mag=    -0.0000
   7 F= -.13281518E+04 E0= -.13281518E+04  d E =-.132815E+04  mag=     0.0000
   8 F= -.13281929E+04 E0= -.13281929E+04  d E =-.132819E+04  mag=    -0.0000
   9 F= -.13282083E+04 E0= -.13282083E+04  d E =-.132821E+04  mag=    -0.0000
  10 F= -.13282222E+04 E0= -.13282222E+04  d E =-.132822E+04  mag=    -0.0000
  11 F= -.13282332E+04 E0= -.13282332E+04  d E =-.132823E+04  mag=     0.0000
  12 F= -.13282411E+04 E0= -.13282411E+04  d E =-.132824E+04  mag=    -0.0000
  13 F= -.13282455E+04 E0= -.13282455E+04  d E =-.132825E+04  mag=    -0.0000
  14 F= -.13282490E+04 E0= -.13282490E+04  d E =-.132825E+04  mag=     0.0000
  15 F= -.13282527E+04 E0= -.13282527E+04  d E =-.132825E+04  mag=     0.0000
  16 F= -.13282554E+04 E0= -.13282554E+04  d E =-.132826E+04  mag=    -0.0000
  17 F= -.13282575E+04 E0= -.13282575E+04  d E =-.132826E+04  mag=    -0.0000
  18 F= -.13282612E+04 E0= -.13282612E+04  d E =-.132826E+04  mag=     0.0000
  19 F= -.13282653E+04 E0= -.13282653E+04  d E =-.132827E+04  mag=     0.0000
  20 F= -.13282690E+04 E0= -.13282690E+04  d E =-.132827E+04  mag=     0.0000
  21 F= -.13282726E+04 E0= -.13282726E+04  d E =-.132827E+04  mag=    -0.0000
  22 F= -.13282530E+04 E0= -.13282530E+04  d E =-.132825E+04  mag=    -0.0000
  23 F= -.13282789E+04 E0= -.13282789E+04  d E =-.132828E+04  mag=     0.0000
  24 F= -.13282678E+04 E0= -.13282678E+04  d E =-.132827E+04  mag=     0.0000
  25 F= -.13282544E+04 E0= -.13282544E+04  d E =-.132825E+04  mag=    -0.0000
  26 F= -.13282613E+04 E0= -.13282613E+04  d E =-.132826E+04  mag=     0.0000
  27 F= -.13282737E+04 E0= -.13282737E+04  d E =-.132827E+04  mag=     0.0000
  28 F= -.13282656E+04 E0= -.13282656E+04  d E =-.132827E+04  mag=    -0.0000
  29 F= -.13282795E+04 E0= -.13282795E+04  d E =-.132828E+04  mag=     0.0000
  30 F= -.13282622E+04 E0= -.13282622E+04  d E =-.132826E+04  mag=    -0.0000
   1 F= -.13282622E+04 E0= -.13282622E+04  d E =-.109498E-13  mag=     0.0000
   1 F= -.13282795E+04 E0= -.13282795E+04  d E =-.410911E-25  mag=     0.0000

       N       E                     dE             d eps       ncg     rms          rms(c)
...
DAV:   9    -0.132828525158E+04    0.95100E-02   -0.10241E-02  2430   0.769E-01    0.186E-01
DAV:  10    -0.132828130031E+04    0.39513E-02   -0.14330E-02  2250   0.540E-01    0.183E-01
DAV:  11    -0.132828036136E+04    0.93895E-03   -0.95860E-03  1980   0.238E-01    0.131E-01
DAV:  12    -0.132827946727E+04    0.89409E-03   -0.11942E-03  1800   0.318E-01    0.793E-02
DAV:  13    -0.132827939241E+04    0.74863E-04   -0.23091E-03  2040   0.183E-01    0.841E-02
DAV:  14    -0.132827947895E+04   -0.86547E-04   -0.11286E-03  1560   0.774E-02
   1 F= -.13282795E+04 E0= -.13282795E+04  d E =-.410911E-25  mag=     0.0000

  free  energy   TOTEN  =     -1328.27947895 eV
  energy  without entropy=    -1328.27947895  energy(sigma->0) =    -1328.27947895
```

It has 2 electrons more than the nominal charges would give. It started from PET-MAD's structure, with the bonds round one or two ions bent to hold the extra charge, slightly shaken. In 33 steps F fell by 1.20 eV, E0 ended at −1328.2795 eV, and the largest force ended at 0.124 eV/Å. The cell's moment is 0.00 μB. The relaxation and the second sampling of k took 42 min of wall time on 60 CPU cores.

Its atoms are Cl 1 to 48, K 49 to 50, Zn 51 to 63, Cs 64 to 75, Au 76 to 83 and Tl 84 to 85. These are the relaxed atoms nearest to the defect, and any others that moved far or hold much spin, with the moments that VASP found in their spheres.

| Atom | From the defect (Å) | Offset x, y, z (Å) | Moved (Å) | Moment (μB) |
|---|---|---|---|---|
| Zn63 (the defect's) | 0.00 | 0.00 0.00 0.00 |  | 0.00 |
| Au76 | 2.33 | −1.75 1.54 −0.10 | 1.79 | 0.00 |
| Cl33 | 2.38 | 1.97 −0.18 1.33 | 0.39 | 0.00 |
| Cl4 | 2.45 | −0.41 −2.41 −0.19 | 0.72 | 0.00 |
| Cl48 | 2.70 | 1.42 −0.26 −2.28 | 0.51 | 0.00 |
| Zn59 | 3.28 | 1.21 −2.46 −1.80 | 0.34 | 0.00 |
| Cl27 | 3.71 | 0.80 3.41 −1.23 | 0.28 | 0.00 |
| Cs65 | 3.77 | −2.31 −0.53 2.93 | 0.51 | 0.00 |
| K50 | 3.99 | 3.46 1.77 −0.90 | 0.22 | 0.00 |
| Zn61 | 4.10 | 3.59 −1.76 0.92 | 0.45 | 0.00 |
| Cs68 | 4.20 | −1.79 1.36 −3.55 | 0.89 | 0.00 |
| Cl5 | 4.44 | −1.29 2.68 3.30 | 0.14 | 0.00 |
| Cl10 | 4.49 | −4.44 −0.62 0.29 | 0.07 | 0.00 |
| Cl46 | 4.52 | 2.95 −3.37 −0.63 | 0.37 | 0.00 |
| Tl85 | 4.63 | 0.99 1.25 4.35 | 0.48 | 0.00 |
| Cs66 | 5.26 | 0.64 −4.84 1.97 | 0.37 | 0.00 |
| Cl36 | 5.46 | 3.58 −2.94 2.88 | 0.32 | 0.00 |
| Cl26 | 5.74 | 1.01 2.83 −4.89 | 0.33 | 0.00 |
| Cl11 | 7.03 | −5.08 −0.01 4.85 | 0.46 | 0.00 |
| Cs70 | 7.14 | −3.14 6.14 −1.84 | 0.32 | 0.00 |
| Zn51 | 7.17 | −4.24 5.02 2.85 | 0.36 | 0.00 |

These pairs are much closer than any of their kind in the perfect crystal: Au–Zn at 2.33 Å.

VASP's levels round the last filled one were these, in eV. The second spin's were the same.

```
 spin component 1
 k-point     1 :       0.2300   -0.2300    0.2500
  band No.  band energies     occupation
    359      -0.1533      1.00000
    360      -0.0981      1.00000
    361      -0.0671      1.00000
    362      -0.0102      1.00000
    363       0.0888      1.00000
    364       0.7156      1.00000
    365       3.5677      0.00000
    366       3.8880      0.00000
    367       4.0544      0.00000
    368       4.1543      0.00000
    369       4.2582      0.00000
    370       4.3048      0.00000
```

The mean potential at the atoms differs from the perfect cell's so that −0.043 eV is added to each, and the perfect cell's highest filled level, −0.091 eV, is taken away. The shares are from VASP's projections on the atoms.

| Band | Level (eV) | Filling | Atoms spanned | Largest shares |
|---|---|---|---|---|
| 363 | 0.14 | 1.00 | 2.5 | Au76 61%, Cl1 14%, Cl5 7% |
| 364 | 0.76 | 1.00 | 3.8 | Au76 46%, Zn63 17%, Cl5 10% |
| 365 | 3.62 | 0.00 | 16.2 | Au81 12%, Au77 11%, Au83 11% |

E_defect − E_perfect = −1328.2795 − (−1320.6135) = −7.666 eV.

With the second sampling of k the same atoms gave this.

```
   1 F= -.13282852E+04 E0= -.13282852E+04  d E =-.401831E-26  mag=     0.0000
```

There the difference is −1328.2852 − (−1320.6149) = −7.670 eV. The error bar is √(0.004² + 0.004²), which is rounded to 0.01 eV.

Against the pure elements, with E_F = 0, E_f = −7.666 − (−8.558) = 0.89 ± 0.01 eV. It becomes 0.89 − (−2.70) = 3.59 eV when fixed by the rival phases.

##### Its transition levels

Its lowest states cross where E_F = (0.89 − (−2.93))/2 = 1.91 eV, from +2 to 0.

#### The Zn-on-Cs antisite, on site Cs5

##### Charge +1

VASP printed this energy after each step of the relaxation, in eV, and then these last iterations.

```
   1 F= -.12986222E+04 E0= -.12986180E+04  d E =-.851121E-02
   1 F= -.12991445E+04 E0= -.12991411E+04  d E =-.129914E+04
   2 F= -.12997219E+04 E0= -.12997219E+04  d E =-.129972E+04
   3 F= -.13005359E+04 E0= -.13005359E+04  d E =-.130054E+04
   4 F= -.13011016E+04 E0= -.13011016E+04  d E =-.130110E+04
   5 F= -.13014449E+04 E0= -.13014449E+04  d E =-.130144E+04
   6 F= -.13018016E+04 E0= -.13018016E+04  d E =-.130180E+04
   7 F= -.13019825E+04 E0= -.13019825E+04  d E =-.130198E+04
   8 F= -.13021828E+04 E0= -.13021828E+04  d E =-.130218E+04
   9 F= -.13023481E+04 E0= -.13023481E+04  d E =-.130235E+04
  10 F= -.13023899E+04 E0= -.13023899E+04  d E =-.130239E+04
  11 F= -.13025107E+04 E0= -.13025107E+04  d E =-.130251E+04
  12 F= -.13025840E+04 E0= -.13025840E+04  d E =-.130258E+04
  13 F= -.13025910E+04 E0= -.13025910E+04  d E =-.130259E+04
  14 F= -.13026229E+04 E0= -.13026229E+04  d E =-.130262E+04
  15 F= -.13026262E+04 E0= -.13026262E+04  d E =-.130263E+04
  16 F= -.13026166E+04 E0= -.13026166E+04  d E =-.130262E+04
  17 F= -.13026112E+04 E0= -.13026112E+04  d E =-.130261E+04
  18 F= -.13026311E+04 E0= -.13026311E+04  d E =-.130263E+04
  19 F= -.13025151E+04 E0= -.13025151E+04  d E =-.130252E+04
  20 F= -.13026490E+04 E0= -.13026490E+04  d E =-.130265E+04
  21 F= -.13026577E+04 E0= -.13026577E+04  d E =-.130266E+04
  22 F= -.13026339E+04 E0= -.13026339E+04  d E =-.130263E+04
  23 F= -.13026196E+04 E0= -.13026196E+04  d E =-.130262E+04
  24 F= -.13026423E+04 E0= -.13026423E+04  d E =-.130264E+04
   1 F= -.13026426E+04 E0= -.13026426E+04  d E =-.359647E-30
   1 F= -.13026582E+04 E0= -.13026582E+04  d E =-.180177E-12

       N       E                     dE             d eps       ncg     rms          rms(c)
DAV:   1    -0.130265815593E+04   -0.13027E+04   -0.14905E-04   424   0.470E-02    0.233E-02
DAV:   2    -0.130265815812E+04   -0.21915E-05   -0.30650E-05   408   0.148E-02    0.164E-02
DAV:   3    -0.130265815882E+04   -0.69469E-06   -0.72474E-06   408   0.556E-03
   1 F= -.13026582E+04 E0= -.13026582E+04  d E =-.180177E-12

  free  energy   TOTEN  =     -1302.65815882 eV
  energy  without entropy=    -1302.65815882  energy(sigma->0) =    -1302.65815882
```

At this charge every ion could keep its nominal one. It started from the perfect crystal's positions, slightly shaken. In 27 steps F fell by 4.04 eV, E0 ended at −1302.6582 eV, and the largest force ended at 0.117 eV/Å. Its electrons are even in number, and this run had no unpaired spins. The relaxation and the second sampling of k took 145 min of wall time on 16 CPU cores.

Its atoms are Cl 1 to 48, K 49 to 50, Zn 51 to 63, Cs 64 to 74, Au 75 to 82 and Tl 83 to 84. These are the relaxed atoms nearest to the defect, and any others that moved far.

| Atom | From the defect (Å) | Offset x, y, z (Å) | Moved (Å) |
|---|---|---|---|
| Zn57 (the defect's) | 0.00 | 0.00 0.00 0.00 | 0.37 |
| Cl48 | 2.30 | 2.03 −1.03 0.33 | 0.96 |
| Cl1 | 2.32 | −1.45 1.14 1.40 | 1.15 |
| Cl14 | 2.32 | −1.64 −1.49 −0.69 | 1.62 |
| Cl26 | 2.36 | 0.90 1.64 −1.43 | 1.09 |
| Cl27 | 3.60 | 1.88 2.30 2.03 | 0.29 |
| Zn63 | 3.72 | 2.15 3.03 −0.02 | 0.33 |
| Zn60 | 3.85 | 1.81 −3.16 1.26 | 0.39 |
| Au75 | 3.96 | −0.84 1.32 3.64 | 0.66 |
| Cl4 | 4.00 | 0.15 −2.96 2.69 | 0.35 |
| Zn52 | 4.16 | −1.67 −2.66 −2.73 | 0.53 |
| Cl37 | 4.25 | 0.43 −2.46 −3.44 | 0.60 |
| Cl20 | 4.61 | −3.57 1.31 −2.60 | 0.11 |
| Au78 | 4.70 | −1.87 1.18 −4.15 | 0.10 |
| Cl45 | 5.39 | 4.45 3.03 −0.33 | 0.40 |
| Cl15 | 5.66 | −3.10 −2.03 −4.28 | 0.49 |
| Cl46 | 5.88 | 3.73 −3.97 2.23 | 0.33 |
| Cl5 | 6.06 | −0.32 1.54 5.85 | 0.30 |
| Cs65 | 6.13 | −1.01 −1.74 5.79 | 0.37 |
| Cl24 | 6.50 | −6.33 −1.47 0.12 | 0.31 |
| Cs68 | 7.12 | −6.22 −1.05 −3.29 | 0.30 |

VASP's levels round the last filled one were these, in eV.

```
 k-point     1 :       0.2300   -0.2300    0.2500
  band No.  band energies     occupation
    354      -0.5245      2.00000
    355      -0.3236      2.00000
    356      -0.2961      2.00000
    357      -0.2628      2.00000
    358      -0.1509      2.00000
    359      -0.1059      2.00000
    360       3.4064      0.00000
    361       3.6694      0.00000
    362       3.7612      0.00000
    363       3.9914      0.00000
    364       4.0704      0.00000
    365       4.1418      0.00000
```

The mean potential at the atoms differs from the perfect cell's so that +0.088 eV is added to each, and the perfect cell's highest filled level, −0.091 eV, is taken away. The shares are from VASP's projections on the atoms.

| Band | Level (eV) | Filling | Atoms spanned | Largest shares |
|---|---|---|---|---|
| 359 | 0.07 | 1.00 | 5.1 | Au78 32%, Au76 29%, Cl42 5% |
| 360 | 3.59 | 0.00 | 26.2 | Au80 9%, Au76 7%, Au82 7% |

VASP's potentials at the atoms were these, in eV.

```
       1 -98.6111       2 -97.2573       3 -97.2092       4 -97.2128       5 -97.6014
       6 -98.6144       7 -98.7939       8 -97.4678       9 -97.2855      10 -97.3401
      11 -97.7716      12 -98.2040      13 -97.1906      14 -98.1777      15 -97.3015
      16 -97.7954      17 -97.2829      18 -97.6165      19 -97.9805      20 -98.4398
      21 -98.0913      22 -98.1718      23 -98.1872      24 -97.3802      25 -97.4423
      26 -98.4145      27 -97.4449      28 -97.2668      29 -97.3591      30 -98.5550
      31 -98.7270      32 -97.3817      33 -97.3173      34 -97.3259      35 -97.5491
      36 -98.2863      37 -97.3879      38 -97.1300      39 -97.0558      40 -97.7605
      41 -97.0793      42 -97.5821      43 -98.1803      44 -98.6380      45 -98.1260
      46 -98.1951      47 -98.0905      48 -98.4918      49 -15.5033      50 -15.4577
      51 -43.7553      52 -43.4403      53 -43.4145      54 -43.4533      55 -43.4164
      56 -43.3114      57 -44.1255      58 -43.6832      59 -43.0496      60 -43.5795
      61 -43.7279      62 -43.4360      63 -43.6864      64 -54.6989      65 -54.5562
      66 -54.6745      67 -54.5539      68 -54.7189      69 -54.7749      70 -54.4768
      71 -54.6580      72 -54.8347      73 -54.7394      74 -54.8757      75 -76.6605
      76 -76.7635      77 -76.9247      78 -76.6688      79 -76.3797      80 -76.7629
      81 -76.9559      82 -76.7810      83 -93.5315      84 -93.6671
```

The point-charge model gives +0.246 eV for the images. Beyond 6.78 Å the 45 far atoms' potentials differ from the model's by +0.073 V, with a scatter of 0.068 V. So E_corr = 0.246 − (+1)(0.073) = +0.173 eV.

E_defect − E_perfect = −1302.6582 − (−1320.6135) = 17.955 eV.

With the second sampling of k the same atoms gave this.

```
   1 F= -.13026595E+04 E0= -.13026595E+04  d E =-.535154E-23
```

There the difference is −1302.6595 − (−1320.6149) = 17.955 eV. The error bar is √(0.000² + 0.068² + 0.020²), which is rounded to 0.07 eV.

Against the pure elements, with E_F = 0, E_f = 17.955 + (0.173) + (−24.561) − (−8.558) + (+1)(−0.590) = 1.54 ± 0.07 eV. It becomes 1.54 + (−4.21) − (−2.70) = 0.03 eV when fixed by the rival phases.

##### Charge 0

VASP printed this energy after each step of the relaxation, in eV, and then these last iterations.

```
   1 F= -.12988659E+04 E0= -.12988659E+04  d E =-.360610E-06  mag=     1.0000
   1 F= -.12991799E+04 E0= -.12991799E+04  d E =-.129918E+04  mag=     1.0001
   2 F= -.12992986E+04 E0= -.12992986E+04  d E =-.129930E+04  mag=     1.0001
   3 F= -.12994142E+04 E0= -.12994142E+04  d E =-.129941E+04  mag=     1.0001
   4 F= -.12994917E+04 E0= -.12994917E+04  d E =-.129949E+04  mag=     0.9999
   5 F= -.12996219E+04 E0= -.12996219E+04  d E =-.129962E+04  mag=     1.0001
   6 F= -.12997028E+04 E0= -.12997028E+04  d E =-.129970E+04  mag=     1.0000
   7 F= -.12997519E+04 E0= -.12997519E+04  d E =-.129975E+04  mag=     1.0000
   8 F= -.12997734E+04 E0= -.12997734E+04  d E =-.129977E+04  mag=     1.0001
   9 F= -.12997833E+04 E0= -.12997833E+04  d E =-.129978E+04  mag=     1.0000
  10 F= -.12997877E+04 E0= -.12997877E+04  d E =-.129979E+04  mag=     1.0000
  11 F= -.12997909E+04 E0= -.12997909E+04  d E =-.129979E+04  mag=     1.0000
  12 F= -.12997934E+04 E0= -.12997934E+04  d E =-.129979E+04  mag=     1.0000
  13 F= -.12997936E+04 E0= -.12997936E+04  d E =-.129979E+04  mag=     1.0000
  14 F= -.12997943E+04 E0= -.12997943E+04  d E =-.129979E+04  mag=     1.0000
  15 F= -.12997950E+04 E0= -.12997950E+04  d E =-.129980E+04  mag=     1.0000
  16 F= -.12997949E+04 E0= -.12997949E+04  d E =-.129979E+04  mag=     1.0000
  17 F= -.12997958E+04 E0= -.12997958E+04  d E =-.129980E+04  mag=     1.0000
   1 F= -.12997958E+04 E0= -.12997958E+04  d E =-.212026E-19  mag=     1.0000

       N       E                     dE             d eps       ncg     rms          rms(c)
...
DAV:   5    -0.129980118562E+04    0.10839E-02   -0.28116E-02  1590   0.373E-01    0.617E-01
DAV:   6    -0.129979886203E+04    0.23236E-02   -0.32009E-03  1920   0.239E-01    0.294E-01
DAV:   7    -0.129979640104E+04    0.24610E-02   -0.39268E-03  2175   0.321E-01    0.141E-01
DAV:   8    -0.129979591389E+04    0.48715E-03   -0.32594E-03  1890   0.164E-01    0.152E-01
DAV:   9    -0.129979592054E+04   -0.66541E-05   -0.26770E-03  1770   0.999E-02    0.107E-01
DAV:  10    -0.129979576828E+04    0.15226E-03   -0.18630E-04   960   0.912E-02
   1 F= -.12997958E+04 E0= -.12997958E+04  d E =-.212026E-19  mag=     1.0000

  free  energy   TOTEN  =     -1299.79576828 eV
  energy  without entropy=    -1299.79576828  energy(sigma->0) =    -1299.79576828
```

It has 1 electron more than the nominal charges would give. It started from PET-MAD's structure, with the bonds round one or two ions bent to hold the extra charge, slightly shaken. In 19 steps F fell by 0.93 eV, E0 ended at −1299.7958 eV, and the largest force ended at 0.055 eV/Å. The cell's moment is 1.00 μB. The relaxation and the second sampling of k took 18 min of wall time on 60 CPU cores.

Its atoms are Cl 1 to 48, K 49 to 50, Zn 51 to 63, Cs 64 to 74, Au 75 to 82 and Tl 83 to 84. These are the relaxed atoms nearest to the defect, and any others that moved far or hold much spin, with the moments that VASP found in their spheres.

| Atom | From the defect (Å) | Offset x, y, z (Å) | Moved (Å) | Moment (μB) |
|---|---|---|---|---|
| Zn57 (the defect's) | 0.00 | 0.00 0.00 0.00 | 0.39 | 0.39 |
| Cl14 | 2.62 | −1.91 −1.71 −0.55 | 1.24 | 0.06 |
| Cl48 | 2.69 | 2.37 −1.22 0.36 | 0.72 | 0.05 |
| Cl1 | 2.74 | −1.66 1.32 1.74 | 0.67 | 0.05 |
| Cl26 | 2.97 | 1.82 1.62 −1.70 | 0.20 | 0.04 |
| Cl27 | 3.57 | 1.95 2.23 2.00 | 0.16 | 0.01 |
| Zn63 | 3.85 | 2.46 2.96 −0.03 | 0.10 | 0.00 |
| Zn60 | 4.04 | 2.03 −3.25 1.28 | 0.26 | 0.00 |
| Zn52 | 4.10 | −1.65 −2.80 −2.51 | 0.46 | 0.00 |
| Cl37 | 4.13 | 0.47 −2.54 −3.23 | 0.48 | 0.00 |
| Cl4 | 4.24 | 0.40 −3.19 2.76 | 0.31 | 0.00 |
| Au75 | 4.26 | −0.95 1.39 3.92 | 0.34 | 0.01 |
| Cl20 | 4.48 | −3.49 1.21 −2.54 | 0.12 | 0.00 |
| Au78 | 4.55 | −1.76 1.08 −4.05 | 0.09 | 0.00 |
| Cl15 | 5.63 | −2.98 −2.26 −4.22 | 0.39 | 0.00 |

VASP's levels round the last filled one were these, in eV.

```
 spin component 1
 k-point     1 :       0.2300   -0.2300    0.2500
  band No.  band energies     occupation
    355      -0.4107      1.00000
    356      -0.3997      1.00000
    357      -0.3604      1.00000
    358      -0.1839      1.00000
    359      -0.1523      1.00000
    360       1.6800      1.00000
    361       3.4338      0.00000
    362       3.7234      0.00000
    363       3.9303      0.00000
    364       4.0272      0.00000
    365       4.1093      0.00000
    366       4.1724      0.00000
 spin component 2
 k-point     1 :       0.2300   -0.2300    0.2500
  band No.  band energies     occupation
    354      -0.4880      1.00000
    355      -0.4088      1.00000
    356      -0.3954      1.00000
    357      -0.3597      1.00000
    358      -0.1830      1.00000
    359      -0.1516      1.00000
    360       2.7291      0.00000
    361       3.4414      0.00000
    362       3.7247      0.00000
    363       3.9338      0.00000
    364       4.0290      0.00000
    365       4.1142      0.00000
```

The mean potential at the atoms differs from the perfect cell's so that +0.081 eV is added to each, and the perfect cell's highest filled level, −0.091 eV, is taken away. The shares are from VASP's projections on the atoms.

| Spin | Band | Level (eV) | Filling | Atoms spanned | Largest shares |
|---|---|---|---|---|---|
| up | 360 | 1.85 | 1.00 | 2.9 | Zn57 55%, Cl14 11%, Cl1 10% |
| up | 361 | 3.61 | 0.00 | 17.5 | Au76 12%, Au80 12%, Au82 10% |
| down | 359 | 0.02 | 1.00 | 7.3 | Au80 25%, Au82 18%, Au76 14% |
| down | 360 | 2.90 | 0.00 | 2.7 | Zn57 59%, Cl14 9%, Cl1 8% |

E_defect − E_perfect = −1299.7958 − (−1320.6135) = 20.818 eV.

With the second sampling of k the same atoms gave this.

```
   1 F= -.12997978E+04 E0= -.12997978E+04  d E =-.984378E-25  mag=     1.0000
```

There the difference is −1299.7978 − (−1320.6149) = 20.817 eV. The error bar is √(0.001² + 0.002²), which is rounded to 0.01 eV.

Against the pure elements, with E_F = 0, E_f = 20.818 + (−24.561) − (−8.558) = 4.81 ± 0.01 eV. It becomes 4.81 + (−4.21) − (−2.70) = 3.31 eV when fixed by the rival phases.

##### Charge −1

VASP printed this energy after each step of the relaxation, in eV, and then these last iterations.

```
   1 F= -.12976973E+04 E0= -.12976973E+04  d E =-.525253E-23  mag=     0.0004
   1 F= -.12978964E+04 E0= -.12978964E+04  d E =-.129790E+04  mag=     0.0000
   2 F= -.12980513E+04 E0= -.12980513E+04  d E =-.129805E+04  mag=    -0.0000
   3 F= -.12980783E+04 E0= -.12980783E+04  d E =-.129808E+04  mag=     0.0000
   4 F= -.12980928E+04 E0= -.12980928E+04  d E =-.129809E+04  mag=    -0.0000
   5 F= -.12980962E+04 E0= -.12980962E+04  d E =-.129810E+04  mag=     0.0000
   6 F= -.12980981E+04 E0= -.12980981E+04  d E =-.129810E+04  mag=     0.0000
   7 F= -.12980996E+04 E0= -.12980996E+04  d E =-.129810E+04  mag=     0.0000
   8 F= -.12981013E+04 E0= -.12981013E+04  d E =-.129810E+04  mag=     0.0000
   9 F= -.12981014E+04 E0= -.12981014E+04  d E =-.129810E+04  mag=     0.0000
  10 F= -.12981046E+04 E0= -.12981046E+04  d E =-.129810E+04  mag=    -0.0000
  11 F= -.12980984E+04 E0= -.12980984E+04  d E =-.129810E+04  mag=     0.0000
  12 F= -.12981079E+04 E0= -.12981079E+04  d E =-.129811E+04  mag=     0.0000
  13 F= -.12981032E+04 E0= -.12981032E+04  d E =-.129810E+04  mag=    -0.0000
  14 F= -.12981098E+04 E0= -.12981098E+04  d E =-.129811E+04  mag=    -0.0000
  15 F= -.12981070E+04 E0= -.12981070E+04  d E =-.129811E+04  mag=     0.0000
  16 F= -.12981108E+04 E0= -.12981108E+04  d E =-.129811E+04  mag=    -0.0000
  17 F= -.12981079E+04 E0= -.12981079E+04  d E =-.129811E+04  mag=     0.0000
  18 F= -.12981114E+04 E0= -.12981114E+04  d E =-.129811E+04  mag=     0.0000
  19 F= -.12981095E+04 E0= -.12981095E+04  d E =-.129811E+04  mag=     0.0000
   1 F= -.12981122E+04 E0= -.12981122E+04  d E =-.157920E-15  mag=     0.0000

       N       E                     dE             d eps       ncg     rms          rms(c)
...
DAV:   3    -0.129811404494E+04    0.35368E-01   -0.22258E-01  1620   0.793E-01    0.729E-01
DAV:   4    -0.129811405688E+04   -0.11942E-04   -0.70132E-02  1980   0.556E-01    0.476E-01
DAV:   5    -0.129811373267E+04    0.32421E-03   -0.99787E-03  1770   0.231E-01    0.346E-01
DAV:   6    -0.129811299930E+04    0.73337E-03   -0.97430E-04  1530   0.140E-01    0.164E-01
DAV:   7    -0.129811230377E+04    0.69552E-03   -0.12969E-03  1680   0.144E-01    0.665E-02
DAV:   8    -0.129811220053E+04    0.10324E-03   -0.89936E-04  1440   0.728E-02
   1 F= -.12981122E+04 E0= -.12981122E+04  d E =-.157920E-15  mag=     0.0000

  free  energy   TOTEN  =     -1298.11220053 eV
  energy  without entropy=    -1298.11220053  energy(sigma->0) =    -1298.11220053
```

It has 2 electrons more than the nominal charges would give. It started from the perfect crystal's positions, with the bonds round one or two ions bent to hold the extra charge, slightly shaken. In 21 steps F fell by 0.41 eV, E0 ended at −1298.1122 eV, and the largest force ended at 0.034 eV/Å. The cell's moment is 0.00 μB. The relaxation and the second sampling of k took 24 min of wall time on 60 CPU cores.

Its atoms are Cl 1 to 48, K 49 to 50, Zn 51 to 63, Cs 64 to 74, Au 75 to 82 and Tl 83 to 84. These are the relaxed atoms nearest to the defect, and any others that moved far or hold much spin, with the moments that VASP found in their spheres.

| Atom | From the defect (Å) | Offset x, y, z (Å) | Moved (Å) | Moment (μB) |
|---|---|---|---|---|
| Zn57 (the defect's) | 0.00 | 0.00 0.00 0.00 | 0.25 | 0.00 |
| Cl1 | 3.43 | −1.65 2.13 2.12 | 0.12 | 0.00 |
| Cl14 | 3.59 | −2.98 −1.76 −0.95 | 0.32 | 0.00 |
| Cl48 | 3.62 | 3.46 −0.95 0.54 | 0.13 | 0.00 |
| Cl37 | 3.70 | 0.41 −2.07 −3.04 | 0.25 | 0.00 |
| Cl26 | 3.71 | 2.48 2.12 −1.77 | 0.19 | 0.00 |
| Cl4 | 4.04 | 0.92 −2.78 2.78 | 0.35 | 0.00 |
| Zn60 | 4.06 | 2.61 −2.80 1.35 | 0.03 | 0.00 |
| Cl27 | 4.07 | 2.24 2.70 2.06 | 0.15 | 0.00 |
| Zn52 | 4.07 | −1.78 −2.52 −2.65 | 0.08 | 0.00 |
| Cl20 | 4.36 | −3.16 1.61 −2.53 | 0.10 | 0.00 |
| Zn63 | 4.38 | 2.82 3.35 0.03 | 0.08 | 0.00 |
| Cs64 | 4.55 | −1.80 −3.98 1.29 | 0.23 | 0.00 |
| Au78 | 4.56 | −1.43 1.52 −4.06 | 0.03 | 0.00 |

VASP's levels round the last filled one were these, in eV. The second spin's were the same.

```
 spin component 1
 k-point     1 :       0.2300   -0.2300    0.2500
  band No.  band energies     occupation
    355      -0.4474      1.00000
    356      -0.3359      1.00000
    357      -0.3184      1.00000
    358      -0.2423      1.00000
    359      -0.2144      1.00000
    360       1.1736      1.00000
    361       3.3825      0.00000
    362       3.6719      0.00000
    363       3.8483      0.00000
    364       3.9531      0.00000
    365       4.0645      0.00000
    366       4.1198      0.00000
```

The mean potential at the atoms differs from the perfect cell's so that +0.096 eV is added to each, and the perfect cell's highest filled level, −0.091 eV, is taken away. The shares are from VASP's projections on the atoms.

| Band | Level (eV) | Filling | Atoms spanned | Largest shares |
|---|---|---|---|---|
| 360 | 1.36 | 1.00 | 1.7 | Zn57 77%, Cl1 6%, Cl14 4% |
| 361 | 3.57 | 0.00 | 16.8 | Au76 15%, Au80 10%, Au82 8% |

VASP's potentials at the atoms were these, in eV.

```
       1 -97.2669       2 -97.4217       3 -97.3752       4 -97.1847       5 -97.5347
       6 -98.6833       7 -98.9490       8 -97.6601       9 -97.4929      10 -97.4275
      11 -97.8688      12 -98.3827      13 -97.4802      14 -96.9341      15 -97.1251
      16 -97.9719      17 -97.2241      18 -97.6977      19 -98.1798      20 -98.5911
      21 -98.2080      22 -98.2951      23 -98.0331      24 -97.3587      25 -97.6324
      26 -97.1300      27 -97.1568      28 -97.3931      29 -97.6608      30 -98.6548
      31 -98.9250      32 -97.5792      33 -97.4104      34 -97.4258      35 -97.8327
      36 -98.3473      37 -97.2860      38 -97.2263      39 -97.2921      40 -97.9073
      41 -97.3285      42 -97.7677      43 -97.9870      44 -98.5720      45 -98.0529
      46 -98.1184      47 -98.0505      48 -97.1052      49 -15.4037      50 -15.3295
      51 -43.9077      52 -43.0747      53 -43.4563      54 -43.6773      55 -43.5831
      56 -43.4444      57 -41.1490      58 -43.8742      59 -43.2719      60 -43.2921
      61 -43.5463      62 -43.5371      63 -43.2712      64 -54.6644      65 -54.6733
      66 -54.7993      67 -54.8058      68 -54.7712      69 -54.7436      70 -54.7614
      71 -54.8624      72 -54.8422      73 -54.9698      74 -54.7454      75 -76.5187
      76 -76.8882      77 -77.1370      78 -76.8475      79 -76.6926      80 -76.8182
      81 -77.1233      82 -76.9010      83 -93.8766      84 -93.7034
```

The point-charge model gives +0.246 eV for the images. Beyond 6.78 Å the 44 far atoms' potentials differ from the model's by +0.061 V, with a scatter of 0.037 V. So E_corr = 0.246 − (−1)(0.061) = +0.307 eV.

E_defect − E_perfect = −1298.1122 − (−1320.6135) = 22.501 eV.

With the second sampling of k the same atoms gave this.

```
   1 F= -.12981164E+04 E0= -.12981164E+04  d E =-.186768E-25  mag=     0.0000
```

There the difference is −1298.1164 − (−1320.6149) = 22.498 eV. The error bar is √(0.003² + 0.037² + 0.006²), which is rounded to 0.04 eV.

Against the pure elements, with E_F = 0, E_f = 22.501 + (0.307) + (−24.561) − (−8.558) + (−1)(−0.590) = 7.40 ± 0.04 eV. It becomes 7.40 + (−4.21) − (−2.70) = 5.89 eV when fixed by the rival phases.

##### Its transition levels

Its lowest states cross where E_F = (7.40 − (1.54))/2 = 2.93 eV, from +1 to −1.

#### The Zn-on-K antisite, on site K1

##### Charge +1

VASP printed this energy after each step of the relaxation, in eV, and then these last iterations.

```
   1 F= -.13189762E+04 E0= -.13189736E+04  d E =-.513841E-02
   1 F= -.13199616E+04 E0= -.13199616E+04  d E =-.131996E+04
   2 F= -.13207061E+04 E0= -.13207061E+04  d E =-.132071E+04
   3 F= -.13211925E+04 E0= -.13211925E+04  d E =-.132119E+04
   4 F= -.13214478E+04 E0= -.13214478E+04  d E =-.132145E+04
   5 F= -.13216728E+04 E0= -.13216728E+04  d E =-.132167E+04
   6 F= -.13218574E+04 E0= -.13218574E+04  d E =-.132186E+04
   7 F= -.13219204E+04 E0= -.13219204E+04  d E =-.132192E+04
   8 F= -.13219577E+04 E0= -.13219577E+04  d E =-.132196E+04
   9 F= -.13219852E+04 E0= -.13219852E+04  d E =-.132199E+04
  10 F= -.13220068E+04 E0= -.13220068E+04  d E =-.132201E+04
  11 F= -.13220150E+04 E0= -.13220150E+04  d E =-.132201E+04
  12 F= -.13220268E+04 E0= -.13220268E+04  d E =-.132203E+04
  13 F= -.13220388E+04 E0= -.13220388E+04  d E =-.132204E+04
  14 F= -.13220500E+04 E0= -.13220500E+04  d E =-.132205E+04
  15 F= -.13220554E+04 E0= -.13220554E+04  d E =-.132206E+04
  16 F= -.13220644E+04 E0= -.13220644E+04  d E =-.132206E+04
  17 F= -.13220689E+04 E0= -.13220689E+04  d E =-.132207E+04
  18 F= -.13220712E+04 E0= -.13220712E+04  d E =-.132207E+04
  19 F= -.13220731E+04 E0= -.13220731E+04  d E =-.132207E+04
   1 F= -.13220743E+04 E0= -.13220743E+04  d E =-.132591E-16
   1 F= -.13220612E+04 E0= -.13220612E+04  d E =-.477904E-13
   1 F= -.13220754E+04 E0= -.13220754E+04  d E =-.191408E-14

       N       E                     dE             d eps       ncg     rms          rms(c)
...
DAV:   6    -0.132208557724E+04    0.24591E-01   -0.43968E-02   992   0.922E-01    0.112E+00
DAV:   7    -0.132207684409E+04    0.87332E-02   -0.51942E-02   856   0.478E-01    0.394E-01
DAV:   8    -0.132207616691E+04    0.67718E-03   -0.91477E-03   856   0.270E-01    0.348E-01
DAV:   9    -0.132207580029E+04    0.36662E-03   -0.48341E-03   960   0.201E-01    0.150E-01
DAV:  10    -0.132207553500E+04    0.26528E-03   -0.72192E-04   584   0.134E-01    0.598E-02
DAV:  11    -0.132207538219E+04    0.15281E-03   -0.10539E-03   712   0.107E-01
   1 F= -.13220754E+04 E0= -.13220754E+04  d E =-.191408E-14

  free  energy   TOTEN  =     -1322.07538219 eV
  energy  without entropy=    -1322.07538219  energy(sigma->0) =    -1322.07538219
```

At this charge every ion could keep its nominal one. It started from the perfect crystal's positions, slightly shaken. In 23 steps F fell by 3.10 eV, E0 ended at −1322.0754 eV, and the largest force ended at 0.055 eV/Å. Its electrons are even in number, and this run had no unpaired spins. The relaxation and the second sampling of k took 54 min of wall time on 16 CPU cores.

Its atoms are Cl 1 to 48, K 49, Zn 50 to 62, Cs 63 to 74, Au 75 to 82 and Tl 83 to 84. These are the relaxed atoms nearest to the defect, and any others that moved far.

| Atom | From the defect (Å) | Offset x, y, z (Å) | Moved (Å) |
|---|---|---|---|
| Zn50 (the defect's) | 0.00 | 0.00 0.00 0.00 | 0.67 |
| Cl9 | 2.29 | −0.77 −1.10 1.86 | 0.50 |
| Cl1 | 2.29 | 2.01 1.06 −0.34 | 1.45 |
| Cl24 | 2.33 | −0.63 −1.46 −1.71 | 0.48 |
| Cl3 | 2.34 | −1.59 1.69 −0.29 | 0.76 |
| Cl10 | 3.32 | 2.45 −2.07 0.83 | 0.30 |
| Zn55 | 3.48 | 0.67 −2.93 1.75 | 0.32 |
| Cl7 | 3.74 | 0.71 2.46 2.72 | 0.28 |
| Zn56 | 3.81 | −1.27 2.71 −2.36 | 0.33 |
| Zn53 | 3.89 | −1.67 −3.38 −0.96 | 0.18 |
| Au75 | 3.90 | 3.42 1.10 1.52 | 1.02 |
| Au77 | 4.22 | 1.42 0.62 3.92 | 0.11 |
| Cl21 | 4.33 | 0.86 3.43 −2.50 | 0.50 |
| Cl28 | 4.55 | −3.48 −2.92 0.25 | 0.26 |
| Cl2 | 4.64 | −1.88 1.36 −4.01 | 0.32 |
| Cl47 | 5.79 | −2.58 4.59 −2.41 | 0.53 |
| Cl5 | 6.01 | 4.90 1.31 3.24 | 0.79 |

VASP's levels round the last filled one were these, in eV.

```
 k-point     1 :       0.2300   -0.2300    0.2500
  band No.  band energies     occupation
    355      -0.3509      2.00000
    356      -0.3099      2.00000
    357      -0.3023      2.00000
    358      -0.1499      2.00000
    359      -0.0298      2.00000
    360       0.0008      2.00000
    361       3.5462      0.00000
    362       3.7842      0.00000
    363       3.8611      0.00000
    364       4.0894      0.00000
    365       4.1725      0.00000
    366       4.2726      0.00000
```

The mean potential at the atoms differs from the perfect cell's so that +0.003 eV is added to each, and the perfect cell's highest filled level, −0.091 eV, is taken away. The shares are from VASP's projections on the atoms.

| Band | Level (eV) | Filling | Atoms spanned | Largest shares |
|---|---|---|---|---|
| 360 | 0.10 | 1.00 | 5 | Au80 32%, Au82 29%, Au76 6% |
| 361 | 3.64 | 0.00 | 22.9 | Au76 11%, Au80 9%, Au78 8% |

VASP's potentials at the atoms were these, in eV.

```
       1 -98.4807       2 -97.3879       3 -98.2066       4 -97.0778       5 -97.3911
       6 -98.3977       7 -98.5182       8 -97.3708       9 -98.4124      10 -97.3365
      11 -97.5527      12 -98.4108      13 -97.2477      14 -96.9479      15 -97.0621
      16 -97.6755      17 -97.1244      18 -97.4674      19 -97.9358      20 -98.3994
      21 -97.9263      22 -98.3722      23 -98.1688      24 -98.2862      25 -97.4394
      26 -97.2037      27 -97.2823      28 -97.4356      29 -97.3876      30 -98.4955
      31 -98.6970      32 -97.3834      33 -97.2007      34 -97.1661      35 -97.6422
      36 -98.1016      37 -97.1593      38 -96.9815      39 -97.0481      40 -97.6991
      41 -97.0789      42 -97.5147      43 -97.8807      44 -98.4087      45 -98.0086
      46 -98.0001      47 -97.9884      48 -97.1797      49 -15.3183      50 -43.9639
      51 -43.5596      52 -42.9642      53 -43.7043      54 -43.3911      55 -43.7300
      56 -43.5078      57 -43.7096      58 -42.9994      59 -43.2179      60 -43.4293
      61 -43.2831      62 -43.3187      63 -54.4747      64 -54.3820      65 -54.6571
      66 -54.5991      67 -54.8831      68 -54.6321      69 -54.7944      70 -54.4833
      71 -54.6737      72 -54.5804      73 -54.9183      74 -54.4860      75 -76.6653
      76 -76.7091      77 -76.8248      78 -76.6270      79 -76.4458      80 -76.6486
      81 -76.8959      82 -76.6353      83 -93.5764      84 -93.5408
```

The point-charge model gives +0.246 eV for the images. Beyond 6.78 Å the 41 far atoms' potentials differ from the model's by +0.007 V, with a scatter of 0.053 V. So E_corr = 0.246 − (+1)(0.007) = +0.239 eV.

E_defect − E_perfect = −1322.0754 − (−1320.6135) = −1.462 eV.

With the second sampling of k the same atoms gave this.

```
   1 F= -.13220764E+04 E0= -.13220764E+04  d E =-.463698E-24
```

There the difference is −1322.0764 − (−1320.6149) = −1.461 eV. The error bar is √(0.000² + 0.053² + 0.004²), which is rounded to 0.05 eV.

Against the pure elements, with E_F = 0, E_f = −1.462 + (0.239) + (−5.709) − (−8.558) + (+1)(−0.590) = 1.04 ± 0.05 eV. It becomes 1.04 + (−3.93) − (−2.70) = −0.19 eV when fixed by the rival phases.

##### Charge 0

VASP printed this energy after each step of the relaxation, in eV, and then these last iterations.

```
   1 F= -.13183319E+04 E0= -.13183319E+04  d E =-.528811E-16  mag=     1.0000
   1 F= -.13185861E+04 E0= -.13185861E+04  d E =-.131859E+04  mag=     1.0000
   2 F= -.13187362E+04 E0= -.13187362E+04  d E =-.131874E+04  mag=     1.0000
   3 F= -.13188596E+04 E0= -.13188596E+04  d E =-.131886E+04  mag=     1.0000
   4 F= -.13189499E+04 E0= -.13189499E+04  d E =-.131895E+04  mag=     1.0000
   5 F= -.13190104E+04 E0= -.13190104E+04  d E =-.131901E+04  mag=     1.0000
   6 F= -.13190548E+04 E0= -.13190548E+04  d E =-.131905E+04  mag=     1.0000
   7 F= -.13191240E+04 E0= -.13191240E+04  d E =-.131912E+04  mag=     1.0000
   8 F= -.13192154E+04 E0= -.13192154E+04  d E =-.131922E+04  mag=     1.0000
   9 F= -.13191949E+04 E0= -.13191949E+04  d E =-.131919E+04  mag=     1.0000
  10 F= -.13192836E+04 E0= -.13192836E+04  d E =-.131928E+04  mag=     1.0000
  11 F= -.13193521E+04 E0= -.13193521E+04  d E =-.131935E+04  mag=     1.0000
  12 F= -.13193831E+04 E0= -.13193831E+04  d E =-.131938E+04  mag=     1.0000
  13 F= -.13194386E+04 E0= -.13194386E+04  d E =-.131944E+04  mag=     1.0000
  14 F= -.13194933E+04 E0= -.13194933E+04  d E =-.131949E+04  mag=     1.0000
  15 F= -.13195365E+04 E0= -.13195365E+04  d E =-.131954E+04  mag=     1.0000
  16 F= -.13195655E+04 E0= -.13195655E+04  d E =-.131957E+04  mag=     1.0000
  17 F= -.13195955E+04 E0= -.13195955E+04  d E =-.131960E+04  mag=     1.0000
  18 F= -.13196121E+04 E0= -.13196121E+04  d E =-.131961E+04  mag=     1.0000
  19 F= -.13196277E+04 E0= -.13196277E+04  d E =-.131963E+04  mag=     1.0000
  20 F= -.13196347E+04 E0= -.13196347E+04  d E =-.131963E+04  mag=     1.0000
  21 F= -.13196410E+04 E0= -.13196410E+04  d E =-.131964E+04  mag=     1.0000
  22 F= -.13196470E+04 E0= -.13196470E+04  d E =-.131965E+04  mag=     1.0000
  23 F= -.13196510E+04 E0= -.13196510E+04  d E =-.131965E+04  mag=     1.0000
  24 F= -.13196530E+04 E0= -.13196530E+04  d E =-.131965E+04  mag=     1.0000
   1 F= -.13196544E+04 E0= -.13196544E+04  d E =-.173356E-24  mag=     1.0000
   1 F= -.13196290E+04 E0= -.13196290E+04  d E =-.354565E-29  mag=     1.0000
   1 F= -.13196541E+04 E0= -.13196541E+04  d E =-.329736E-28  mag=     1.0000

       N       E                     dE             d eps       ncg     rms          rms(c)
...
DAV:   8    -0.131965782258E+04    0.20324E-02   -0.22080E-02  1860   0.378E-01    0.434E-01
DAV:   9    -0.131965704176E+04    0.78082E-03   -0.80181E-03  2100   0.315E-01    0.231E-01
DAV:  10    -0.131965525955E+04    0.17822E-02   -0.21124E-03  2010   0.409E-01    0.136E-01
DAV:  11    -0.131965418238E+04    0.10772E-02   -0.38963E-03  2085   0.324E-01    0.125E-01
DAV:  12    -0.131965426461E+04   -0.82233E-04   -0.36463E-03  1740   0.136E-01    0.113E-01
DAV:  13    -0.131965414848E+04    0.11613E-03   -0.24520E-04   915   0.115E-01
   1 F= -.13196541E+04 E0= -.13196541E+04  d E =-.329736E-28  mag=     1.0000

  free  energy   TOTEN  =     -1319.65414848 eV
  energy  without entropy=    -1319.65414848  energy(sigma->0) =    -1319.65414848
```

It has 1 electron more than the nominal charges would give. It started from PET-MAD's structure, with the bonds round one or two ions bent to hold the extra charge, slightly shaken. In 28 steps F fell by 1.32 eV, E0 ended at −1319.6542 eV, and the largest force ended at 0.038 eV/Å. The cell's moment is 1.00 μB. The relaxation and the second sampling of k took 26 min of wall time on 60 CPU cores.

Its atoms are Cl 1 to 48, K 49, Zn 50 to 62, Cs 63 to 74, Au 75 to 82 and Tl 83 to 84. These are the relaxed atoms nearest to the defect, and any others that moved far or hold much spin, with the moments that VASP found in their spheres.

| Atom | From the defect (Å) | Offset x, y, z (Å) | Moved (Å) | Moment (μB) |
|---|---|---|---|---|
| Zn50 (the defect's) | 0.00 | 0.00 0.00 0.00 | 0.68 | 0.00 |
| Cl1 | 2.17 | 1.96 0.75 −0.57 | 1.78 | 0.00 |
| Cl9 | 2.33 | −0.63 −1.20 1.90 | 0.61 | 0.00 |
| Cl3 | 2.34 | −1.71 1.59 −0.21 | 0.45 | 0.00 |
| Cl24 | 2.40 | −0.78 −1.58 −1.62 | 0.22 | 0.00 |
| Cl7 | 3.37 | 0.78 2.09 2.52 | 0.35 | 0.10 |
| Zn55 | 3.56 | 0.86 −2.95 1.81 | 0.34 | 0.00 |
| Cl10 | 3.68 | 2.75 −2.22 1.03 | 0.38 | 0.00 |
| Zn56 | 3.69 | −1.29 2.64 −2.23 | 0.12 | 0.00 |
| Zn53 | 3.97 | −1.62 −3.54 −0.79 | 0.10 | 0.00 |
| Cl21 | 4.25 | 0.83 3.40 −2.42 | 0.70 | 0.00 |
| Au77 | 4.44 | 1.64 0.54 4.09 | 0.18 | 0.21 |
| Cl2 | 4.52 | −1.93 1.30 −3.88 | 0.07 | 0.00 |
| Cl14 | 4.60 | 2.40 −2.57 −2.97 | 0.18 | 0.00 |
| Cs67 | 5.32 | 5.01 −0.59 −1.70 | 0.46 | 0.00 |
| Cl29 | 5.50 | −3.85 1.05 3.79 | 0.35 | 0.00 |
| Zn51 | 5.57 | 2.55 3.23 3.75 | 0.63 | 0.05 |
| Cl47 | 5.69 | −2.54 4.57 −2.26 | 0.44 | 0.00 |
| Au75 | 5.76 | 4.19 1.24 3.76 | 1.72 | 0.17 |
| Cs70 | 6.50 | −4.93 −2.19 3.62 | 0.36 | 0.00 |
| Cl36 | 6.65 | 1.09 5.22 3.96 | 0.46 | 0.00 |
| Zn61 | 6.87 | 0.81 6.50 2.08 | 0.35 | 0.00 |
| Cl5 | 7.28 | 6.45 0.73 3.28 | 1.33 | 0.07 |
| Cl41 | 7.32 | 0.39 4.61 −5.67 | 0.37 | 0.00 |

These pairs are much closer than any of their kind in the perfect crystal: Zn–Au at 2.57 Å and Zn–Au at 2.86 Å.

VASP's levels round the last filled one were these, in eV.

```
 spin component 1
 k-point     1 :       0.2300   -0.2300    0.2500
  band No.  band energies     occupation
    356      -0.3952      1.00000
    357      -0.3228      1.00000
    358      -0.2451      1.00000
    359      -0.1154      1.00000
    360      -0.0529      1.00000
    361       1.3950      1.00000
    362       3.4986      0.00000
    363       3.7196      0.00000
    364       3.9703      0.00000
    365       4.0319      0.00000
    366       4.1017      0.00000
    367       4.1763      0.00000
 spin component 2
 k-point     1 :       0.2300   -0.2300    0.2500
  band No.  band energies     occupation
    355      -0.3954      1.00000
    356      -0.3446      1.00000
    357      -0.2985      1.00000
    358      -0.2090      1.00000
    359      -0.1111      1.00000
    360      -0.0488      1.00000
    361       1.9448      0.00000
    362       3.5128      0.00000
    363       3.7678      0.00000
    364       3.9911      0.00000
    365       4.0878      0.00000
    366       4.1621      0.00000
```

The mean potential at the atoms differs from the perfect cell's so that −0.008 eV is added to each, and the perfect cell's highest filled level, −0.091 eV, is taken away. The shares are from VASP's projections on the atoms.

| Spin | Band | Level (eV) | Filling | Atoms spanned | Largest shares |
|---|---|---|---|---|---|
| up | 361 | 1.48 | 1.00 | 5.5 | Au77 29%, Au75 25%, Cl7 12% |
| up | 362 | 3.58 | 0.00 | 16.3 | Au80 13%, Au76 12%, Au82 9% |
| down | 360 | 0.03 | 1.00 | 4.1 | Au76 37%, Au78 32%, Cl41 5% |
| down | 361 | 2.03 | 0.00 | 5.4 | Au77 30%, Au75 25%, Cl7 12% |

E_defect − E_perfect = −1319.6542 − (−1320.6135) = 0.959 eV.

With the second sampling of k the same atoms gave this.

```
   1 F= -.13196555E+04 E0= -.13196555E+04  d E =-.101329E-17  mag=     1.0000
```

There the difference is −1319.6555 − (−1320.6149) = 0.959 eV. The error bar is √(0.000² + 0.002²), which is rounded to 0.01 eV.

Against the pure elements, with E_F = 0, E_f = 0.959 + (−5.709) − (−8.558) = 3.81 ± 0.01 eV. It becomes 3.81 + (−3.93) − (−2.70) = 2.58 eV when fixed by the rival phases.

##### Charge −1

VASP printed this energy after each step of the relaxation, in eV, and then these last iterations.

```
   1 F= -.13166331E+04 E0= -.13166331E+04  d E =-.520355E-25  mag=     0.0004
   1 F= -.13168175E+04 E0= -.13168175E+04  d E =-.131682E+04  mag=     0.0000
   2 F= -.13169672E+04 E0= -.13169672E+04  d E =-.131697E+04  mag=     0.0000
   3 F= -.13169989E+04 E0= -.13169989E+04  d E =-.131700E+04  mag=    -0.0000
   4 F= -.13170153E+04 E0= -.13170153E+04  d E =-.131702E+04  mag=     0.0000
   5 F= -.13170280E+04 E0= -.13170280E+04  d E =-.131703E+04  mag=     0.0000
   6 F= -.13170372E+04 E0= -.13170372E+04  d E =-.131704E+04  mag=     0.0000
   7 F= -.13170436E+04 E0= -.13170436E+04  d E =-.131704E+04  mag=     0.0000
   8 F= -.13170489E+04 E0= -.13170489E+04  d E =-.131705E+04  mag=    -0.0000
   9 F= -.13170524E+04 E0= -.13170524E+04  d E =-.131705E+04  mag=     0.0000
  10 F= -.13170554E+04 E0= -.13170554E+04  d E =-.131706E+04  mag=     0.0000
  11 F= -.13170096E+04 E0= -.13170096E+04  d E =-.131701E+04  mag=     0.0000
  12 F= -.13170576E+04 E0= -.13170576E+04  d E =-.131706E+04  mag=    -0.0000
  13 F= -.13170579E+04 E0= -.13170579E+04  d E =-.131706E+04  mag=    -0.0000
  14 F= -.13170609E+04 E0= -.13170609E+04  d E =-.131706E+04  mag=    -0.0000
  15 F= -.13170614E+04 E0= -.13170614E+04  d E =-.131706E+04  mag=     0.0000
  16 F= -.13170623E+04 E0= -.13170623E+04  d E =-.131706E+04  mag=     0.0000
   1 F= -.13170629E+04 E0= -.13170629E+04  d E =-.684942E-33  mag=     0.0000

       N       E                     dE             d eps       ncg     rms          rms(c)
...
DAV:   4    -0.131706586826E+04   -0.65675E-02   -0.17951E-01  1980   0.916E-01    0.105E+00
DAV:   5    -0.131706651077E+04   -0.64250E-03   -0.16081E-02  1770   0.287E-01    0.661E-01
DAV:   6    -0.131706431823E+04    0.21925E-02   -0.28114E-03  1860   0.271E-01    0.314E-01
DAV:   7    -0.131706315462E+04    0.11636E-02   -0.35656E-03  2040   0.207E-01    0.134E-01
DAV:   8    -0.131706290155E+04    0.25306E-03   -0.21680E-03  1830   0.109E-01    0.109E-01
DAV:   9    -0.131706287101E+04    0.30542E-04   -0.77397E-04  1320   0.695E-02
   1 F= -.13170629E+04 E0= -.13170629E+04  d E =-.684942E-33  mag=     0.0000

  free  energy   TOTEN  =     -1317.06287101 eV
  energy  without entropy=    -1317.06287101  energy(sigma->0) =    -1317.06287101
```

It has 2 electrons more than the nominal charges would give. It started from the perfect crystal's positions, with the bonds round one or two ions bent to hold the extra charge, slightly shaken. In 18 steps F fell by 0.43 eV, E0 ended at −1317.0629 eV, and the largest force ended at 0.059 eV/Å. The cell's moment is 0.00 μB. The relaxation and the second sampling of k took 32 min of wall time on 60 CPU cores.

Its atoms are Cl 1 to 48, K 49, Zn 50 to 62, Cs 63 to 74, Au 75 to 82 and Tl 83 to 84. These are the relaxed atoms nearest to the defect, and any others that moved far or hold much spin, with the moments that VASP found in their spheres.

| Atom | From the defect (Å) | Offset x, y, z (Å) | Moved (Å) | Moment (μB) |
|---|---|---|---|---|
| Zn50 (the defect's) | 0.00 | 0.00 0.00 0.00 | 0.37 | 0.00 |
| Cl24 | 3.24 | −1.28 −2.21 −2.01 | 0.28 | 0.00 |
| Cl7 | 3.36 | 0.84 1.79 2.72 | 0.07 | 0.00 |
| Cl1 | 3.39 | 3.23 1.04 0.03 | 0.08 | 0.00 |
| Cl21 | 3.44 | 0.63 2.56 −2.20 | 0.18 | 0.00 |
| Cl9 | 3.48 | −1.48 −2.01 2.41 | 0.32 | 0.00 |
| Cl10 | 3.49 | 2.18 −2.48 1.10 | 0.05 | 0.00 |
| Cl3 | 3.60 | −2.98 1.96 −0.47 | 0.83 | 0.00 |
| Zn56 | 3.61 | −1.68 2.29 −2.22 | 0.07 | 0.00 |
| Zn55 | 3.73 | 0.27 −3.23 1.84 | 0.13 | 0.00 |
| Au77 | 4.24 | 1.40 −0.03 4.00 | 0.04 | 0.00 |
| Zn53 | 4.58 | −1.99 −4.01 −0.97 | 0.11 | 0.00 |
| Cl2 | 4.62 | −2.14 0.98 −3.98 | 0.10 | 0.00 |
| Cl14 | 4.73 | 2.21 −2.90 −3.03 | 0.11 | 0.00 |
| Cl47 | 5.78 | −2.30 4.52 −2.77 | 0.32 | 0.00 |

VASP's levels round the last filled one were these, in eV. The second spin's were the same.

```
 spin component 1
 k-point     1 :       0.2300   -0.2300    0.2500
  band No.  band energies     occupation
    356      -0.3204      1.00000
    357      -0.2448      1.00000
    358      -0.2259      1.00000
    359      -0.1773      1.00000
    360      -0.0963      1.00000
    361       1.5222      1.00000
    362       3.4832      0.00000
    363       3.7780      0.00000
    364       3.9279      0.00000
    365       4.0504      0.00000
    366       4.1626      0.00000
    367       4.2132      0.00000
```

The mean potential at the atoms differs from the perfect cell's so that +0.005 eV is added to each, and the perfect cell's highest filled level, −0.091 eV, is taken away. The shares are from VASP's projections on the atoms.

| Band | Level (eV) | Filling | Atoms spanned | Largest shares |
|---|---|---|---|---|
| 361 | 1.62 | 1.00 | 1.9 | Zn50 72%, Cl24 6%, Cl1 4% |
| 362 | 3.58 | 0.00 | 16.7 | Au80 13%, Au76 11%, Au82 10% |

VASP's potentials at the atoms were these, in eV.

```
       1 -97.1475       2 -97.1998       3 -97.0552       4 -97.2523       5 -97.4908
       6 -98.5412       7 -98.6033       8 -97.4818       9 -97.2053      10 -97.0804
      11 -97.7186      12 -98.0753      13 -97.3115      14 -97.0665      15 -97.1794
      16 -97.8442      17 -97.2574      18 -97.6329      19 -98.0403      20 -98.5370
      21 -97.9498      22 -98.0733      23 -97.9357      24 -96.9443      25 -97.4892
      26 -97.3164      27 -97.2889      28 -97.1994      29 -97.5130      30 -98.5761
      31 -98.8114      32 -97.5288      33 -97.4488      34 -97.3571      35 -97.7967
      36 -98.2712      37 -97.3549      38 -97.1232      39 -97.1504      40 -97.8369
      41 -97.2370      42 -97.6023      43 -98.1413      44 -98.6222      45 -98.1340
      46 -98.1824      47 -97.7730      48 -97.2559      49 -15.2937      50 -41.0187
      51 -43.6932      52 -43.1603      53 -43.2170      54 -43.5248      55 -43.3210
      56 -43.2064      57 -43.7617      58 -43.1314      59 -43.3223      60 -43.6473
      61 -43.5115      62 -43.3549      63 -54.6602      64 -54.6017      65 -54.7487
      66 -54.8017      67 -54.8046      68 -54.6619      69 -54.5891      70 -54.5805
      71 -54.7747      72 -54.7711      73 -54.7479      74 -54.7700      75 -76.4563
      76 -76.7336      77 -76.9391      78 -76.8409      79 -76.5884      80 -76.7853
      81 -77.0699      82 -76.8437      83 -93.6719      84 -93.7024
```

The point-charge model gives +0.246 eV for the images. Beyond 6.78 Å the 40 far atoms' potentials differ from the model's by −0.027 V, with a scatter of 0.026 V. So E_corr = 0.246 − (−1)(−0.027) = +0.219 eV.

E_defect − E_perfect = −1317.0629 − (−1320.6135) = 3.551 eV.

With the second sampling of k the same atoms gave this.

```
   1 F= -.13170653E+04 E0= -.13170653E+04  d E =-.288045E-16  mag=     0.0000
```

There the difference is −1317.0653 − (−1320.6149) = 3.550 eV. The error bar is √(0.001² + 0.026² + 0.002²), which is rounded to 0.03 eV.

Against the pure elements, with E_F = 0, E_f = 3.551 + (0.219) + (−5.709) − (−8.558) + (−1)(−0.590) = 7.21 ± 0.03 eV. It becomes 7.21 + (−3.93) − (−2.70) = 5.98 eV when fixed by the rival phases.

##### Its transition levels

Its lowest states cross where E_F = (3.81 − (1.04))/1 = 2.77 eV, from +1 to 0 and E_F = (7.21 − (3.81))/1 = 3.40 eV, from 0 to −1.

#### The Zn-on-Tl antisite, on site Tl1

##### Charge +1

VASP printed this energy after each step of the relaxation, in eV, and then these last iterations.

```
   1 F= -.12739890E+04 E0= -.12739890E+04  d E =-.633886E-11
   1 F= -.12749993E+04 E0= -.12749993E+04  d E =-.127500E+04
   2 F= -.12757091E+04 E0= -.12757091E+04  d E =-.127571E+04
   3 F= -.12760382E+04 E0= -.12760382E+04  d E =-.127604E+04
   4 F= -.12762069E+04 E0= -.12762069E+04  d E =-.127621E+04
   5 F= -.12763690E+04 E0= -.12763690E+04  d E =-.127637E+04
   6 F= -.12764685E+04 E0= -.12764685E+04  d E =-.127647E+04
   7 F= -.12765297E+04 E0= -.12765297E+04  d E =-.127653E+04
   8 F= -.12765756E+04 E0= -.12765756E+04  d E =-.127658E+04
   9 F= -.12766330E+04 E0= -.12766330E+04  d E =-.127663E+04
  10 F= -.12766723E+04 E0= -.12766723E+04  d E =-.127667E+04
  11 F= -.12766988E+04 E0= -.12766988E+04  d E =-.127670E+04
  12 F= -.12767191E+04 E0= -.12767191E+04  d E =-.127672E+04
  13 F= -.12767310E+04 E0= -.12767310E+04  d E =-.127673E+04
  14 F= -.12767532E+04 E0= -.12767532E+04  d E =-.127675E+04
  15 F= -.12767686E+04 E0= -.12767686E+04  d E =-.127677E+04
  16 F= -.12767809E+04 E0= -.12767809E+04  d E =-.127678E+04
  17 F= -.12767914E+04 E0= -.12767914E+04  d E =-.127679E+04
  18 F= -.12767946E+04 E0= -.12767946E+04  d E =-.127679E+04
  19 F= -.12767990E+04 E0= -.12767990E+04  d E =-.127680E+04
  20 F= -.12768022E+04 E0= -.12768022E+04  d E =-.127680E+04
  21 F= -.12768045E+04 E0= -.12768045E+04  d E =-.127680E+04
   1 F= -.12768064E+04 E0= -.12768064E+04  d E =-.182844E-24
   1 F= -.12767675E+04 E0= -.12767675E+04  d E =-.143339E-24
   1 F= -.12768084E+04 E0= -.12768084E+04  d E =-.164716E-24

       N       E                     dE             d eps       ncg     rms          rms(c)
...
DAV:   8    -0.127681047401E+04    0.12938E-02   -0.46586E-02   808   0.746E-01    0.770E-01
DAV:   9    -0.127680924347E+04    0.12305E-02   -0.27610E-02  1008   0.640E-01    0.298E-01
DAV:  10    -0.127680897028E+04    0.27318E-03   -0.61986E-03  1048   0.388E-01    0.182E-01
DAV:  11    -0.127680876860E+04    0.20168E-03   -0.46827E-03   888   0.173E-01    0.162E-01
DAV:  12    -0.127680849269E+04    0.27591E-03   -0.10208E-03   720   0.140E-01    0.103E-01
DAV:  13    -0.127680838633E+04    0.10636E-03   -0.94102E-04   688   0.156E-01
   1 F= -.12768084E+04 E0= -.12768084E+04  d E =-.164716E-24

  free  energy   TOTEN  =     -1276.80838633 eV
  energy  without entropy=    -1276.80838633  energy(sigma->0) =    -1276.80838633
```

At this charge every ion could keep its nominal one. It started from the perfect crystal's positions, slightly shaken. In 25 steps F fell by 2.82 eV, E0 ended at −1276.8084 eV, and the largest force ended at 0.064 eV/Å. Its electrons are even in number, and this run had no unpaired spins. The relaxation and the second sampling of k took 46 min of wall time on 16 CPU cores.

Its atoms are Cl 1 to 48, K 49 to 50, Zn 51 to 63, Cs 64 to 75, Au 76 to 83 and Tl 84. These are the relaxed atoms nearest to the defect, and any others that moved far.

| Atom | From the defect (Å) | Offset x, y, z (Å) | Moved (Å) |
|---|---|---|---|
| Zn57 (the defect's) | 0.00 | 0.00 0.00 0.00 | 0.35 |
| Cl16 | 2.31 | 0.33 2.29 0.08 | 0.85 |
| Cl9 | 2.32 | 0.22 −0.94 −2.11 | 1.30 |
| Cl13 | 2.34 | 0.86 −0.66 2.07 | 0.90 |
| Cl39 | 2.35 | −2.17 −0.38 0.82 | 0.51 |
| Zn59 | 3.33 | −1.34 −1.17 2.81 | 0.46 |
| Au83 | 3.58 | −1.22 2.91 1.69 | 0.30 |
| Au78 | 3.62 | 3.13 0.85 −1.62 | 0.04 |
| Cl29 | 3.69 | −2.79 1.59 −1.81 | 0.36 |
| Cl11 | 3.70 | 3.56 −0.97 −0.32 | 0.14 |
| Cl42 | 3.91 | −1.33 −3.67 −0.10 | 0.17 |
| Zn55 | 4.31 | 1.88 −2.35 −3.09 | 0.63 |
| Cs71 | 4.32 | −3.30 −1.71 −2.19 | 0.20 |
| Cl7 | 4.63 | 2.44 2.62 −2.93 | 0.07 |
| Cs73 | 4.66 | 1.71 −3.96 1.74 | 0.39 |
| Cl12 | 4.75 | 2.00 −4.01 −1.56 | 0.35 |
| Cl38 | 4.99 | −2.13 −0.02 4.51 | 0.51 |
| Cl10 | 5.60 | 3.56 −1.37 −4.10 | 0.55 |
| Au80 | 5.65 | −3.71 1.74 −3.89 | 0.31 |
| Cl18 | 5.99 | −1.10 5.89 −0.06 | 0.35 |
| Cs74 | 6.04 | 0.42 2.04 5.67 | 0.31 |
| Cl28 | 6.25 | −2.17 −2.33 −5.38 | 0.53 |
| Cl22 | 6.26 | 1.11 −3.76 −4.88 | 0.62 |
| Cl25 | 7.81 | −4.61 2.04 −5.96 | 0.33 |

VASP's levels round the last filled one were these, in eV.

```
 k-point     1 :       0.2300   -0.2300    0.2500
  band No.  band energies     occupation
    352      -0.3077      2.00000
    353      -0.2917      2.00000
    354      -0.2587      2.00000
    355      -0.2436      2.00000
    356      -0.1491      2.00000
    357      -0.1270      2.00000
    358       3.2690      0.00000
    359       3.7016      0.00000
    360       3.7972      0.00000
    361       3.9480      0.00000
    362       4.1274      0.00000
    363       4.1930      0.00000
```

The mean potential at the atoms differs from the perfect cell's so that +0.092 eV is added to each, and the perfect cell's highest filled level, −0.091 eV, is taken away. The shares are from VASP's projections on the atoms.

| Band | Level (eV) | Filling | Atoms spanned | Largest shares |
|---|---|---|---|---|
| 357 | 0.06 | 1.00 | 5 | Au77 33%, Au79 27%, Au76 8% |
| 358 | 3.45 | 0.00 | 13.3 | Au83 19%, Zn57 12%, Au81 8% |

VASP's potentials at the atoms were these, in eV.

```
       1 -97.4297       2 -97.3332       3 -97.2908       4 -97.2638       5 -97.3755
       6 -98.5335       7 -98.6517       8 -97.4868       9 -98.4525      10 -97.6431
      11 -97.5085      12 -98.4218      13 -98.3911      14 -97.1143      15 -97.1171
      16 -98.7543      17 -97.1952      18 -97.6627      19 -98.3369      20 -98.5882
      21 -98.1135      22 -98.1994      23 -98.1384      24 -97.2965      25 -97.4137
      26 -97.3220      27 -97.2438      28 -97.2538      29 -97.3221      30 -98.6318
      31 -98.8356      32 -97.5643      33 -97.3176      34 -97.2714      35 -97.7664
      36 -98.1757      37 -97.2530      38 -97.4470      39 -98.2616      40 -97.8259
      41 -97.3841      42 -97.5282      43 -98.0276      44 -98.6502      45 -98.0736
      46 -98.0897      47 -97.9624      48 -97.2498      49 -15.4372      50 -15.2343
      51 -43.6874      52 -43.0775      53 -43.3979      54 -43.6684      55 -43.9537
      56 -43.3340      57 -44.1406      58 -43.8288      59 -43.7406      60 -43.3061
      61 -43.5439      62 -43.3798      63 -43.3649      64 -54.6175      65 -54.5615
      66 -54.7394      67 -54.8524      68 -54.7013      69 -54.6981      70 -54.6966
      71 -54.4097      72 -54.6652      73 -54.5994      74 -54.8151      75 -54.8276
      76 -76.4540      77 -76.7390      78 -76.6952      79 -76.7395      80 -76.3884
      81 -76.8013      82 -76.9896      83 -77.0578      84 -93.6285
```

The point-charge model gives +0.246 eV for the images. Beyond 6.78 Å the 39 far atoms' potentials differ from the model's by +0.092 V, with a scatter of 0.045 V. So E_corr = 0.246 − (+1)(0.092) = +0.154 eV.

E_defect − E_perfect = −1276.8084 − (−1320.6135) = 43.805 eV.

With the second sampling of k the same atoms gave this.

```
   1 F= -.12768120E+04 E0= -.12768120E+04  d E =-.999949E-33
```

There the difference is −1276.8120 − (−1320.6149) = 43.803 eV. The error bar is √(0.002² + 0.045² + 0.003²), which is rounded to 0.05 eV.

Against the pure elements, with E_F = 0, E_f = 43.805 + (0.154) + (−52.817) − (−8.558) + (+1)(−0.590) = −0.89 ± 0.05 eV. It becomes −0.89 + (−1.78) − (−2.70) = 0.03 eV when fixed by the rival phases.

##### Charge 0

VASP printed this energy after each step of the relaxation, in eV, and then these last iterations.

```
   1 F= -.12735574E+04 E0= -.12735574E+04  d E =-.928912E-12  mag=     1.0000
   1 F= -.12738056E+04 E0= -.12738056E+04  d E =-.127381E+04  mag=     0.9999
   2 F= -.12738905E+04 E0= -.12738905E+04  d E =-.127389E+04  mag=     0.9999
   3 F= -.12739439E+04 E0= -.12739439E+04  d E =-.127394E+04  mag=     1.0000
   4 F= -.12740660E+04 E0= -.12740660E+04  d E =-.127407E+04  mag=     1.0000
   5 F= -.12741802E+04 E0= -.12741802E+04  d E =-.127418E+04  mag=     1.0000
   6 F= -.12743641E+04 E0= -.12743641E+04  d E =-.127436E+04  mag=     1.0000
   7 F= -.12744765E+04 E0= -.12744765E+04  d E =-.127448E+04  mag=     1.0000
   8 F= -.12745233E+04 E0= -.12745233E+04  d E =-.127452E+04  mag=     1.0000
   9 F= -.12745406E+04 E0= -.12745406E+04  d E =-.127454E+04  mag=     1.0000
  10 F= -.12746324E+04 E0= -.12746324E+04  d E =-.127463E+04  mag=     1.0001
  11 F= -.12746676E+04 E0= -.12746676E+04  d E =-.127467E+04  mag=     1.0000
  12 F= -.12746836E+04 E0= -.12746836E+04  d E =-.127468E+04  mag=     1.0000
  13 F= -.12746936E+04 E0= -.12746936E+04  d E =-.127469E+04  mag=     1.0000
  14 F= -.12747004E+04 E0= -.12747004E+04  d E =-.127470E+04  mag=     1.0000
  15 F= -.12747091E+04 E0= -.12747091E+04  d E =-.127471E+04  mag=     1.0000
  16 F= -.12747169E+04 E0= -.12747169E+04  d E =-.127472E+04  mag=     1.0000
  17 F= -.12747244E+04 E0= -.12747244E+04  d E =-.127472E+04  mag=     1.0000
  18 F= -.12747338E+04 E0= -.12747338E+04  d E =-.127473E+04  mag=     1.0000
  19 F= -.12747344E+04 E0= -.12747344E+04  d E =-.127473E+04  mag=     1.0000
  20 F= -.12747437E+04 E0= -.12747437E+04  d E =-.127474E+04  mag=     1.0000
  21 F= -.12747452E+04 E0= -.12747452E+04  d E =-.127475E+04  mag=     1.0000
  22 F= -.12747474E+04 E0= -.12747474E+04  d E =-.127475E+04  mag=     1.0000
  23 F= -.12747465E+04 E0= -.12747465E+04  d E =-.127475E+04  mag=     1.0000
   1 F= -.12747484E+04 E0= -.12747484E+04  d E =-.858773E-11  mag=     1.0000
   1 F= -.12746685E+04 E0= -.12746685E+04  d E =-.498145E-13  mag=     1.0000
   1 F= -.12747483E+04 E0= -.12747483E+04  d E =-.262065E-24  mag=     1.0000

       N       E                     dE             d eps       ncg     rms          rms(c)
...
DAV:  10    -0.127475091104E+04    0.33392E-02   -0.11795E-02  2160   0.454E-01    0.257E-01
DAV:  11    -0.127474975824E+04    0.11528E-02   -0.86087E-03  1905   0.237E-01    0.183E-01
DAV:  12    -0.127474871359E+04    0.10447E-02   -0.22673E-03  1950   0.276E-01    0.107E-01
DAV:  13    -0.127474818469E+04    0.52890E-03   -0.20803E-03  1800   0.266E-01    0.136E-01
DAV:  14    -0.127474828341E+04   -0.98722E-04   -0.27083E-03  1785   0.106E-01    0.101E-01
DAV:  15    -0.127474828731E+04   -0.39002E-05   -0.26638E-04   975   0.396E-02
   1 F= -.12747483E+04 E0= -.12747483E+04  d E =-.262065E-24  mag=     1.0000

  free  energy   TOTEN  =     -1274.74828731 eV
  energy  without entropy=    -1274.74828731  energy(sigma->0) =    -1274.74828731
```

It has 1 electron more than the nominal charges would give. It started from PET-MAD's structure, with the bonds round one or two ions bent to hold the extra charge, slightly shaken. In 27 steps F fell by 1.19 eV, E0 ended at −1274.7483 eV, and the largest force ended at 0.064 eV/Å. The cell's moment is 1.00 μB. The relaxation and the second sampling of k took 26 min of wall time on 60 CPU cores.

Its atoms are Cl 1 to 48, K 49 to 50, Zn 51 to 63, Cs 64 to 75, Au 76 to 83 and Tl 84. These are the relaxed atoms nearest to the defect, and any others that moved far or hold much spin, with the moments that VASP found in their spheres.

| Atom | From the defect (Å) | Offset x, y, z (Å) | Moved (Å) | Moment (μB) |
|---|---|---|---|---|
| Zn57 (the defect's) | 0.00 | 0.00 0.00 0.00 | 1.33 | 0.00 |
| Cl11 | 2.23 | 1.77 −0.90 −1.02 | 1.25 | 0.04 |
| Cl16 | 2.29 | −0.03 2.23 −0.49 | 0.37 | 0.00 |
| Cl39 | 2.32 | −2.14 −0.89 0.07 | 0.96 | 0.00 |
| Cl13 | 2.36 | 0.33 −0.57 2.26 | 0.38 | 0.00 |
| Zn59 | 3.30 | −1.88 −1.47 2.28 | 0.22 | 0.00 |
| Au83 | 3.34 | −1.83 2.65 0.88 | 0.20 | 0.00 |
| Cs69 | 4.19 | 3.77 0.35 1.80 | 0.20 | 0.00 |
| Cl29 | 4.25 | −3.30 1.20 −2.40 | 0.19 | 0.00 |
| Cs73 | 4.29 | 1.05 −4.09 0.73 | 0.08 | 0.00 |
| Au78 | 4.31 | 3.36 0.56 −2.64 | 0.90 | 0.25 |
| Cl9 | 4.53 | −0.26 −1.46 −4.28 | 0.08 | 0.00 |
| Cl42 | 4.74 | −1.95 −4.20 −0.98 | 0.24 | 0.00 |
| Cl7 | 4.79 | 1.43 2.23 −3.99 | 0.50 | 0.06 |
| Zn51 | 5.35 | 3.13 3.22 −2.89 | 0.62 | 0.02 |
| Cl41 | 6.11 | −5.00 −3.16 1.54 | 0.34 | 0.00 |
| Au76 | 7.02 | 5.35 1.19 −4.39 | 0.14 | 0.18 |
| Cl5 | 7.46 | 6.89 1.08 −2.65 | 0.57 | 0.06 |

These pairs are much closer than any of their kind in the perfect crystal: Zn–Au at 2.68 Å.

VASP's levels round the last filled one were these, in eV.

```
 spin component 1
 k-point     1 :       0.2300   -0.2300    0.2500
  band No.  band energies     occupation
    353      -0.3803      1.00000
    354      -0.3043      1.00000
    355      -0.2661      1.00000
    356      -0.1815      1.00000
    357      -0.1287      1.00000
    358       1.5200      1.00000
    359       3.4168      0.00000
    360       3.7837      0.00000
    361       3.8770      0.00000
    362       4.0086      0.00000
    363       4.1067      0.00000
    364       4.1631      0.00000
 spin component 2
 k-point     1 :       0.2300   -0.2300    0.2500
  band No.  band energies     occupation
    352      -0.4121      1.00000
    353      -0.3138      1.00000
    354      -0.2900      1.00000
    355      -0.2612      1.00000
    356      -0.1303      1.00000
    357       0.0923      1.00000
    358       2.0255      0.00000
    359       3.4240      0.00000
    360       3.7888      0.00000
    361       3.8947      0.00000
    362       4.0232      0.00000
    363       4.1679      0.00000
```

The mean potential at the atoms differs from the perfect cell's so that +0.074 eV is added to each, and the perfect cell's highest filled level, −0.091 eV, is taken away. The shares are from VASP's projections on the atoms.

| Spin | Band | Level (eV) | Filling | Atoms spanned | Largest shares |
|---|---|---|---|---|---|
| up | 358 | 1.68 | 1.00 | 4.5 | Au78 37%, Au76 26%, Cl5 8% |
| up | 359 | 3.58 | 0.00 | 12 | Au83 19%, Au81 15%, Cl44 8% |
| down | 357 | 0.26 | 1.00 | 2.3 | Au78 62%, Au76 15%, Cl7 14% |
| down | 358 | 2.19 | 0.00 | 4.3 | Au78 38%, Au76 27%, Cl5 8% |

E_defect − E_perfect = −1274.7483 − (−1320.6135) = 45.865 eV.

With the second sampling of k the same atoms gave this.

```
   1 F= -.12747526E+04 E0= -.12747526E+04  d E =-.416576E-12  mag=     1.0000
```

There the difference is −1274.7526 − (−1320.6149) = 45.862 eV. The error bar is √(0.003² + 0.002²), which is rounded to 0.01 eV.

Against the pure elements, with E_F = 0, E_f = 45.865 + (−52.817) − (−8.558) = 1.61 ± 0.01 eV. It becomes 1.61 + (−1.78) − (−2.70) = 2.52 eV when fixed by the rival phases.

##### Charge −1

VASP printed this energy after each step of the relaxation, in eV, and then these last iterations.

```
   1 F= -.12719916E+04 E0= -.12719916E+04  d E =-.698502E-25  mag=     0.0003
   1 F= -.12722798E+04 E0= -.12722798E+04  d E =-.127228E+04  mag=    -0.0000
   2 F= -.12724537E+04 E0= -.12724537E+04  d E =-.127245E+04  mag=     0.0000
   3 F= -.12725266E+04 E0= -.12725266E+04  d E =-.127253E+04  mag=    -0.0000
   4 F= -.12725864E+04 E0= -.12725864E+04  d E =-.127259E+04  mag=     0.0000
   5 F= -.12726099E+04 E0= -.12726099E+04  d E =-.127261E+04  mag=    -0.0000
   6 F= -.12726426E+04 E0= -.12726426E+04  d E =-.127264E+04  mag=    -0.0000
   7 F= -.12727008E+04 E0= -.12727008E+04  d E =-.127270E+04  mag=    -0.0000
   8 F= -.12727923E+04 E0= -.12727923E+04  d E =-.127279E+04  mag=    -0.0000
   9 F= -.12728723E+04 E0= -.12728723E+04  d E =-.127287E+04  mag=     0.0000
  10 F= -.12729661E+04 E0= -.12729661E+04  d E =-.127297E+04  mag=     0.0000
  11 F= -.12730374E+04 E0= -.12730374E+04  d E =-.127304E+04  mag=    -0.0000
  12 F= -.12732034E+04 E0= -.12732034E+04  d E =-.127320E+04  mag=     0.0000
  13 F= -.12733691E+04 E0= -.12733691E+04  d E =-.127337E+04  mag=     0.0000
  14 F= -.12734544E+04 E0= -.12734544E+04  d E =-.127345E+04  mag=    -0.0000
  15 F= -.12735374E+04 E0= -.12735374E+04  d E =-.127354E+04  mag=     0.0000
  16 F= -.12735916E+04 E0= -.12735916E+04  d E =-.127359E+04  mag=     0.0000
  17 F= -.12736212E+04 E0= -.12736212E+04  d E =-.127362E+04  mag=     0.0000
  18 F= -.12736365E+04 E0= -.12736365E+04  d E =-.127364E+04  mag=    -0.0000
  19 F= -.12736449E+04 E0= -.12736449E+04  d E =-.127364E+04  mag=     0.0000
  20 F= -.12736519E+04 E0= -.12736519E+04  d E =-.127365E+04  mag=     0.0000
  21 F= -.12736575E+04 E0= -.12736575E+04  d E =-.127366E+04  mag=    -0.0000
  22 F= -.12736589E+04 E0= -.12736589E+04  d E =-.127366E+04  mag=    -0.0000
  23 F= -.12736636E+04 E0= -.12736636E+04  d E =-.127366E+04  mag=    -0.0000
  24 F= -.12736632E+04 E0= -.12736632E+04  d E =-.127366E+04  mag=     0.0000
  25 F= -.12736692E+04 E0= -.12736692E+04  d E =-.127367E+04  mag=    -0.0000
  26 F= -.12736711E+04 E0= -.12736711E+04  d E =-.127367E+04  mag=    -0.0000
   1 F= -.12736736E+04 E0= -.12736736E+04  d E =-.179799E-29  mag=     0.0000
   1 F= -.12736706E+04 E0= -.12736706E+04  d E =-.191886E-11  mag=     0.0000
   1 F= -.12736761E+04 E0= -.12736761E+04  d E =-.141521E-33  mag=    -0.0000

       N       E                     dE             d eps       ncg     rms          rms(c)
...
DAV:   7    -0.127367734671E+04    0.46184E-02   -0.11492E-02  2160   0.444E-01    0.240E-01
DAV:   8    -0.127367677401E+04    0.57270E-03   -0.72915E-03  1920   0.208E-01    0.185E-01
DAV:   9    -0.127367673129E+04    0.42728E-04   -0.27903E-03  1800   0.119E-01    0.129E-01
DAV:  10    -0.127367639291E+04    0.33838E-03   -0.23680E-04   990   0.129E-01    0.804E-02
DAV:  11    -0.127367604810E+04    0.34480E-03   -0.13124E-03  1650   0.198E-01    0.487E-02
DAV:  12    -0.127367608338E+04   -0.35271E-04   -0.85855E-04  1410   0.571E-02
   1 F= -.12736761E+04 E0= -.12736761E+04  d E =-.141521E-33  mag=    -0.0000

  free  energy   TOTEN  =     -1273.67608338 eV
  energy  without entropy=    -1273.67608338  energy(sigma->0) =    -1273.67608338
```

It has 2 electrons more than the nominal charges would give. It started from the perfect crystal's positions, with the bonds round one or two ions bent to hold the extra charge, slightly shaken. In 30 steps F fell by 1.68 eV, E0 ended at −1273.6761 eV, and the largest force ended at 0.049 eV/Å. The cell's moment is 0.00 μB. The relaxation and the second sampling of k took 24 min of wall time on 60 CPU cores.

Its atoms are Cl 1 to 48, K 49 to 50, Zn 51 to 63, Cs 64 to 75, Au 76 to 83 and Tl 84. These are the relaxed atoms nearest to the defect, and any others that moved far or hold much spin, with the moments that VASP found in their spheres.

| Atom | From the defect (Å) | Offset x, y, z (Å) | Moved (Å) | Moment (μB) |
|---|---|---|---|---|
| Zn57 (the defect's) | 0.00 | 0.00 0.00 0.00 | 1.00 | 0.00 |
| Au78 | 2.34 | 2.18 −0.72 −0.45 | 2.33 | 0.00 |
| Cl39 | 2.36 | −1.72 −0.77 1.41 | 0.19 | 0.00 |
| Cl29 | 2.63 | −1.96 1.28 −1.20 | 0.41 | 0.00 |
| Cl16 | 3.13 | 1.49 2.71 0.46 | 0.20 | 0.00 |
| Au83 | 3.30 | −0.38 2.78 1.74 | 0.08 | 0.00 |
| Cl13 | 3.62 | 1.46 −0.61 3.26 | 0.39 | 0.00 |
| Zn59 | 3.66 | −0.64 −1.33 3.35 | 0.23 | 0.00 |
| Cs71 | 3.80 | −2.26 −2.06 −2.25 | 0.21 | 0.00 |
| Cl9 | 4.02 | 1.00 −1.38 −3.64 | 0.28 | 0.00 |
| Cl42 | 4.03 | −0.59 −3.98 −0.08 | 0.12 | 0.00 |
| Cs66 | 4.48 | 0.16 3.56 −2.72 | 0.36 | 0.00 |
| Au80 | 4.59 | −2.92 1.31 −3.28 | 0.35 | 0.00 |
| Cl7 | 4.69 | 3.24 1.95 −2.77 | 0.35 | 0.00 |
| Cs69 | 5.40 | 4.77 0.37 2.52 | 0.31 | 0.00 |
| Zn51 | 6.03 | 4.45 3.58 −1.95 | 0.34 | 0.00 |

These pairs are much closer than any of their kind in the perfect crystal: Au–Zn at 2.34 Å.

VASP's levels round the last filled one were these, in eV. The second spin's were the same.

```
 spin component 1
 k-point     1 :       0.2300   -0.2300    0.2500
  band No.  band energies     occupation
    353      -0.3012      1.00000
    354      -0.1948      1.00000
    355      -0.1518      1.00000
    356      -0.0615      1.00000
    357      -0.0454      1.00000
    358       0.6494      1.00000
    359       3.3933      0.00000
    360       3.6615      0.00000
    361       3.8040      0.00000
    362       3.9904      0.00000
    363       4.1160      0.00000
    364       4.2678      0.00000
```

The mean potential at the atoms differs from the perfect cell's so that +0.077 eV is added to each, and the perfect cell's highest filled level, −0.091 eV, is taken away. The shares are from VASP's projections on the atoms.

| Band | Level (eV) | Filling | Atoms spanned | Largest shares |
|---|---|---|---|---|
| 356 | 0.11 | 1.00 | 2.1 | Au78 62%, Cl11 29% |
| 357 | 0.12 | 1.00 | 2 | Au78 68%, Cl11 19%, Zn57 4% |
| 358 | 0.82 | 1.00 | 4.1 | Au78 43%, Zn57 20%, Cl16 7% |
| 359 | 3.56 | 0.00 | 15.9 | Au80 14%, Au82 11%, Au83 9% |

VASP's potentials at the atoms were these, in eV.

```
       1 -97.5827       2 -97.3640       3 -97.4144       4 -97.3389       5 -97.5808
       6 -98.3841       7 -97.2086       8 -97.4748       9 -97.1859      10 -97.3186
      11 -96.5592      12 -98.3426      13 -97.2381      14 -97.1594      15 -97.2268
      16 -97.5791      17 -97.2371      18 -97.6581      19 -98.2684      20 -98.6921
      21 -98.2372      22 -98.1324      23 -97.9811      24 -97.2877      25 -97.8084
      26 -97.3497      27 -97.3970      28 -97.3889      29 -98.1752      30 -98.6427
      31 -98.9202      32 -97.7081      33 -97.5048      34 -97.4924      35 -97.8933
      36 -98.1185      37 -97.4871      38 -97.2481      39 -97.9710      40 -97.8726
      41 -97.3793      42 -97.5984      43 -98.2108      44 -98.7291      45 -98.2676
      46 -98.2600      47 -98.1110      48 -97.4268      49 -15.2618      50 -15.5251
      51 -43.4224      52 -43.2573      53 -43.3933      54 -43.7526      55 -43.4387
      56 -43.4583      57 -42.6487      58 -43.9137      59 -43.3784      60 -43.4657
      61 -43.7059      62 -43.5505      63 -43.4230      64 -54.8327      65 -54.4892
      66 -54.8678      67 -54.7791      68 -54.9288      69 -54.7052      70 -54.7591
      71 -54.8649      72 -54.9067      73 -54.6475      74 -54.9309      75 -55.0113
      76 -76.5323      77 -76.7427      78 -75.4961      79 -76.8727      80 -77.0145
      81 -76.8066      82 -77.2076      83 -76.9877      84 -93.8127
```

The point-charge model gives +0.246 eV for the images. Beyond 6.78 Å the 38 far atoms' potentials differ from the model's by +0.030 V, with a scatter of 0.064 V. So E_corr = 0.246 − (−1)(0.030) = +0.276 eV.

E_defect − E_perfect = −1273.6761 − (−1320.6135) = 46.937 eV.

With the second sampling of k the same atoms gave this.

```
   1 F= -.12736776E+04 E0= -.12736776E+04  d E =-.100075E-22  mag=     0.0000
```

There the difference is −1273.6776 − (−1320.6149) = 46.937 eV. The error bar is √(0.000² + 0.064² + 0.002²), which is rounded to 0.07 eV.

Against the pure elements, with E_F = 0, E_f = 46.937 + (0.276) + (−52.817) − (−8.558) + (−1)(−0.590) = 3.54 ± 0.07 eV. It becomes 3.54 + (−1.78) − (−2.70) = 4.46 eV when fixed by the rival phases.

##### Its transition levels

Its lowest states cross where E_F = (3.54 − (−0.89))/2 = 2.22 eV, from +1 to −1.

#### The Zn-on-Au antisite, on site Au4

##### Charge +1

VASP printed this energy after each step of the relaxation, in eV, and then these last iterations.

```
   1 F= -.12801772E+04 E0= -.12801772E+04  d E =-.243161E-23
   1 F= -.12808845E+04 E0= -.12808845E+04  d E =-.128088E+04
   2 F= -.12811020E+04 E0= -.12811020E+04  d E =-.128110E+04
   3 F= -.12811717E+04 E0= -.12811717E+04  d E =-.128117E+04
   4 F= -.12812220E+04 E0= -.12812220E+04  d E =-.128122E+04
   5 F= -.12813459E+04 E0= -.12813459E+04  d E =-.128135E+04
   6 F= -.12814370E+04 E0= -.12814370E+04  d E =-.128144E+04
   7 F= -.12814677E+04 E0= -.12814677E+04  d E =-.128147E+04
   8 F= -.12815218E+04 E0= -.12815218E+04  d E =-.128152E+04
   9 F= -.12815309E+04 E0= -.12815309E+04  d E =-.128153E+04
  10 F= -.12815560E+04 E0= -.12815560E+04  d E =-.128156E+04
  11 F= -.12815613E+04 E0= -.12815613E+04  d E =-.128156E+04
  12 F= -.12815658E+04 E0= -.12815658E+04  d E =-.128157E+04
  13 F= -.12815672E+04 E0= -.12815672E+04  d E =-.128157E+04
  14 F= -.12815690E+04 E0= -.12815690E+04  d E =-.128157E+04
  15 F= -.12815697E+04 E0= -.12815697E+04  d E =-.128157E+04
   1 F= -.12815703E+04 E0= -.12815703E+04  d E =-.121403E-12

       N       E                     dE             d eps       ncg     rms          rms(c)
...
DAV:   2    -0.128159176042E+04    0.77142E-01   -0.26876E-01   764   0.119E+00    0.113E+00
DAV:   3    -0.128156960470E+04    0.22156E-01   -0.11073E-01   824   0.550E-01    0.410E-01
DAV:   4    -0.128157058817E+04   -0.98347E-03   -0.30813E-02   856   0.332E-01    0.410E-01
DAV:   5    -0.128157060651E+04   -0.18348E-04   -0.23921E-03   816   0.123E-01    0.212E-01
DAV:   6    -0.128157037236E+04    0.23416E-03   -0.27668E-04   440   0.107E-01    0.884E-02
DAV:   7    -0.128157032877E+04    0.43588E-04   -0.10068E-03   664   0.675E-02
   1 F= -.12815703E+04 E0= -.12815703E+04  d E =-.121403E-12

  free  energy   TOTEN  =     -1281.57032877 eV
  energy  without entropy=    -1281.57032877  energy(sigma->0) =    -1281.57032877
```

At this charge every ion could keep its nominal one. It started from the perfect crystal's positions, slightly shaken. In 17 steps F fell by 1.39 eV, E0 ended at −1281.5703 eV, and the largest force ended at 0.017 eV/Å. Its electrons are even in number, and this run had no unpaired spins. The relaxation and the second sampling of k took 36 min of wall time on 16 CPU cores.

Its atoms are Cl 1 to 48, K 49 to 50, Zn 51 to 63, Cs 64 to 75, Au 76 to 82 and Tl 83 to 84. These are the relaxed atoms nearest to the defect, and any others that moved far.

| Atom | From the defect (Å) | Offset x, y, z (Å) | Moved (Å) |
|---|---|---|---|
| Zn57 (the defect's) | 0.00 | 0.00 0.00 0.00 | 1.28 |
| Cl40 | 2.22 | 2.16 0.25 −0.45 | 0.54 |
| Cl20 | 2.33 | −0.73 0.71 2.10 | 0.30 |
| Cl15 | 2.41 | −0.48 −2.33 0.39 | 0.49 |
| Cl5 | 2.62 | −0.55 −0.80 −2.43 | 0.14 |
| Au77 | 2.71 | −1.37 2.20 −0.77 | 0.32 |
| Cl42 | 3.57 | 0.55 3.40 −0.93 | 0.38 |
| Cl6 | 3.68 | −3.43 1.12 −0.74 | 0.29 |
| Tl84 | 3.79 | 2.35 −2.70 −1.25 | 0.44 |
| Zn52 | 3.99 | 0.52 −3.22 2.31 | 0.17 |
| Zn54 | 4.11 | −1.31 2.93 2.57 | 0.16 |
| Cl37 | 4.32 | 2.69 −2.74 1.99 | 0.08 |
| Cs69 | 4.39 | −3.54 −1.75 1.93 | 0.13 |
| Cs72 | 4.44 | 1.12 1.76 −3.91 | 0.10 |

These pairs are much closer than any of their kind in the perfect crystal: Au–Zn at 2.71 Å.

VASP's levels round the last filled one were these, in eV.

```
 k-point     1 :       0.2300   -0.2300    0.2500
  band No.  band energies     occupation
    353      -0.5932      2.00000
    354      -0.4599      2.00000
    355      -0.4087      2.00000
    356      -0.3290      2.00000
    357      -0.2826      2.00000
    358      -0.1132      2.00000
    359       2.8711      0.00000
    360       3.5548      0.00000
    361       3.7920      0.00000
    362       3.8519      0.00000
    363       4.0258      0.00000
    364       4.1323      0.00000
```

The mean potential at the atoms differs from the perfect cell's so that +0.053 eV is added to each, and the perfect cell's highest filled level, −0.091 eV, is taken away. The shares are from VASP's projections on the atoms.

| Band | Level (eV) | Filling | Atoms spanned | Largest shares |
|---|---|---|---|---|
| 358 | 0.03 | 1.00 | 3.9 | Au80 40%, Au82 30%, Cl18 5% |
| 359 | 3.02 | 0.00 | 6.6 | Zn57 27%, Au77 23%, Cl42 7% |

VASP's potentials at the atoms were these, in eV.

```
       1 -97.6201       2 -97.2167       3 -97.1886       4 -97.2323       5 -98.2016
       6 -98.7688       7 -98.8266       8 -97.6283       9 -97.3279      10 -97.2883
      11 -97.6584      12 -98.2253      13 -97.2666      14 -97.2035      15 -98.1513
      16 -97.8163      17 -97.2476      18 -97.6295      19 -98.0037      20 -98.2784
      21 -98.0499      22 -98.1375      23 -97.9102      24 -97.2148      25 -97.4256
      26 -97.2273      27 -97.2674      28 -97.2560      29 -97.4143      30 -98.5311
      31 -98.8015      32 -97.4824      33 -97.4436      34 -97.3162      35 -97.8261
      36 -98.3556      37 -97.4349      38 -97.0617      39 -97.0687      40 -97.5957
      41 -97.2250      42 -97.8150      43 -98.1059      44 -98.5258      45 -98.0610
      46 -98.1773      47 -97.9545      48 -97.1924      49 -15.1913      50 -15.2301
      51 -43.8619      52 -43.4381      53 -43.2869      54 -43.5397      55 -43.4144
      56 -43.2499      57 -43.9513      58 -43.7198      59 -43.0451      60 -43.2869
      61 -43.5686      62 -43.4799      63 -43.2691      64 -54.5600      65 -54.6363
      66 -54.6946      67 -54.7263      68 -54.7797      69 -54.6925      70 -54.5927
      71 -54.5872      72 -54.8356      73 -54.7707      74 -54.7082      75 -54.6484
      76 -76.8526      77 -77.4454      78 -77.0008      79 -76.5248      80 -76.7171
      81 -77.1271      82 -76.7755      83 -93.6421      84 -93.8935
```

The point-charge model gives +0.246 eV for the images. Beyond 6.78 Å the 42 far atoms' potentials differ from the model's by +0.073 V, with a scatter of 0.036 V. So E_corr = 0.246 − (+1)(0.073) = +0.172 eV.

E_defect − E_perfect = −1281.5703 − (−1320.6135) = 39.043 eV.

With the second sampling of k the same atoms gave this.

```
   1 F= -.12815718E+04 E0= -.12815718E+04  d E =-.446484E-30
```

There the difference is −1281.5718 − (−1320.6149) = 39.043 eV. The error bar is √(0.000² + 0.036² + 0.001²), which is rounded to 0.04 eV.

Against the pure elements, with E_F = 0, E_f = 39.043 + (0.172) − (−8.558) + (−50.386) + (+1)(−0.590) = −3.20 ± 0.04 eV. It becomes −3.20 − (−2.70) + (0.04) = −0.46 eV when fixed by the rival phases.

##### Charge 0

VASP printed this energy after each step of the relaxation, in eV, and then these last iterations.

```
   1 F= -.12784450E+04 E0= -.12784450E+04  d E =-.551425E-15  mag=     1.0000
   1 F= -.12790906E+04 E0= -.12790906E+04  d E =-.127909E+04  mag=     1.0000
   2 F= -.12790510E+04 E0= -.12790510E+04  d E =-.127905E+04  mag=     1.0000
   3 F= -.12791847E+04 E0= -.12791847E+04  d E =-.127918E+04  mag=     1.0000
   4 F= -.12792598E+04 E0= -.12792598E+04  d E =-.127926E+04  mag=     1.0000
   5 F= -.12792819E+04 E0= -.12792819E+04  d E =-.127928E+04  mag=     1.0000
   6 F= -.12792944E+04 E0= -.12792944E+04  d E =-.127929E+04  mag=     1.0000
   7 F= -.12793047E+04 E0= -.12793047E+04  d E =-.127930E+04  mag=     1.0000
   8 F= -.12793102E+04 E0= -.12793102E+04  d E =-.127931E+04  mag=     1.0000
   9 F= -.12793184E+04 E0= -.12793184E+04  d E =-.127932E+04  mag=     1.0000
  10 F= -.12793210E+04 E0= -.12793210E+04  d E =-.127932E+04  mag=     1.0000
  11 F= -.12793235E+04 E0= -.12793235E+04  d E =-.127932E+04  mag=     1.0000
  12 F= -.12793240E+04 E0= -.12793240E+04  d E =-.127932E+04  mag=     1.0000
  13 F= -.12793252E+04 E0= -.12793252E+04  d E =-.127933E+04  mag=     1.0000
  14 F= -.12793256E+04 E0= -.12793256E+04  d E =-.127933E+04  mag=     1.0000
  15 F= -.12793288E+04 E0= -.12793288E+04  d E =-.127933E+04  mag=     1.0000
  16 F= -.12793264E+04 E0= -.12793264E+04  d E =-.127933E+04  mag=     1.0000
  17 F= -.12793299E+04 E0= -.12793299E+04  d E =-.127933E+04  mag=     1.0000
   1 F= -.12793298E+04 E0= -.12793298E+04  d E =-.195167E-32  mag=     1.0000

       N       E                     dE             d eps       ncg     rms          rms(c)
...
DAV:   4    -0.127933424792E+04   -0.64609E-02   -0.30463E-01  1890   0.116E+00    0.129E+00
DAV:   5    -0.127933497835E+04   -0.73043E-03   -0.30049E-02  1725   0.463E-01    0.763E-01
DAV:   6    -0.127933166745E+04    0.33109E-02   -0.54170E-03  1950   0.329E-01    0.386E-01
DAV:   7    -0.127933006394E+04    0.16035E-02   -0.54275E-03  2085   0.288E-01    0.155E-01
DAV:   8    -0.127932991662E+04    0.14732E-03   -0.35498E-03  1815   0.139E-01    0.147E-01
DAV:   9    -0.127932984081E+04    0.75803E-04   -0.87872E-04  1470   0.873E-02
   1 F= -.12793298E+04 E0= -.12793298E+04  d E =-.195167E-32  mag=     1.0000

  free  energy   TOTEN  =     -1279.32984081 eV
  energy  without entropy=    -1279.32984081  energy(sigma->0) =    -1279.32984081
```

It has 1 electron more than the nominal charges would give. It started from PET-MAD's structure, with the bonds round one or two ions bent to hold the extra charge, slightly shaken. In 19 steps F fell by 0.88 eV, E0 ended at −1279.3298 eV, and the largest force ended at 0.040 eV/Å. The cell's moment is 1.00 μB. The relaxation and the second sampling of k took 22 min of wall time on 60 CPU cores.

Its atoms are Cl 1 to 48, K 49 to 50, Zn 51 to 63, Cs 64 to 75, Au 76 to 82 and Tl 83 to 84. These are the relaxed atoms nearest to the defect, and any others that moved far or hold much spin, with the moments that VASP found in their spheres.

| Atom | From the defect (Å) | Offset x, y, z (Å) | Moved (Å) | Moment (μB) |
|---|---|---|---|---|
| Zn57 (the defect's) | 0.00 | 0.00 0.00 0.00 | 0.87 | 0.10 |
| Cl40 | 2.26 | 2.17 0.06 −0.64 | 0.49 | 0.02 |
| Cl20 | 2.41 | −0.41 0.51 2.33 | 0.80 | 0.05 |
| Cl15 | 2.45 | −0.65 −2.36 0.08 | 0.63 | 0.01 |
| Au77 | 2.46 | −1.29 1.96 −0.72 | 0.50 | 0.29 |
| Cl5 | 3.29 | −0.58 −1.10 −3.04 | 0.40 | 0.01 |
| Zn54 | 3.64 | −1.34 2.61 2.15 | 0.41 | 0.00 |
| Tl84 | 3.84 | 2.05 −2.80 −1.65 | 0.34 | 0.00 |
| Cl42 | 3.85 | 0.47 3.60 −1.28 | 0.08 | 0.12 |
| Zn52 | 3.94 | 0.28 −3.43 1.93 | 0.11 | 0.00 |
| Cl6 | 4.01 | −3.75 1.03 −0.98 | 0.32 | 0.08 |
| Cl37 | 4.20 | 2.47 −2.97 1.64 | 0.09 | 0.00 |
| Cs69 | 4.37 | −3.69 −1.74 1.57 | 0.16 | 0.00 |
| Cs72 | 4.49 | 0.95 1.68 −4.06 | 0.15 | 0.00 |
| Cl41 | 4.97 | −2.81 3.93 1.16 | 0.34 | 0.00 |

These pairs are much closer than any of their kind in the perfect crystal: Au–Zn at 2.46 Å.

VASP's levels round the last filled one were these, in eV.

```
 spin component 1
 k-point     1 :       0.2300   -0.2300    0.2500
  band No.  band energies     occupation
    354      -0.4781      1.00000
    355      -0.4249      1.00000
    356      -0.3968      1.00000
    357      -0.3615      1.00000
    358      -0.1599      1.00000
    359       1.4664      1.00000
    360       3.4874      0.00000
    361       3.7846      0.00000
    362       3.9396      0.00000
    363       4.0158      0.00000
    364       4.0971      0.00000
    365       4.1966      0.00000
 spin component 2
 k-point     1 :       0.2300   -0.2300    0.2500
  band No.  band energies     occupation
    353      -0.4813      1.00000
    354      -0.4710      1.00000
    355      -0.4232      1.00000
    356      -0.3722      1.00000
    357      -0.3475      1.00000
    358      -0.1584      1.00000
    359       2.1896      0.00000
    360       3.4927      0.00000
    361       3.7991      0.00000
    362       3.9524      0.00000
    363       4.0697      0.00000
    364       4.1125      0.00000
```

The mean potential at the atoms differs from the perfect cell's so that +0.037 eV is added to each, and the perfect cell's highest filled level, −0.091 eV, is taken away. The shares are from VASP's projections on the atoms.

| Spin | Band | Level (eV) | Filling | Atoms spanned | Largest shares |
|---|---|---|---|---|---|
| up | 359 | 1.59 | 1.00 | 4.3 | Au77 42%, Cl42 15%, Zn57 14% |
| up | 360 | 3.62 | 0.00 | 9.4 | Au80 25%, Au81 11%, Au82 9% |
| down | 358 | −0.03 | 1.00 | 3.8 | Au80 37%, Au82 34%, Cl18 5% |
| down | 359 | 2.32 | 0.00 | 4.1 | Au77 43%, Zn57 15%, Cl42 14% |

E_defect − E_perfect = −1279.3298 − (−1320.6135) = 41.284 eV.

With the second sampling of k the same atoms gave this.

```
   1 F= -.12793286E+04 E0= -.12793286E+04  d E =-.653415E-15  mag=     1.0000
```

There the difference is −1279.3286 − (−1320.6149) = 41.286 eV. The error bar is √(0.003² + 0.001²), which is rounded to 0.01 eV.

Against the pure elements, with E_F = 0, E_f = 41.284 − (−8.558) + (−50.386) = −0.54 ± 0.01 eV. It becomes −0.54 − (−2.70) + (0.04) = 2.20 eV when fixed by the rival phases.

##### Charge −1

VASP printed this energy after each step of the relaxation, in eV, and then these last iterations.

```
   1 F= -.12754839E+04 E0= -.12754839E+04  d E =-.233262E-14  mag=     0.0002
   1 F= -.12764648E+04 E0= -.12764648E+04  d E =-.127646E+04  mag=    -0.0000
   2 F= -.12765985E+04 E0= -.12765985E+04  d E =-.127660E+04  mag=     0.0000
   3 F= -.12768118E+04 E0= -.12768118E+04  d E =-.127681E+04  mag=     0.0000
   4 F= -.12769318E+04 E0= -.12769318E+04  d E =-.127693E+04  mag=    -0.0000
   5 F= -.12770511E+04 E0= -.12770511E+04  d E =-.127705E+04  mag=    -0.0000
   6 F= -.12772212E+04 E0= -.12772212E+04  d E =-.127722E+04  mag=    -0.0000
   7 F= -.12773589E+04 E0= -.12773589E+04  d E =-.127736E+04  mag=     0.0000
   8 F= -.12774639E+04 E0= -.12774639E+04  d E =-.127746E+04  mag=     0.0000
   9 F= -.12775439E+04 E0= -.12775439E+04  d E =-.127754E+04  mag=     0.0000
  10 F= -.12776152E+04 E0= -.12776152E+04  d E =-.127762E+04  mag=    -0.0000
  11 F= -.12776711E+04 E0= -.12776711E+04  d E =-.127767E+04  mag=     0.0000
  12 F= -.12777070E+04 E0= -.12777070E+04  d E =-.127771E+04  mag=     0.0000
  13 F= -.12777114E+04 E0= -.12777114E+04  d E =-.127771E+04  mag=     0.0000
  14 F= -.12777325E+04 E0= -.12777325E+04  d E =-.127773E+04  mag=    -0.0000
  15 F= -.12777461E+04 E0= -.12777461E+04  d E =-.127775E+04  mag=     0.0000
  16 F= -.12777601E+04 E0= -.12777601E+04  d E =-.127776E+04  mag=     0.0000
  17 F= -.12777672E+04 E0= -.12777672E+04  d E =-.127777E+04  mag=    -0.0000
  18 F= -.12777737E+04 E0= -.12777737E+04  d E =-.127777E+04  mag=     0.0000
  19 F= -.12777782E+04 E0= -.12777782E+04  d E =-.127778E+04  mag=     0.0000
  20 F= -.12777815E+04 E0= -.12777815E+04  d E =-.127778E+04  mag=    -0.0000
  21 F= -.12777870E+04 E0= -.12777870E+04  d E =-.127779E+04  mag=     0.0000
  22 F= -.12777833E+04 E0= -.12777833E+04  d E =-.127778E+04  mag=     0.0000
  23 F= -.12777967E+04 E0= -.12777967E+04  d E =-.127780E+04  mag=     0.0000
  24 F= -.12777911E+04 E0= -.12777911E+04  d E =-.127779E+04  mag=     0.0000
  25 F= -.12777999E+04 E0= -.12777999E+04  d E =-.127780E+04  mag=     0.0000
  26 F= -.12777427E+04 E0= -.12777427E+04  d E =-.127774E+04  mag=    -0.0000
  27 F= -.12778019E+04 E0= -.12778019E+04  d E =-.127780E+04  mag=     0.0000
  28 F= -.12778042E+04 E0= -.12778042E+04  d E =-.127780E+04  mag=    -0.0000
  29 F= -.12778082E+04 E0= -.12778082E+04  d E =-.127781E+04  mag=     0.0000
  30 F= -.12778099E+04 E0= -.12778099E+04  d E =-.127781E+04  mag=     0.0000
  31 F= -.12778128E+04 E0= -.12778128E+04  d E =-.127781E+04  mag=    -0.0000
  32 F= -.12778147E+04 E0= -.12778147E+04  d E =-.127781E+04  mag=     0.0000
   1 F= -.12778171E+04 E0= -.12778171E+04  d E =-.765691E-34  mag=    -0.0000

       N       E                     dE             d eps       ncg     rms          rms(c)
...
DAV:   4    -0.127782182729E+04    0.26260E-02   -0.11538E-01  1980   0.798E-01    0.666E-01
DAV:   5    -0.127782096739E+04    0.85989E-03   -0.15506E-02  1800   0.290E-01    0.466E-01
DAV:   6    -0.127781918295E+04    0.17844E-02   -0.16640E-03  1920   0.205E-01    0.214E-01
DAV:   7    -0.127781733845E+04    0.18445E-02   -0.30595E-03  1890   0.264E-01    0.139E-01
DAV:   8    -0.127781703894E+04    0.29950E-03   -0.26465E-03  1890   0.132E-01    0.134E-01
DAV:   9    -0.127781709538E+04   -0.56438E-04   -0.16456E-03  1530   0.752E-02
   1 F= -.12778171E+04 E0= -.12778171E+04  d E =-.765691E-34  mag=    -0.0000

  free  energy   TOTEN  =     -1277.81709538 eV
  energy  without entropy=    -1277.81709538  energy(sigma->0) =    -1277.81709538
```

It has 2 electrons more than the nominal charges would give. It started from the perfect crystal's positions, with the bonds round one or two ions bent to hold the extra charge, slightly shaken. In 34 steps F fell by 2.33 eV, E0 ended at −1277.8171 eV, and the largest force ended at 0.054 eV/Å. The cell's moment is 0.00 μB. The relaxation and the second sampling of k took 24 min of wall time on 60 CPU cores.

Its atoms are Cl 1 to 48, K 49 to 50, Zn 51 to 63, Cs 64 to 75, Au 76 to 82 and Tl 83 to 84. These are the relaxed atoms nearest to the defect, and any others that moved far or hold much spin, with the moments that VASP found in their spheres.

| Atom | From the defect (Å) | Offset x, y, z (Å) | Moved (Å) | Moment (μB) |
|---|---|---|---|---|
| Zn57 (the defect's) | 0.00 | 0.00 0.00 0.00 | 1.00 | 0.00 |
| Cl40 | 2.26 | 2.22 −0.11 −0.40 | 0.52 | 0.00 |
| Au77 | 2.35 | −1.49 1.82 0.08 | 0.94 | 0.00 |
| Cl15 | 2.54 | −0.66 −2.42 0.38 | 0.62 | 0.00 |
| Cl5 | 3.06 | −0.41 −1.21 −2.78 | 0.66 | 0.00 |
| Cl20 | 3.19 | −0.55 0.41 3.12 | 1.05 | 0.00 |
| Zn54 | 3.79 | −1.32 2.46 2.56 | 0.53 | 0.00 |
| Tl84 | 3.83 | 1.96 −3.00 −1.34 | 0.47 | 0.00 |
| Cs72 | 4.05 | 0.92 1.80 −3.51 | 0.43 | 0.00 |
| Zn52 | 4.14 | 0.22 −3.48 2.24 | 0.11 | 0.00 |
| Cl6 | 4.34 | −4.20 0.83 −0.68 | 0.73 | 0.00 |
| Cl37 | 4.37 | 2.41 −3.05 2.00 | 0.15 | 0.00 |
| Cl42 | 4.38 | 0.90 4.13 −1.14 | 0.78 | 0.00 |
| Cs69 | 4.38 | −3.62 −1.59 1.88 | 0.35 | 0.00 |
| Cl41 | 4.87 | −2.79 3.77 1.30 | 0.56 | 0.00 |
| Au76 | 5.04 | −1.70 −0.96 −4.65 | 0.33 | 0.00 |
| Cl12 | 5.99 | 4.04 3.52 −2.69 | 0.36 | 0.00 |
| Cl16 | 7.59 | −7.55 0.39 −0.63 | 0.34 | 0.00 |
| Au82 | 9.24 | 0.12 −9.21 0.75 | 0.30 | 0.00 |

These pairs are much closer than any of their kind in the perfect crystal: Au–Zn at 2.35 Å and Zn–Au at 2.57 Å.

VASP's levels round the last filled one were these, in eV. The second spin's were the same.

```
 spin component 1
 k-point     1 :       0.2300   -0.2300    0.2500
  band No.  band energies     occupation
    354      -0.4864      1.00000
    355      -0.4478      1.00000
    356      -0.2934      1.00000
    357      -0.1347      1.00000
    358      -0.0606      1.00000
    359       0.7022      1.00000
    360       3.4530      0.00000
    361       3.7786      0.00000
    362       3.8842      0.00000
    363       4.0608      0.00000
    364       4.1529      0.00000
    365       4.2833      0.00000
```

The mean potential at the atoms differs from the perfect cell's so that +0.024 eV is added to each, and the perfect cell's highest filled level, −0.091 eV, is taken away. The shares are from VASP's projections on the atoms.

| Band | Level (eV) | Filling | Atoms spanned | Largest shares |
|---|---|---|---|---|
| 359 | 0.82 | 1.00 | 4.6 | Au77 42%, Zn57 11%, Cl6 10% |
| 360 | 3.57 | 0.00 | 8.6 | Au80 27%, Au81 11%, Cl30 8% |

VASP's potentials at the atoms were these, in eV.

```
       1 -97.6073       2 -97.3835       3 -97.3388       4 -97.4096       5 -97.7970
       6 -97.3027       7 -98.6162       8 -97.5203       9 -97.3166      10 -97.4330
      11 -97.6617      12 -98.2892      13 -97.1304      14 -97.2263      15 -97.9687
      16 -97.4967      17 -97.3683      18 -97.7871      19 -97.8111      20 -96.9854
      21 -97.8227      22 -98.2678      23 -98.0845      24 -97.3785      25 -97.6931
      26 -97.4086      27 -97.3640      28 -97.3765      29 -97.5239      30 -98.7236
      31 -98.9571      32 -97.6665      33 -97.5177      34 -97.4741      35 -98.0155
      36 -98.2547      37 -97.4473      38 -97.0377      39 -97.0142      40 -97.4163
      41 -97.3419      42 -96.0018      43 -98.1680      44 -98.5800      45 -98.2130
      46 -98.3452      47 -98.1573      48 -97.4516      49 -15.3815      50 -15.4607
      51 -43.5239      52 -43.4773      53 -43.4759      54 -43.1999      55 -43.5222
      56 -43.3884      57 -42.8163      58 -43.8892      59 -42.9977      60 -43.5343
      61 -43.6865      62 -43.5755      63 -43.4481      64 -54.8216      65 -54.8054
      66 -54.8198      67 -54.8225      68 -54.8404      69 -54.7256      70 -54.7163
      71 -54.5555      72 -54.7976      73 -54.5984      74 -54.8523      75 -54.8580
      76 -76.6468      77 -75.9842      78 -76.8377      79 -76.6566      80 -76.9217
      81 -77.1959      82 -76.7487      83 -93.2441      84 -93.8451
```

Cl42, 4.4 Å away, lies 1.5 V from the far atoms' median. So the alignment leaves out Tl83 and Cl39.

The point-charge model gives +0.246 eV for the images. Beyond 6.78 Å the 40 remaining far atoms' potentials differ from the model's by +0.012 V, with a scatter of 0.104 V. So E_corr = 0.246 − (−1)(0.012) = +0.258 eV.

E_defect − E_perfect = −1277.8171 − (−1320.6135) = 42.796 eV.

With the second sampling of k the same atoms gave this.

```
   1 F= -.12778160E+04 E0= -.12778160E+04  d E =-.936433E-16  mag=     0.0000
```

There the difference is −1277.8160 − (−1320.6149) = 42.799 eV. The error bar is √(0.003² + 0.104² + 0.003²), which is rounded to 0.11 eV.

Against the pure elements, with E_F = 0, E_f = 42.796 + (0.258) − (−8.558) + (−50.386) + (−1)(−0.590) = 1.82 ± 0.11 eV. It becomes 1.82 − (−2.70) + (0.04) = 4.56 eV when fixed by the rival phases.

##### Its transition levels

Its lowest states cross where E_F = (1.82 − (−3.20))/2 = 2.51 eV, from +1 to −1.

#### The Au vacancy, on site Au3

##### Charge +1, started with one Tl oxidised by two

VASP printed this energy after each step of the relaxation, in eV, and then these last iterations.

```
   1 F= -.12674602E+04 E0= -.12674602E+04  d E =-.109756E-20
   1 F= -.12689892E+04 E0= -.12689892E+04  d E =-.126899E+04
   2 F= -.12693052E+04 E0= -.12693052E+04  d E =-.126931E+04
   3 F= -.12694154E+04 E0= -.12694154E+04  d E =-.126942E+04
   4 F= -.12695301E+04 E0= -.12695301E+04  d E =-.126953E+04
   5 F= -.12696398E+04 E0= -.12696398E+04  d E =-.126964E+04
   6 F= -.12696589E+04 E0= -.12696589E+04  d E =-.126966E+04
   7 F= -.12696752E+04 E0= -.12696752E+04  d E =-.126968E+04
   8 F= -.12696939E+04 E0= -.12696939E+04  d E =-.126969E+04
   9 F= -.12697116E+04 E0= -.12697116E+04  d E =-.126971E+04
  10 F= -.12697335E+04 E0= -.12697335E+04  d E =-.126973E+04
  11 F= -.12697593E+04 E0= -.12697593E+04  d E =-.126976E+04
  12 F= -.12697775E+04 E0= -.12697775E+04  d E =-.126978E+04
  13 F= -.12697922E+04 E0= -.12697922E+04  d E =-.126979E+04
  14 F= -.12698065E+04 E0= -.12698065E+04  d E =-.126981E+04
  15 F= -.12698179E+04 E0= -.12698179E+04  d E =-.126982E+04
  16 F= -.12698316E+04 E0= -.12698316E+04  d E =-.126983E+04
  17 F= -.12698456E+04 E0= -.12698456E+04  d E =-.126985E+04
  18 F= -.12698515E+04 E0= -.12698515E+04  d E =-.126985E+04
  19 F= -.12698555E+04 E0= -.12698555E+04  d E =-.126986E+04
  20 F= -.12698562E+04 E0= -.12698562E+04  d E =-.126986E+04
  21 F= -.12698589E+04 E0= -.12698589E+04  d E =-.126986E+04
   1 F= -.12698600E+04 E0= -.12698600E+04  d E =-.549651E-19
   1 F= -.12698046E+04 E0= -.12698046E+04  d E =-.883495E-20
   1 F= -.12698607E+04 E0= -.12698607E+04  d E =-.484872E-19

       N       E                     dE             d eps       ncg     rms          rms(c)
...
DAV:   9    -0.126986296524E+04    0.58227E-02   -0.28009E-02   896   0.363E-01    0.513E-01
DAV:  10    -0.126986140821E+04    0.15570E-02   -0.10290E-02  1048   0.473E-01    0.223E-01
DAV:  11    -0.126986122755E+04    0.18066E-03   -0.10260E-02  1008   0.275E-01    0.232E-01
DAV:  12    -0.126986095605E+04    0.27150E-03   -0.36618E-03   896   0.179E-01    0.146E-01
DAV:  13    -0.126986077987E+04    0.17618E-03   -0.12652E-03   704   0.142E-01    0.601E-02
DAV:  14    -0.126986066476E+04    0.11511E-03   -0.78425E-04   600   0.110E-01
   1 F= -.12698607E+04 E0= -.12698607E+04  d E =-.484872E-19

  free  energy   TOTEN  =     -1269.86066476 eV
  energy  without entropy=    -1269.86066476  energy(sigma->0) =    -1269.86066476
```

It has 2 holes more than the nominal charges would give. It started from the atoms of charge 0, with that cation's neighbours drawn in. In 25 steps F fell by 2.40 eV, E0 ended at −1269.8607 eV, and the largest force ended at 0.043 eV/Å. Its electrons are even in number, and this run had no unpaired spins. The relaxation and the second sampling of k took 48 min of wall time on 16 CPU cores.

Its atoms are Cl 1 to 48, K 49 to 50, Zn 51 to 62, Cs 63 to 74, Au 75 to 81 and Tl 82 to 83. These are the relaxed atoms nearest to the defect, and any others that moved far.

| Atom | From the defect (Å) | Offset x, y, z (Å) | Moved (Å) |
|---|---|---|---|
| Cl7 | 2.02 | −1.03 1.41 −1.01 | 0.71 |
| Cl11 | 2.16 | −0.63 −1.34 1.57 | 1.18 |
| Tl82 | 2.79 | −2.68 −0.27 0.74 | 0.77 |
| Zn51 | 3.09 | 0.46 3.03 −0.38 | 0.50 |
| Cl6 | 3.32 | 1.20 2.55 1.77 | 0.45 |
| Cs64 | 3.49 | 2.40 −2.53 0.24 | 1.20 |
| Cl10 | 3.55 | 0.62 −2.24 −2.68 | 0.36 |
| Cl9 | 3.70 | −2.89 −1.84 −1.40 | 0.48 |
| Au75 | 3.79 | 2.94 0.64 −2.31 | 0.40 |
| Cl16 | 3.81 | −2.48 1.98 2.10 | 0.34 |
| Cl5 | 4.00 | 3.97 0.37 −0.29 | 0.57 |
| Zn55 | 4.00 | −1.14 −3.31 −1.93 | 0.21 |
| K49 | 4.07 | −0.98 0.10 −3.94 | 0.19 |
| Cl8 | 4.64 | 2.11 3.80 −1.61 | 0.45 |
| Cl29 | 5.12 | −5.06 0.80 −0.07 | 0.54 |
| Au76 | 5.19 | 3.23 3.69 1.70 | 0.46 |
| Cl39 | 5.29 | −4.52 −1.34 2.40 | 1.10 |
| Cl13 | 5.43 | −2.05 −1.05 4.91 | 0.53 |
| Cs65 | 5.54 | −3.81 3.75 −1.46 | 0.40 |
| Zn58 | 6.48 | −4.15 −1.73 4.67 | 0.35 |
| Au78 | 6.61 | −6.23 0.87 −2.03 | 0.40 |
| Cl42 | 6.68 | −4.49 −4.74 1.42 | 0.41 |
| Cs70 | 6.97 | −6.41 −2.70 −0.41 | 0.38 |
| Cl41 | 7.45 | 2.02 6.05 3.86 | 0.32 |

VASP's levels round the last filled one were these, in eV.

```
 k-point     1 :       0.2300   -0.2300    0.2500
  band No.  band energies     occupation
    347      -0.5410      2.00000
    348      -0.4012      2.00000
    349      -0.3182      2.00000
    350      -0.2701      2.00000
    351      -0.1734      2.00000
    352      -0.0342      2.00000
    353       0.6428      0.00000
    354       3.3980      0.00000
    355       3.8110      0.00000
    356       3.8998      0.00000
    357       4.0167      0.00000
    358       4.1839      0.00000
```

The mean potential at the atoms differs from the perfect cell's so that +0.130 eV is added to each, and the perfect cell's highest filled level, −0.091 eV, is taken away. The shares are from VASP's projections on the atoms.

| Band | Level (eV) | Filling | Atoms spanned | Largest shares |
|---|---|---|---|---|
| 352 | 0.19 | 1.00 | 4 | Au76 35%, Au77 34%, Cl42 7% |
| 353 | 0.86 | 0.00 | 4.9 | Tl82 40%, Cl11 13%, Cl16 9% |

VASP's potentials at the atoms were these, in eV.

```
       1 -97.3907       2 -97.3006       3 -97.3267       4 -97.1232       5 -97.4205
       6 -98.4186       7 -98.0812       8 -97.3542       9 -98.5926      10 -97.5000
      11 -98.1288      12 -98.5086      13 -97.1198      14 -97.0933      15 -97.2077
      16 -98.9745      17 -97.3701      18 -97.7292      19 -98.1090      20 -98.4472
      21 -98.0402      22 -98.3401      23 -98.0296      24 -97.3241      25 -97.8135
      26 -97.2631      27 -97.2295      28 -97.3340      29 -98.8804      30 -98.7160
      31 -98.9079      32 -97.6452      33 -97.1998      34 -97.3842      35 -97.8741
      36 -98.1129      37 -97.2248      38 -97.2441      39 -98.2218      40 -97.6397
      41 -97.2907      42 -97.4908      43 -98.0688      44 -98.7044      45 -98.1267
      46 -98.0909      47 -97.9201      48 -97.1842      49 -15.2963      50 -15.3246
      51 -43.6172      52 -43.1121      53 -43.4132      54 -43.5631      55 -43.8784
      56 -43.3046      57 -43.9155      58 -43.3865      59 -43.2486      60 -43.6258
      61 -43.3941      62 -43.2964      63 -54.6822      64 -54.7869      65 -54.7818
      66 -54.8610      67 -54.6067      68 -54.6370      69 -54.6547      70 -54.7959
      71 -54.6872      72 -54.7150      73 -54.8406      74 -54.8021      75 -76.2613
      76 -76.6306      77 -76.6045      78 -77.1399      79 -76.9693      80 -77.0542
      81 -77.2625      82 -95.4472      83 -93.5435
```

The point-charge model gives +0.246 eV for the images. Beyond 6.78 Å the 39 far atoms' potentials differ from the model's by +0.145 V, with a scatter of 0.106 V. So E_corr = 0.246 − (+1)(0.145) = +0.101 eV.

E_defect − E_perfect = −1269.8607 − (−1320.6135) = 50.753 eV.

With the second sampling of k the same atoms gave this.

```
   1 F= -.12698652E+04 E0= -.12698652E+04  d E =-.618761E-32
```

There the difference is −1269.8652 − (−1320.6149) = 50.750 eV. The error bar is √(0.003² + 0.106² + 0.002²), which is rounded to 0.11 eV.

Against the pure elements, with E_F = 0, E_f = 50.753 + (0.101) + (−50.386) + (+1)(−0.590) = −0.12 ± 0.11 eV. It becomes −0.12 + (0.04) = −0.08 eV when fixed by the rival phases.

##### Charge +1, another start

VASP printed this energy after each step of the relaxation, in eV, and then these last iterations.

```
   1 F= -.12682481E+04 E0= -.12682475E+04  d E =-.106241E-02  mag=     2.0000
   1 F= -.12689258E+04 E0= -.12689257E+04  d E =-.126893E+04  mag=     2.0000
   2 F= -.12691932E+04 E0= -.12691929E+04  d E =-.126919E+04  mag=     2.0000
   3 F= -.12692391E+04 E0= -.12692379E+04  d E =-.126924E+04  mag=     1.9998
   4 F= -.12692143E+04 E0= -.12692134E+04  d E =-.126921E+04  mag=     2.0000
   5 F= -.12693961E+04 E0= -.12693952E+04  d E =-.126940E+04  mag=     2.0000
   6 F= -.12694089E+04 E0= -.12694078E+04  d E =-.126941E+04  mag=     1.9998
   7 F= -.12694407E+04 E0= -.12694399E+04  d E =-.126944E+04  mag=     2.0000
   8 F= -.12694410E+04 E0= -.12694406E+04  d E =-.126944E+04  mag=     2.0000
   9 F= -.12694778E+04 E0= -.12694774E+04  d E =-.126948E+04  mag=     2.0000
  10 F= -.12694317E+04 E0= -.12694315E+04  d E =-.126943E+04  mag=     1.9992
  11 F= -.12694942E+04 E0= -.12694939E+04  d E =-.126949E+04  mag=     2.0000
  12 F= -.12695049E+04 E0= -.12695048E+04  d E =-.126950E+04  mag=     1.9961
  13 F= -.12695007E+04 E0= -.12695007E+04  d E =-.126950E+04  mag=     2.0000
  14 F= -.12695332E+04 E0= -.12695332E+04  d E =-.126953E+04  mag=     1.9999
  15 F= -.12695334E+04 E0= -.12695334E+04  d E =-.126953E+04  mag=     2.0000
  16 F= -.12695480E+04 E0= -.12695480E+04  d E =-.126955E+04  mag=     2.0000
  17 F= -.12695182E+04 E0= -.12695182E+04  d E =-.126952E+04  mag=     2.0000
  18 F= -.12695590E+04 E0= -.12695590E+04  d E =-.126956E+04  mag=     2.0000
  19 F= -.12695628E+04 E0= -.12695628E+04  d E =-.126956E+04  mag=     2.0000
  20 F= -.12695616E+04 E0= -.12695616E+04  d E =-.126956E+04  mag=     2.0000
  21 F= -.12695675E+04 E0= -.12695675E+04  d E =-.126957E+04  mag=     2.0000
  22 F= -.12695698E+04 E0= -.12695698E+04  d E =-.126957E+04  mag=     2.0000
  23 F= -.12695688E+04 E0= -.12695688E+04  d E =-.126957E+04  mag=     2.0000
  24 F= -.12695617E+04 E0= -.12695617E+04  d E =-.126956E+04  mag=     2.0000
  25 F= -.12695754E+04 E0= -.12695754E+04  d E =-.126958E+04  mag=     2.0000
  26 F= -.12695742E+04 E0= -.12695742E+04  d E =-.126957E+04  mag=     2.0000
  27 F= -.12695767E+04 E0= -.12695767E+04  d E =-.126958E+04  mag=     2.0000
  28 F= -.12695776E+04 E0= -.12695776E+04  d E =-.126958E+04  mag=     2.0000
  29 F= -.12695735E+04 E0= -.12695735E+04  d E =-.126957E+04  mag=     2.0000
  30 F= -.12695759E+04 E0= -.12695759E+04  d E =-.126958E+04  mag=     2.0000
  31 F= -.12695642E+04 E0= -.12695642E+04  d E =-.126956E+04  mag=     2.0000
  32 F= -.12695802E+04 E0= -.12695802E+04  d E =-.126958E+04  mag=     2.0000
   1 F= -.12695803E+04 E0= -.12695803E+04  d E =-.369235E-13  mag=     2.0000

       N       E                     dE             d eps       ncg     rms          rms(c)
DAV:   1    -0.126958032653E+04   -0.12696E+04   -0.25040E-06   840   0.386E-02    0.218E-03
DAV:   2    -0.126958032687E+04   -0.33482E-06   -0.47360E-06   840   0.401E-03    0.345E-03
DAV:   3    -0.126958032692E+04   -0.51128E-07   -0.73766E-07   840   0.178E-03    0.326E-03
DAV:   4    -0.126958032695E+04   -0.33127E-07   -0.20380E-07   840   0.992E-04
   1 F= -.12695803E+04 E0= -.12695803E+04  d E =-.369235E-13  mag=     2.0000

  free  energy   TOTEN  =     -1269.58032695 eV
  energy  without entropy=    -1269.58032695  energy(sigma->0) =    -1269.58032695
```

It started from the perfect crystal's positions, with the bonds round one or two ions bent to hold the extra charge, slightly shaken. In 34 steps F fell by 1.33 eV, E0 ended at −1269.5803 eV, and the largest force ended at 0.025 eV/Å. The cell's moment is 2.00 μB. The relaxation and the second sampling of k took 58 min of wall time on 60 CPU cores.

Its atoms are Cl 1 to 48, K 49 to 50, Zn 51 to 62, Cs 63 to 74, Au 75 to 81 and Tl 82 to 83. These are the relaxed atoms nearest to the defect, and any others that moved far or hold much spin, with the moments that VASP found in their spheres.

| Atom | From the defect (Å) | Offset x, y, z (Å) | Moved (Å) | Moment (μB) |
|---|---|---|---|---|
| Cl7 | 2.00 | −0.81 1.47 −1.09 | 0.49 | 0.01 |
| Cl11 | 2.21 | −0.48 −1.41 1.63 | 1.04 | 0.17 |
| Tl82 | 2.98 | −2.79 −0.36 0.99 | 0.50 | 0.27 |
| Zn51 | 3.11 | 0.44 3.07 −0.24 | 0.46 | 0.00 |
| Cl6 | 3.29 | 1.35 2.39 1.82 | 0.58 | 0.04 |
| Cs64 | 3.41 | 2.42 −2.39 0.16 | 1.12 | 0.00 |
| Cl9 | 3.69 | −2.78 −1.82 −1.60 | 0.26 | 0.06 |
| Cl10 | 3.70 | 0.72 −2.31 −2.80 | 0.19 | 0.00 |
| Au75 | 3.79 | 2.97 0.76 −2.23 | 0.28 | 0.01 |
| Cl16 | 3.85 | −2.40 2.24 2.01 | 0.17 | 0.09 |
| K49 | 3.99 | −1.06 0.04 −3.85 | 0.20 | 0.00 |
| Zn55 | 4.00 | −1.11 −3.27 −2.02 | 0.12 | 0.00 |
| Cl5 | 4.14 | 4.09 0.53 −0.26 | 0.46 | 0.00 |
| Cl12 | 4.69 | −0.94 −4.59 −0.10 | 0.09 | 0.00 |
| Cl8 | 4.75 | 2.39 3.98 −1.00 | 0.57 | 0.11 |
| Au76 | 5.14 | 3.35 3.59 1.53 | 0.59 | 0.34 |
| Cl13 | 5.40 | −2.25 −1.06 4.79 | 0.35 | 0.00 |
| Cl39 | 5.86 | −5.05 −1.33 2.65 | 0.52 | 0.08 |
| Au77 | 6.38 | 5.09 2.21 3.14 | 0.32 | 0.21 |
| Cl42 | 6.61 | −4.45 −4.72 1.27 | 0.41 | 0.06 |
| Tl83 | 6.73 | 6.54 −1.05 1.20 | 0.32 | 0.00 |
| Cl41 | 7.12 | 2.01 5.77 3.65 | 0.57 | 0.02 |
| Cl40 | 7.42 | 6.92 2.00 1.79 | 0.32 | 0.04 |

VASP's levels round the last filled one were these, in eV.

```
 spin component 1
 k-point     1 :       0.2300   -0.2300    0.2500
  band No.  band energies     occupation
    348      -0.6466      1.00000
    349      -0.5291      1.00000
    350      -0.4419      1.00000
    351      -0.3644      1.00000
    352      -0.2770      1.00000
    353      -0.1661      1.00000
    354       3.1297      0.00000
    355       3.5297      0.00000
    356       3.8879      0.00000
    357       4.0234      0.00000
    358       4.1477      0.00000
    359       4.2201      0.00000
 spin component 2
 k-point     1 :       0.2300   -0.2300    0.2500
  band No.  band energies     occupation
    346      -0.6663      1.00000
    347      -0.6498      1.00000
    348      -0.6345      1.00000
    349      -0.4376      1.00000
    350      -0.3662      1.00000
    351      -0.2604      1.00000
    352       0.0455      0.00000
    353       0.3015      0.00000
    354       3.2556      0.00000
    355       3.5725      0.00000
    356       3.9089      0.00000
    357       4.0609      0.00000
```

The mean potential at the atoms differs from the perfect cell's so that +0.128 eV is added to each, and the perfect cell's highest filled level, −0.091 eV, is taken away. The shares are from VASP's projections on the atoms.

| Spin | Band | Level (eV) | Filling | Atoms spanned | Largest shares |
|---|---|---|---|---|---|
| up | 353 | 0.05 | 1.00 | 8 | Tl82 26%, Cl11 12%, Cl29 10% |
| up | 354 | 3.35 | 0.00 | 6.8 | Au76 27%, Au77 21%, Cl42 11% |
| down | 351 | −0.04 | 1.00 | 4 | Au79 41%, Au81 28%, Cl18 6% |
| down | 352 | 0.26 | 0.00 | 4.1 | Au76 40%, Au77 25%, Cl8 11% |
| down | 353 | 0.52 | 0.00 | 5.2 | Tl82 35%, Cl11 19%, Cl16 9% |
| down | 354 | 3.47 | 0.00 | 9.1 | Au76 21%, Au77 19%, Cl42 9% |

The orbital that holds the hole, or part of it, spans 4.1 atoms and lies near the valence band's edge, so the hole has gone to the band. Another start for this charge left no carrier in a band, and that one counts as the defect's own state. Its cell's energy is 0.28 eV lower than this.

##### Charge 0

VASP printed this energy after each step of the relaxation, in eV, and then these last iterations.

```
   1 F= -.12692051E+04 E0= -.12692001E+04  d E =-.997968E-02  mag=     0.9905
   1 F= -.12694448E+04 E0= -.12694411E+04  d E =-.126944E+04  mag=     0.4825
   2 F= -.12695647E+04 E0= -.12695609E+04  d E =-.126956E+04  mag=     0.7413
   3 F= -.12696050E+04 E0= -.12696047E+04  d E =-.126960E+04  mag=     0.8219
   4 F= -.12696363E+04 E0= -.12696363E+04  d E =-.126964E+04  mag=     1.0001
   5 F= -.12696529E+04 E0= -.12696529E+04  d E =-.126965E+04  mag=     0.9964
   6 F= -.12696621E+04 E0= -.12696621E+04  d E =-.126966E+04  mag=     0.9983
   7 F= -.12696702E+04 E0= -.12696702E+04  d E =-.126967E+04  mag=     1.0020
   8 F= -.12696748E+04 E0= -.12696748E+04  d E =-.126967E+04  mag=     1.0009
   9 F= -.12696783E+04 E0= -.12696783E+04  d E =-.126968E+04  mag=     1.0032
  10 F= -.12696841E+04 E0= -.12696841E+04  d E =-.126968E+04  mag=     0.9999
  11 F= -.12696856E+04 E0= -.12696856E+04  d E =-.126969E+04  mag=     0.9993
   1 F= -.12696878E+04 E0= -.12696878E+04  d E =-.356677E-12  mag=     1.0000
   1 F= -.12696375E+04 E0= -.12696375E+04  d E =-.777987E-18  mag=     1.0007
   1 F= -.12696883E+04 E0= -.12696883E+04  d E =-.515508E-19  mag=     1.0000

       N       E                     dE             d eps       ncg     rms          rms(c)
...
DAV:   8    -0.126970245637E+04    0.63031E-02   -0.34903E-02  1890   0.470E-01    0.510E-01
DAV:   9    -0.126969628598E+04    0.61704E-02   -0.11915E-02  2100   0.629E-01    0.220E-01
DAV:  10    -0.126969062137E+04    0.56646E-02   -0.94942E-03  2205   0.513E-01    0.206E-01
DAV:  11    -0.126968890009E+04    0.17213E-02   -0.11332E-02  1905   0.274E-01    0.175E-01
DAV:  12    -0.126968843704E+04    0.46305E-03   -0.38302E-03  1905   0.194E-01    0.133E-01
DAV:  13    -0.126968834737E+04    0.89677E-04   -0.10460E-03  1425   0.110E-01
   1 F= -.12696883E+04 E0= -.12696883E+04  d E =-.515508E-19  mag=     1.0000

  free  energy   TOTEN  =     -1269.68834737 eV
  energy  without entropy=    -1269.68834737  energy(sigma->0) =    -1269.68834737
```

It has 1 hole more than the nominal charges would give. It started from PET-MAD's structure, with the bonds round one or two ions bent to hold the extra charge, slightly shaken. In 15 steps F fell by 0.48 eV, E0 ended at −1269.6883 eV, and the largest force ended at 0.054 eV/Å. The cell's moment is 1.00 μB. The relaxation and the second sampling of k took 43 min of wall time on 60 CPU cores.

Its atoms are Cl 1 to 48, K 49 to 50, Zn 51 to 62, Cs 63 to 74, Au 75 to 81 and Tl 82 to 83. These are the relaxed atoms nearest to the defect, and any others that moved far or hold much spin, with the moments that VASP found in their spheres.

| Atom | From the defect (Å) | Offset x, y, z (Å) | Moved (Å) | Moment (μB) |
|---|---|---|---|---|
| Cl7 | 1.90 | −0.74 1.47 −0.96 | 0.53 | 0.00 |
| Cl11 | 2.19 | −0.39 −1.47 1.58 | 0.91 | 0.18 |
| Tl82 | 3.11 | −2.82 −0.57 1.19 | 0.25 | 0.26 |
| Zn51 | 3.20 | 0.57 3.13 −0.32 | 0.34 | 0.00 |
| Cs64 | 3.53 | 2.53 −2.46 0.02 | 0.93 | 0.00 |
| Cl6 | 3.65 | 1.34 2.83 1.87 | 0.12 | 0.00 |
| Cl9 | 3.69 | −2.78 −1.86 −1.55 | 0.29 | 0.05 |
| Au75 | 3.77 | 2.95 0.73 −2.23 | 0.29 | 0.00 |
| Cl10 | 3.78 | 0.70 −2.37 −2.86 | 0.13 | 0.00 |
| Cl16 | 3.82 | −2.48 2.10 2.01 | 0.20 | 0.09 |
| K49 | 3.89 | −1.07 0.07 −3.74 | 0.29 | 0.00 |
| Zn55 | 4.00 | −1.11 −3.28 −2.00 | 0.12 | 0.00 |
| Cl5 | 4.08 | 4.04 0.53 −0.24 | 0.43 | 0.00 |
| Cs68 | 4.59 | 1.09 −0.07 4.46 | 0.11 | 0.00 |
| Cl39 | 6.02 | −5.24 −1.22 2.71 | 0.32 | 0.10 |

VASP's levels round the last filled one were these, in eV.

```
 spin component 1
 k-point     1 :       0.2300   -0.2300    0.2500
  band No.  band energies     occupation
    348      -0.4515      1.00000
    349      -0.3769      1.00000
    350      -0.3605      1.00000
    351      -0.2916      1.00000
    352      -0.2567      1.00000
    353      -0.1508      1.00000
    354       3.4106      0.00000
    355       3.7672      0.00000
    356       3.8943      0.00000
    357       4.0587      0.00000
    358       4.1878      0.00000
    359       4.2648      0.00000
 spin component 2
 k-point     1 :       0.2300   -0.2300    0.2500
  band No.  band energies     occupation
    347      -0.6123      1.00000
    348      -0.4502      1.00000
    349      -0.3764      1.00000
    350      -0.3376      1.00000
    351      -0.2807      1.00000
    352      -0.1519      1.00000
    353       0.2071      0.00000
    354       3.4199      0.00000
    355       3.7774      0.00000
    356       3.9049      0.00000
    357       4.0723      0.00000
    358       4.1989      0.00000
```

The mean potential at the atoms differs from the perfect cell's so that +0.101 eV is added to each, and the perfect cell's highest filled level, −0.091 eV, is taken away. The shares are from VASP's projections on the atoms.

| Spin | Band | Level (eV) | Filling | Atoms spanned | Largest shares |
|---|---|---|---|---|---|
| up | 353 | 0.04 | 1.00 | 3.9 | Au76 38%, Au77 32%, Cl42 5% |
| up | 354 | 3.60 | 0.00 | 11.4 | Au79 21%, Au81 13%, Cl18 7% |
| down | 352 | 0.04 | 1.00 | 3.8 | Au76 38%, Au77 32%, Cl42 5% |
| down | 353 | 0.40 | 0.00 | 5.1 | Tl82 35%, Cl11 20%, Cl39 11% |

E_defect − E_perfect = −1269.6883 − (−1320.6135) = 50.925 eV.

With the second sampling of k the same atoms gave this.

```
   1 F= -.12696930E+04 E0= -.12696930E+04  d E =-.793504E-17  mag=     1.0000
```

There the difference is −1269.6930 − (−1320.6149) = 50.922 eV. The error bar is √(0.003² + 0.002²), which is rounded to 0.01 eV.

Against the pure elements, with E_F = 0, E_f = 50.925 + (−50.386) = 0.54 ± 0.01 eV. It becomes 0.54 + (0.04) = 0.58 eV when fixed by the rival phases.

##### Charge −1

VASP printed this energy after each step of the relaxation, in eV, and then these last iterations.

```
   1 F= -.12690949E+04 E0= -.12690949E+04  d E =-.123594E-32
   1 F= -.12695308E+04 E0= -.12695308E+04  d E =-.126953E+04
   2 F= -.12695369E+04 E0= -.12695369E+04  d E =-.126954E+04
   3 F= -.12696236E+04 E0= -.12696236E+04  d E =-.126962E+04
   4 F= -.12696605E+04 E0= -.12696605E+04  d E =-.126966E+04
   5 F= -.12696889E+04 E0= -.12696889E+04  d E =-.126969E+04
   6 F= -.12696972E+04 E0= -.12696972E+04  d E =-.126970E+04
   7 F= -.12697050E+04 E0= -.12697050E+04  d E =-.126970E+04
   8 F= -.12697109E+04 E0= -.12697109E+04  d E =-.126971E+04
   9 F= -.12697175E+04 E0= -.12697175E+04  d E =-.126972E+04
   1 F= -.12697190E+04 E0= -.12697190E+04  d E =-.998997E-16
   1 F= -.12697121E+04 E0= -.12697121E+04  d E =-.225993E-13
   1 F= -.12697219E+04 E0= -.12697219E+04  d E =-.785054E-11
   1 F= -.12697225E+04 E0= -.12697225E+04  d E =-.157936E-17

       N       E                     dE             d eps       ncg     rms          rms(c)
...
DAV:   7    -0.126972510916E+04    0.12286E-01   -0.42281E-02   992   0.675E-01    0.347E-01
DAV:   8    -0.126972397135E+04    0.11378E-02   -0.13266E-02   816   0.276E-01    0.321E-01
DAV:   9    -0.126972353966E+04    0.43169E-03   -0.71998E-03   952   0.207E-01    0.171E-01
DAV:  10    -0.126972279371E+04    0.74595E-03   -0.10361E-03   712   0.220E-01    0.916E-02
DAV:  11    -0.126972243383E+04    0.35988E-03   -0.21079E-03   816   0.150E-01    0.772E-02
DAV:  12    -0.126972249788E+04   -0.64056E-04   -0.12210E-03   720   0.978E-02
   1 F= -.12697225E+04 E0= -.12697225E+04  d E =-.157936E-17

  free  energy   TOTEN  =     -1269.72249788 eV
  energy  without entropy=    -1269.72249788  energy(sigma->0) =    -1269.72249788
```

At this charge every ion could keep its nominal one. It started from the perfect crystal's positions, slightly shaken. In 14 steps F fell by 0.63 eV, E0 ended at −1269.7225 eV, and the largest force ended at 0.044 eV/Å. Its electrons are even in number, and this run had no unpaired spins. The relaxation and the second sampling of k took 33 min of wall time on 16 CPU cores.

Its atoms are Cl 1 to 48, K 49 to 50, Zn 51 to 62, Cs 63 to 74, Au 75 to 81 and Tl 82 to 83. These are the relaxed atoms nearest to the defect, and any others that moved far.

| Atom | From the defect (Å) | Offset x, y, z (Å) | Moved (Å) |
|---|---|---|---|
| Cl7 | 1.90 | −0.62 1.49 −1.01 | 0.44 |
| Cl11 | 2.27 | −0.06 −1.58 1.63 | 0.59 |
| Tl82 | 3.02 | −2.70 −0.63 1.20 | 0.28 |
| Zn51 | 3.26 | 0.62 3.18 −0.31 | 0.26 |
| Cs64 | 3.57 | 2.65 −2.39 −0.11 | 0.76 |
| Cl6 | 3.72 | 1.36 2.91 1.89 | 0.06 |
| Cl9 | 3.78 | −2.73 −1.88 −1.81 | 0.08 |
| Au75 | 3.81 | 3.02 0.82 −2.16 | 0.24 |
| Cl16 | 3.85 | −2.32 2.31 2.02 | 0.23 |
| K49 | 3.90 | −1.03 0.03 −3.76 | 0.26 |
| Cl10 | 3.93 | 0.77 −2.44 −2.99 | 0.06 |
| Zn55 | 4.08 | −1.07 −3.31 −2.12 | 0.02 |
| Cl5 | 4.18 | 4.12 0.67 −0.17 | 0.34 |
| Cs68 | 4.51 | 1.07 −0.06 4.38 | 0.05 |

VASP's levels round the last filled one were these, in eV.

```
 k-point     1 :       0.2300   -0.2300    0.2500
  band No.  band energies     occupation
    348      -0.5138      2.00000
    349      -0.4935      2.00000
    350      -0.4084      2.00000
    351      -0.2676      2.00000
    352      -0.2200      2.00000
    353      -0.1329      2.00000
    354       3.4121      0.00000
    355       3.7561      0.00000
    356       3.8947      0.00000
    357       4.0823      0.00000
    358       4.1696      0.00000
    359       4.2816      0.00000
```

The mean potential at the atoms differs from the perfect cell's so that +0.078 eV is added to each, and the perfect cell's highest filled level, −0.091 eV, is taken away. The shares are from VASP's projections on the atoms.

| Band | Level (eV) | Filling | Atoms spanned | Largest shares |
|---|---|---|---|---|
| 353 | 0.04 | 1.00 | 6.1 | Cl11 30%, Tl82 23%, Cl16 7% |
| 354 | 3.58 | 0.00 | 13.4 | Au79 20%, Au81 9%, Au77 8% |

VASP's potentials at the atoms were these, in eV.

```
       1 -97.6303       2 -97.4015       3 -97.4044       4 -97.2801       5 -97.6522
       6 -98.3963       7 -97.3243       8 -97.4570       9 -97.4814      10 -97.4378
      11 -96.0987      12 -98.4033      13 -97.2194      14 -97.2371      15 -97.3102
      16 -97.7644      17 -97.3337      18 -97.6749      19 -98.1522      20 -98.6850
      21 -98.2260      22 -98.3117      23 -98.1463      24 -97.4039      25 -97.6893
      26 -97.4671      27 -97.4697      28 -97.4377      29 -97.5164      30 -98.6781
      31 -98.9655      32 -97.6084      33 -97.4056      34 -97.4629      35 -97.8777
      36 -98.1172      37 -97.4412      38 -97.1795      39 -97.0274      40 -97.8802
      41 -97.3459      42 -97.6758      43 -98.2301      44 -98.7092      45 -98.2429
      46 -98.2749      47 -98.0895      48 -97.4214      49 -15.3439      50 -15.4901
      51 -43.4508      52 -43.3044      53 -43.5258      54 -43.7167      55 -43.6048
      56 -43.4617      57 -43.9174      58 -43.1239      59 -43.4568      60 -43.7127
      61 -43.5247      62 -43.5084      63 -54.8176      64 -54.6159      65 -54.8000
      66 -54.8142      67 -54.9660      68 -54.6547      69 -54.7853      70 -54.7210
      71 -54.9278      72 -54.6999      73 -54.9255      74 -54.8700      75 -76.5481
      76 -76.8243      77 -76.8743      78 -76.6761      79 -76.8609      80 -77.1461
      81 -76.8849      82 -93.2973      83 -93.7726
```

The point-charge model gives +0.246 eV for the images. Beyond 6.78 Å the 36 far atoms' potentials differ from the model's by +0.081 V, with a scatter of 0.036 V. So E_corr = 0.246 − (−1)(0.081) = +0.327 eV.

E_defect − E_perfect = −1269.7225 − (−1320.6135) = 50.891 eV.

With the second sampling of k the same atoms gave this.

```
   1 F= -.12697251E+04 E0= -.12697251E+04  d E =-.516122E-26
```

There the difference is −1269.7251 − (−1320.6149) = 50.890 eV. The error bar is √(0.001² + 0.036² + 0.003²), which is rounded to 0.04 eV.

Against the pure elements, with E_F = 0, E_f = 50.891 + (0.327) + (−50.386) + (−1)(−0.590) = 1.42 ± 0.04 eV. It becomes 1.42 + (0.04) = 1.46 eV when fixed by the rival phases.

##### Its transition levels

Its lowest states cross where E_F = (0.54 − (−0.12))/1 = 0.66 eV, from +1 to 0 and E_F = (1.42 − (0.54))/1 = 0.88 eV, from 0 to −1.

#### The Au interstitial, from void 3

##### Charge +1

VASP printed this energy after each step of the relaxation, in eV, and then these last iterations.

```
   1 F= -.13707853E+04 E0= -.13707853E+04  d E =-.110682E-28
   1 F= -.13708644E+04 E0= -.13708644E+04  d E =-.137086E+04
   2 F= -.13709101E+04 E0= -.13709101E+04  d E =-.137091E+04
   3 F= -.13709353E+04 E0= -.13709353E+04  d E =-.137094E+04
   4 F= -.13709457E+04 E0= -.13709457E+04  d E =-.137095E+04
   5 F= -.13709513E+04 E0= -.13709513E+04  d E =-.137095E+04
   6 F= -.13709548E+04 E0= -.13709548E+04  d E =-.137095E+04
   7 F= -.13709579E+04 E0= -.13709579E+04  d E =-.137096E+04
   8 F= -.13709600E+04 E0= -.13709600E+04  d E =-.137096E+04
   9 F= -.13709595E+04 E0= -.13709595E+04  d E =-.137096E+04
  10 F= -.13709628E+04 E0= -.13709628E+04  d E =-.137096E+04
  11 F= -.13709606E+04 E0= -.13709606E+04  d E =-.137096E+04
  12 F= -.13709644E+04 E0= -.13709644E+04  d E =-.137096E+04
   1 F= -.13709654E+04 E0= -.13709654E+04  d E =-.118049E-25
   1 F= -.13709291E+04 E0= -.13709291E+04  d E =-.141127E-17
   1 F= -.13709652E+04 E0= -.13709652E+04  d E =-.180798E-24

       N       E                     dE             d eps       ncg     rms          rms(c)
...
DAV:   7    -0.137096780728E+04    0.25644E-01   -0.13756E-01   904   0.800E-01    0.667E-01
DAV:   8    -0.137096659887E+04    0.12084E-02   -0.23350E-02   824   0.469E-01    0.551E-01
DAV:   9    -0.137096585925E+04    0.73962E-03   -0.14393E-02  1040   0.377E-01    0.231E-01
DAV:  10    -0.137096552029E+04    0.33896E-03   -0.25394E-03   912   0.212E-01    0.121E-01
DAV:  11    -0.137096525431E+04    0.26598E-03   -0.12633E-03   728   0.141E-01    0.868E-02
DAV:  12    -0.137096516822E+04    0.86098E-04   -0.10118E-03   704   0.106E-01
   1 F= -.13709652E+04 E0= -.13709652E+04  d E =-.180798E-24

  free  energy   TOTEN  =     -1370.96516822 eV
  energy  without entropy=    -1370.96516822  energy(sigma->0) =    -1370.96516822
```

At this charge every ion could keep its nominal one. It started from PET-MAD's structure, slightly shaken. In 16 steps F fell by 0.18 eV, E0 ended at −1370.9652 eV, and the largest force ended at 0.076 eV/Å. Its electrons are even in number, and this run had no unpaired spins. The relaxation and the second sampling of k took 56 min of wall time on 16 CPU cores.

Its atoms are Cl 1 to 48, K 49 to 50, Zn 51 to 62, Cs 63 to 74, Au 75 to 83 and Tl 84 to 85. These are the relaxed atoms nearest to the defect, and any others that moved far.

| Atom | From the defect (Å) | Offset x, y, z (Å) | Moved (Å) |
|---|---|---|---|
| Au83 (the defect's) | 0.00 | 0.00 0.00 0.00 |  |
| Cl27 | 2.37 | 0.95 2.14 −0.37 | 0.19 |
| Cl4 | 2.37 | −0.68 −2.27 −0.05 | 0.85 |
| Au75 | 2.90 | −2.00 1.38 1.57 | 0.35 |
| Cl33 | 3.05 | 1.95 −1.09 2.08 | 0.18 |
| Cl48 | 3.26 | 2.01 −1.35 −2.17 | 0.28 |
| Cl1 | 3.47 | −3.06 1.57 −0.46 | 0.28 |
| Cs67 | 3.50 | −1.63 −0.06 −3.10 | 1.01 |
| Zn59 | 3.57 | 1.19 −3.15 −1.19 | 0.27 |
| K50 | 3.74 | 3.71 0.46 −0.21 | 0.26 |
| Cl5 | 4.02 | −1.02 1.37 3.64 | 0.29 |
| Zn62 | 4.17 | 1.63 2.91 −2.51 | 0.22 |
| Cs64 | 4.35 | −1.87 −1.86 3.46 | 0.18 |
| Cl26 | 4.62 | 1.13 1.58 −4.20 | 0.25 |
| Cl47 | 5.40 | 0.31 −4.72 −2.60 | 0.30 |

VASP's levels round the last filled one were these, in eV.

```
 k-point     1 :       0.2300   -0.2300    0.2500
  band No.  band energies     occupation
    358      -0.2137      2.00000
    359      -0.1832      2.00000
    360      -0.1648      2.00000
    361      -0.0562      2.00000
    362      -0.0059      2.00000
    363       0.1963      2.00000
    364       3.3901      0.00000
    365       3.6489      0.00000
    366       3.9320      0.00000
    367       4.0938      0.00000
    368       4.2230      0.00000
    369       4.2951      0.00000
```

The mean potential at the atoms differs from the perfect cell's so that −0.074 eV is added to each, and the perfect cell's highest filled level, −0.091 eV, is taken away. The shares are from VASP's projections on the atoms.

| Band | Level (eV) | Filling | Atoms spanned | Largest shares |
|---|---|---|---|---|
| 363 | 0.21 | 1.00 | 3.6 | Au83 41%, Au75 32%, Cl48 5% |
| 364 | 3.41 | 0.00 | 5.7 | Au83 37%, Au75 12%, Cl4 10% |

VASP's potentials at the atoms were these, in eV.

```
       1 -97.4581       2 -97.0922       3 -97.0611       4 -98.3712       5 -97.4003
       6 -98.4386       7 -98.6562       8 -97.3268       9 -97.1816      10 -97.1603
      11 -97.5837      12 -98.0891      13 -97.0946      14 -96.9323      15 -96.9816
      16 -97.6469      17 -97.0452      18 -97.4417      19 -97.8956      20 -98.4471
      21 -97.9549      22 -98.0101      23 -97.9755      24 -97.1010      25 -97.3192
      26 -97.3655      27 -98.4284      28 -97.0797      29 -97.2917      30 -98.3704
      31 -98.5769      32 -97.4325      33 -97.4718      34 -97.3095      35 -97.5138
      36 -98.2009      37 -97.1837      38 -96.8494      39 -96.9130      40 -97.7047
      41 -97.0256      42 -97.4694      43 -97.9251      44 -98.3787      45 -98.1037
      46 -98.1768      47 -98.0595      48 -97.3108      49 -15.1102      50 -15.3186
      51 -43.6155      52 -42.9704      53 -43.1850      54 -43.3961      55 -43.2647
      56 -43.1863      57 -43.6045      58 -42.8777      59 -43.5342      60 -43.4033
      61 -43.4320      62 -43.5519      63 -54.5987      64 -54.4223      65 -54.5985
      66 -54.4421      67 -54.7633      68 -54.4350      69 -54.4412      70 -54.3637
      71 -54.6072      72 -54.5400      73 -54.5524      74 -54.4663      75 -76.6243
      76 -76.6548      77 -76.8262      78 -76.7695      79 -76.3868      80 -76.5972
      81 -76.7642      82 -76.5876      83 -76.6664      84 -93.4473      85 -93.4490
```

The point-charge model gives +0.246 eV for the images. Beyond 6.78 Å the 39 far atoms' potentials differ from the model's by −0.058 V, with a scatter of 0.042 V. So E_corr = 0.246 − (+1)(−0.058) = +0.304 eV.

E_defect − E_perfect = −1370.9652 − (−1320.6135) = −50.352 eV.

With the second sampling of k the same atoms gave this.

```
   1 F= -.13709668E+04 E0= -.13709668E+04  d E =-.197640E-25
```

There the difference is −1370.9668 − (−1320.6149) = −50.352 eV. The error bar is √(0.000² + 0.042² + 0.002²), which is rounded to 0.04 eV.

Against the pure elements, with E_F = 0, E_f = −50.352 + (0.304) − (−50.386) + (+1)(−0.590) = −0.25 ± 0.04 eV. It becomes −0.25 − (0.04) = −0.29 eV when fixed by the rival phases.

##### Charge 0

VASP printed this energy after each step of the relaxation, in eV, and then these last iterations.

```
   1 F= -.13677109E+04 E0= -.13677109E+04  d E =-.565955E-12  mag=     1.0000
   1 F= -.13682118E+04 E0= -.13682118E+04  d E =-.136821E+04  mag=     1.0000
   2 F= -.13683680E+04 E0= -.13683680E+04  d E =-.136837E+04  mag=     1.0000
   3 F= -.13684503E+04 E0= -.13684503E+04  d E =-.136845E+04  mag=     1.0000
   4 F= -.13684965E+04 E0= -.13684965E+04  d E =-.136850E+04  mag=     1.0000
   5 F= -.13685178E+04 E0= -.13685178E+04  d E =-.136852E+04  mag=     1.0000
   6 F= -.13685297E+04 E0= -.13685297E+04  d E =-.136853E+04  mag=     1.0000
   7 F= -.13685387E+04 E0= -.13685387E+04  d E =-.136854E+04  mag=     1.0000
   8 F= -.13685455E+04 E0= -.13685455E+04  d E =-.136855E+04  mag=     1.0000
   9 F= -.13685507E+04 E0= -.13685507E+04  d E =-.136855E+04  mag=     1.0000
  10 F= -.13685541E+04 E0= -.13685541E+04  d E =-.136855E+04  mag=     1.0000
  11 F= -.13685574E+04 E0= -.13685574E+04  d E =-.136856E+04  mag=     1.0000
  12 F= -.13685582E+04 E0= -.13685582E+04  d E =-.136856E+04  mag=     1.0000
  13 F= -.13685575E+04 E0= -.13685575E+04  d E =-.136856E+04  mag=     1.0000
  14 F= -.13685588E+04 E0= -.13685588E+04  d E =-.136856E+04  mag=     1.0000
  15 F= -.13685575E+04 E0= -.13685575E+04  d E =-.136856E+04  mag=     1.0000
  16 F= -.13685600E+04 E0= -.13685600E+04  d E =-.136856E+04  mag=     1.0000
   1 F= -.13685597E+04 E0= -.13685597E+04  d E =-.721669E-11  mag=     1.0000

       N       E                     dE             d eps       ncg     rms          rms(c)
...
DAV:   4    -0.136856360798E+04   -0.90351E-03   -0.14255E-01  2085   0.844E-01    0.807E-01
DAV:   5    -0.136856292198E+04    0.68599E-03   -0.16404E-02  1755   0.284E-01    0.470E-01
DAV:   6    -0.136856122807E+04    0.16939E-02   -0.19331E-03  2055   0.201E-01    0.215E-01
DAV:   7    -0.136855998380E+04    0.12443E-02   -0.21013E-03  2115   0.231E-01    0.105E-01
DAV:   8    -0.136855969156E+04    0.29225E-03   -0.17311E-03  1935   0.140E-01    0.932E-02
DAV:   9    -0.136855968473E+04    0.68302E-05   -0.14168E-03  1710   0.830E-02
   1 F= -.13685597E+04 E0= -.13685597E+04  d E =-.721669E-11  mag=     1.0000

  free  energy   TOTEN  =     -1368.55968473 eV
  energy  without entropy=    -1368.55968473  energy(sigma->0) =    -1368.55968473
```

It has 1 electron more than the nominal charges would give. It started from PET-MAD's structure, with the bonds round one or two ions bent to hold the extra charge, slightly shaken. In 18 steps F fell by 0.85 eV, E0 ended at −1368.5597 eV, and the largest force ended at 0.046 eV/Å. The cell's moment is 1.00 μB. The relaxation and the second sampling of k took 22 min of wall time on 60 CPU cores.

Its atoms are Cl 1 to 48, K 49 to 50, Zn 51 to 62, Cs 63 to 74, Au 75 to 83 and Tl 84 to 85. These are the relaxed atoms nearest to the defect, and any others that moved far or hold much spin, with the moments that VASP found in their spheres.

| Atom | From the defect (Å) | Offset x, y, z (Å) | Moved (Å) | Moment (μB) |
|---|---|---|---|---|
| Au83 (the defect's) | 0.00 | 0.00 0.00 0.00 |  | 0.27 |
| Au75 | 2.66 | −1.80 1.80 0.78 | 0.10 | 0.19 |
| Cl33 | 2.77 | 2.38 −0.88 1.11 | 0.21 | 0.03 |
| Cl4 | 2.94 | −0.14 −2.86 −0.62 | 0.25 | 0.03 |
| Cl27 | 3.27 | 1.19 2.62 −1.55 | 0.24 | 0.01 |
| Cs64 | 3.47 | −1.66 −1.55 2.62 | 0.41 | 0.00 |
| Cs67 | 3.61 | −1.02 0.23 −3.46 | 0.37 | 0.00 |
| Cl5 | 3.63 | −0.99 1.84 2.97 | 0.24 | 0.06 |
| Cl1 | 3.75 | −2.85 2.09 −1.28 | 0.14 | 0.05 |
| Cl48 | 3.80 | 2.19 −1.06 −2.91 | 0.16 | 0.00 |
| Zn59 | 3.97 | 1.57 −3.01 −2.05 | 0.03 | 0.00 |
| K50 | 4.09 | 3.82 0.89 −1.14 | 0.05 | 0.00 |
| Cl10 | 4.11 | −3.86 −1.43 0.00 | 0.06 | 0.00 |
| Tl85 | 4.54 | 1.84 0.24 4.14 | 0.14 | 0.00 |

VASP's levels round the last filled one were these, in eV.

```
 spin component 1
 k-point     1 :       0.2300   -0.2300    0.2500
  band No.  band energies     occupation
    359      -0.2011      1.00000
    360      -0.0845      1.00000
    361      -0.0088      1.00000
    362       0.0203      1.00000
    363       0.1618      1.00000
    364       1.9916      1.00000
    365       3.5992      0.00000
    366       3.9024      0.00000
    367       4.0504      0.00000
    368       4.1701      0.00000
    369       4.2839      0.00000
    370       4.3176      0.00000
 spin component 2
 k-point     1 :       0.2300   -0.2300    0.2500
  band No.  band energies     occupation
    358      -0.2071      1.00000
    359      -0.0860      1.00000
    360      -0.0349      1.00000
    361       0.0016      1.00000
    362       0.2575      1.00000
    363       0.3621      1.00000
    364       2.5285      0.00000
    365       3.6048      0.00000
    366       3.9064      0.00000
    367       4.0668      0.00000
    368       4.1744      0.00000
    369       4.2863      0.00000
```

The mean potential at the atoms differs from the perfect cell's so that −0.080 eV is added to each, and the perfect cell's highest filled level, −0.091 eV, is taken away. The shares are from VASP's projections on the atoms.

| Spin | Band | Level (eV) | Filling | Atoms spanned | Largest shares |
|---|---|---|---|---|---|
| up | 363 | 0.17 | 1.00 | 2.1 | Au83 66%, Au75 14%, Cl4 7% |
| up | 364 | 2.00 | 1.00 | 4 | Au83 40%, Au75 27%, Cl5 7% |
| up | 365 | 3.61 | 0.00 | 17.4 | Au80 12%, Au76 12%, Au78 9% |
| down | 362 | 0.27 | 1.00 | 2 | Au83 68%, Au75 19% |
| down | 363 | 0.37 | 1.00 | 1.8 | Au83 73%, Au75 11%, Cl4 7% |
| down | 364 | 2.54 | 0.00 | 3.9 | Au83 41%, Au75 28%, Cl5 7% |

E_defect − E_perfect = −1368.5597 − (−1320.6135) = −47.946 eV.

With the second sampling of k the same atoms gave this.

```
   1 F= -.13685633E+04 E0= -.13685633E+04  d E =-.457173E-14  mag=     1.0000
```

There the difference is −1368.5633 − (−1320.6149) = −47.948 eV. The error bar is √(0.002² + 0.002²), which is rounded to 0.01 eV.

Against the pure elements, with E_F = 0, E_f = −47.946 − (−50.386) = 2.44 ± 0.01 eV. It becomes 2.44 − (0.04) = 2.40 eV when fixed by the rival phases.

##### Charge −1

VASP printed this energy after each step of the relaxation, in eV, and then these last iterations.

```
   1 F= -.13641650E+04 E0= -.13641650E+04  d E =-.625238E-07  mag=    -0.0003
   1 F= -.13651403E+04 E0= -.13651403E+04  d E =-.136514E+04  mag=    -0.0000
   2 F= -.13655649E+04 E0= -.13655649E+04  d E =-.136556E+04  mag=    -0.0000
   3 F= -.13658309E+04 E0= -.13658309E+04  d E =-.136583E+04  mag=    -0.0000
   4 F= -.13659887E+04 E0= -.13659887E+04  d E =-.136599E+04  mag=     0.0000
   5 F= -.13660760E+04 E0= -.13660760E+04  d E =-.136608E+04  mag=     0.0000
   6 F= -.13661222E+04 E0= -.13661222E+04  d E =-.136612E+04  mag=     0.0000
   7 F= -.13661508E+04 E0= -.13661508E+04  d E =-.136615E+04  mag=     0.0000
   8 F= -.13661713E+04 E0= -.13661713E+04  d E =-.136617E+04  mag=     0.0000
   9 F= -.13661884E+04 E0= -.13661884E+04  d E =-.136619E+04  mag=    -0.0000
  10 F= -.13662109E+04 E0= -.13662109E+04  d E =-.136621E+04  mag=    -0.0000
  11 F= -.13662607E+04 E0= -.13662607E+04  d E =-.136626E+04  mag=    -0.0000
  12 F= -.13663073E+04 E0= -.13663073E+04  d E =-.136631E+04  mag=    -0.0000
  13 F= -.13663295E+04 E0= -.13663295E+04  d E =-.136633E+04  mag=    -0.0000
  14 F= -.13663830E+04 E0= -.13663830E+04  d E =-.136638E+04  mag=    -0.0000
  15 F= -.13664663E+04 E0= -.13664663E+04  d E =-.136647E+04  mag=     0.0000
  16 F= -.13665376E+04 E0= -.13665376E+04  d E =-.136654E+04  mag=    -0.0000
  17 F= -.13664189E+04 E0= -.13664189E+04  d E =-.136642E+04  mag=    -0.0000
  18 F= -.13666546E+04 E0= -.13666546E+04  d E =-.136665E+04  mag=    -0.0000
  19 F= -.13667277E+04 E0= -.13667277E+04  d E =-.136673E+04  mag=     0.0000
  20 F= -.13667937E+04 E0= -.13667937E+04  d E =-.136679E+04  mag=    -0.0000
  21 F= -.13668586E+04 E0= -.13668586E+04  d E =-.136686E+04  mag=    -0.0000
  22 F= -.13669577E+04 E0= -.13669577E+04  d E =-.136696E+04  mag=     0.0000
  23 F= -.13670226E+04 E0= -.13670226E+04  d E =-.136702E+04  mag=    -0.0000
  24 F= -.13671202E+04 E0= -.13671202E+04  d E =-.136712E+04  mag=     0.0000
  25 F= -.13670525E+04 E0= -.13670525E+04  d E =-.136705E+04  mag=     0.0000
  26 F= -.13672169E+04 E0= -.13672169E+04  d E =-.136722E+04  mag=    -0.0000
  27 F= -.13671897E+04 E0= -.13671897E+04  d E =-.136719E+04  mag=     0.0000
  28 F= -.13672584E+04 E0= -.13672584E+04  d E =-.136726E+04  mag=     0.0000
  29 F= -.13672915E+04 E0= -.13672915E+04  d E =-.136729E+04  mag=    -0.0000
  30 F= -.13673146E+04 E0= -.13673146E+04  d E =-.136731E+04  mag=     0.0000
  31 F= -.13673406E+04 E0= -.13673406E+04  d E =-.136734E+04  mag=    -0.0000
  32 F= -.13673433E+04 E0= -.13673433E+04  d E =-.136734E+04  mag=     0.0000
  33 F= -.13673638E+04 E0= -.13673638E+04  d E =-.136736E+04  mag=    -0.0000
  34 F= -.13673691E+04 E0= -.13673691E+04  d E =-.136737E+04  mag=     0.0000
  35 F= -.13673760E+04 E0= -.13673760E+04  d E =-.136738E+04  mag=    -0.0000
  36 F= -.13673787E+04 E0= -.13673787E+04  d E =-.136738E+04  mag=     0.0000
  37 F= -.13673836E+04 E0= -.13673836E+04  d E =-.136738E+04  mag=    -0.0000
  38 F= -.13673836E+04 E0= -.13673836E+04  d E =-.136738E+04  mag=    -0.0000
  39 F= -.13673874E+04 E0= -.13673874E+04  d E =-.136739E+04  mag=     0.0000
  40 F= -.13673878E+04 E0= -.13673878E+04  d E =-.136739E+04  mag=    -0.0000
  41 F= -.13673881E+04 E0= -.13673881E+04  d E =-.136739E+04  mag=    -0.0000
  42 F= -.13673904E+04 E0= -.13673904E+04  d E =-.136739E+04  mag=    -0.0000
  43 F= -.13673925E+04 E0= -.13673925E+04  d E =-.136739E+04  mag=     0.0000
  44 F= -.13673970E+04 E0= -.13673970E+04  d E =-.136740E+04  mag=    -0.0000
  45 F= -.13673960E+04 E0= -.13673960E+04  d E =-.136740E+04  mag=     0.0000
  46 F= -.13674001E+04 E0= -.13674001E+04  d E =-.136740E+04  mag=    -0.0000
  47 F= -.13674025E+04 E0= -.13674025E+04  d E =-.136740E+04  mag=     0.0000
  48 F= -.13674066E+04 E0= -.13674066E+04  d E =-.136741E+04  mag=     0.0000
  49 F= -.13674111E+04 E0= -.13674111E+04  d E =-.136741E+04  mag=     0.0000
  50 F= -.13674147E+04 E0= -.13674147E+04  d E =-.136741E+04  mag=     0.0000
  51 F= -.13674211E+04 E0= -.13674211E+04  d E =-.136742E+04  mag=    -0.0000
  52 F= -.13674138E+04 E0= -.13674138E+04  d E =-.136741E+04  mag=    -0.0000
  53 F= -.13674293E+04 E0= -.13674293E+04  d E =-.136743E+04  mag=    -0.0000
  54 F= -.13674305E+04 E0= -.13674305E+04  d E =-.136743E+04  mag=    -0.0000
  55 F= -.13674340E+04 E0= -.13674340E+04  d E =-.136743E+04  mag=     0.0000
  56 F= -.13674334E+04 E0= -.13674334E+04  d E =-.136743E+04  mag=    -0.0000
  57 F= -.13674369E+04 E0= -.13674369E+04  d E =-.136744E+04  mag=    -0.0000
   1 F= -.13674362E+04 E0= -.13674362E+04  d E =-.142929E-32  mag=    -0.0000

       N       E                     dE             d eps       ncg     rms          rms(c)
...
DAV:   6    -0.136743843488E+04    0.70520E-02   -0.13150E-02  1830   0.309E-01    0.415E-01
DAV:   7    -0.136743701763E+04    0.14172E-02   -0.64239E-03  1950   0.221E-01    0.154E-01
DAV:   8    -0.136743668172E+04    0.33590E-03   -0.24352E-03  1950   0.122E-01    0.124E-01
DAV:   9    -0.136743643131E+04    0.25041E-03   -0.52186E-04  1320   0.125E-01    0.583E-02
DAV:  10    -0.136743620038E+04    0.23093E-03   -0.72876E-04  1470   0.126E-01    0.581E-02
DAV:  11    -0.136743616766E+04    0.32720E-04   -0.63044E-04  1410   0.551E-02
   1 F= -.13674362E+04 E0= -.13674362E+04  d E =-.142929E-32  mag=    -0.0000

  free  energy   TOTEN  =     -1367.43616766 eV
  energy  without entropy=    -1367.43616766  energy(sigma->0) =    -1367.43616766
```

It has 2 electrons more than the nominal charges would give. It started from PET-MAD's structure, with the bonds round one or two ions bent to hold the extra charge, slightly shaken. In 59 steps F fell by 3.27 eV, E0 ended at −1367.4362 eV, and the largest force ended at 0.070 eV/Å. The cell's moment is 0.00 μB. The relaxation and the second sampling of k took 78 min of wall time on 60 CPU cores.

Its atoms are Cl 1 to 48, K 49 to 50, Zn 51 to 62, Cs 63 to 74, Au 75 to 83 and Tl 84 to 85. These are the relaxed atoms nearest to the defect, and any others that moved far or hold much spin, with the moments that VASP found in their spheres.

| Atom | From the defect (Å) | Offset x, y, z (Å) | Moved (Å) | Moment (μB) |
|---|---|---|---|---|
| Au83 (the defect's) | 0.00 | 0.00 0.00 0.00 |  | 0.00 |
| Cl33 | 2.46 | 2.11 −1.20 0.39 | 0.76 | 0.00 |
| Au75 | 2.49 | −2.09 1.03 −0.88 | 1.15 | 0.00 |
| Tl85 | 3.19 | 0.82 0.05 3.08 | 0.42 | 0.00 |
| Cl4 | 3.44 | −0.83 −3.04 −1.38 | 0.36 | 0.00 |
| Cl27 | 3.49 | 0.53 2.36 −2.51 | 0.33 | 0.00 |
| Cs64 | 3.50 | −2.58 −1.70 1.65 | 0.45 | 0.00 |
| Cl5 | 3.72 | −2.15 1.72 2.51 | 0.79 | 0.00 |
| K50 | 3.75 | 3.13 0.60 −1.97 | 0.08 | 0.00 |
| Cs71 | 3.79 | 0.19 3.72 0.67 | 0.35 | 0.00 |
| Cl48 | 4.23 | 1.51 −1.34 −3.72 | 0.11 | 0.00 |
| Zn59 | 4.38 | 0.87 −3.26 −2.79 | 0.14 | 0.00 |
| Cl31 | 4.39 | 3.54 2.50 0.69 | 0.07 | 0.00 |
| Cs67 | 4.55 | −1.71 −0.12 −4.22 | 0.20 | 0.00 |
| Zn61 | 4.58 | 3.50 −2.95 −0.13 | 0.61 | 0.00 |
| Cl1 | 4.81 | −3.83 1.77 −2.30 | 0.35 | 0.00 |
| Zn51 | 5.26 | −3.70 3.21 1.91 | 1.44 | 0.00 |
| Cl34 | 5.56 | 5.11 −1.85 −1.21 | 0.41 | 0.00 |
| Zn62 | 5.58 | 1.25 3.09 −4.47 | 0.33 | 0.00 |
| Cl36 | 5.60 | 3.40 −4.10 1.74 | 0.38 | 0.00 |
| Au77 | 6.00 | −5.51 0.53 2.31 | 0.38 | 0.00 |
| Cl7 | 6.18 | −5.66 2.31 0.90 | 0.48 | 0.00 |
| Cl11 | 6.57 | −5.25 −1.19 3.76 | 0.50 | 0.00 |
| Cl6 | 7.04 | −4.12 3.94 4.13 | 0.39 | 0.00 |

These pairs are much closer than any of their kind in the perfect crystal: Au–Au at 2.49 Å.

VASP's levels round the last filled one were these, in eV. The second spin's were the same.

```
 spin component 1
 k-point     1 :       0.2300   -0.2300    0.2500
  band No.  band energies     occupation
    359      -0.1603      1.00000
    360      -0.0733      1.00000
    361       0.2034      1.00000
    362       0.2883      1.00000
    363       0.3336      1.00000
    364       0.7348      1.00000
    365       3.6079      0.00000
    366       3.8706      0.00000
    367       3.9951      0.00000
    368       4.0962      0.00000
    369       4.2075      0.00000
    370       4.2719      0.00000
```

The mean potential at the atoms differs from the perfect cell's so that −0.100 eV is added to each, and the perfect cell's highest filled level, −0.091 eV, is taken away. The shares are from VASP's projections on the atoms.

| Band | Level (eV) | Filling | Atoms spanned | Largest shares |
|---|---|---|---|---|
| 361 | 0.19 | 1.00 | 3 | Au75 43%, Au83 38%, Cl1 8% |
| 362 | 0.28 | 1.00 | 2.5 | Au75 54%, Au83 31%, Cl1 10% |
| 363 | 0.33 | 1.00 | 2.7 | Au75 51%, Au83 31%, Cl1 7% |
| 364 | 0.73 | 1.00 | 4.8 | Au75 33%, Au83 27%, Cl5 9% |
| 365 | 3.60 | 0.00 | 15.5 | Au80 16%, Au82 9%, Au76 9% |

VASP's potentials at the atoms were these, in eV.

```
       1 -96.8110       2 -97.2091       3 -97.2053       4 -97.1084       5 -96.9459
       6 -98.1261       7 -98.4596       8 -97.1435       9 -97.3451      10 -97.2187
      11 -97.7407      12 -98.1686      13 -97.2555      14 -97.0358      15 -97.0549
      16 -97.6927      17 -97.1046      18 -97.5101      19 -98.0830      20 -98.5253
      21 -97.9505      22 -98.1268      23 -97.9779      24 -97.2552      25 -97.4944
      26 -97.2682      27 -97.0809      28 -97.1649      29 -97.4841      30 -98.4394
      31 -98.6953      32 -97.4303      33 -97.6301      34 -97.2388      35 -97.5089
      36 -96.9056      37 -97.1555      38 -97.0645      39 -97.1400      40 -97.7633
      41 -97.1463      42 -97.5637      43 -98.0211      44 -98.4916      45 -98.0196
      46 -98.0419      47 -97.9005      48 -97.2243      49 -15.1383      50 -15.2936
      51 -43.2585      52 -43.0310      53 -43.3235      54 -43.5729      55 -43.4035
      56 -43.2365      57 -43.6812      58 -43.1037      59 -43.2492      60 -43.4785
      61 -43.2162      62 -43.2362      63 -54.6639      64 -54.4133      65 -54.5856
      66 -54.4854      67 -54.7176      68 -54.7311      69 -54.5029      70 -54.5655
      71 -54.5974      72 -54.6640      73 -54.8047      74 -54.5933      75 -75.5065
      76 -76.7683      77 -77.0333      78 -76.7741      79 -76.4839      80 -76.6629
      81 -76.7930      82 -76.7473      83 -75.7876      84 -93.5755      85 -93.6244
```

The point-charge model gives +0.246 eV for the images. Beyond 6.78 Å the 40 far atoms' potentials differ from the model's by −0.129 V, with a scatter of 0.073 V. So E_corr = 0.246 − (−1)(−0.129) = +0.117 eV.

E_defect − E_perfect = −1367.4362 − (−1320.6135) = −46.823 eV.

With the second sampling of k the same atoms gave this.

```
   1 F= -.13674407E+04 E0= -.13674407E+04  d E =-.368721E-27  mag=     0.0000
```

There the difference is −1367.4407 − (−1320.6149) = −46.826 eV. The error bar is √(0.003² + 0.073² + 0.003²), which is rounded to 0.08 eV.

Against the pure elements, with E_F = 0, E_f = −46.823 + (0.117) − (−50.386) + (−1)(−0.590) = 4.27 ± 0.08 eV. It becomes 4.27 − (0.04) = 4.23 eV when fixed by the rival phases.

##### Its transition levels

Its lowest states cross where E_F = (4.27 − (−0.25))/2 = 2.26 eV, from +1 to −1.

#### The Au-on-Cs antisite, on site Cs3

##### Charge 0

VASP printed this energy after each step of the relaxation, in eV, and then these last iterations.

```
   1 F= -.13413841E+04 E0= -.13413841E+04  d E =-.457764E-14
   1 F= -.13414770E+04 E0= -.13414770E+04  d E =-.134148E+04
   2 F= -.13415171E+04 E0= -.13415171E+04  d E =-.134152E+04
   3 F= -.13415459E+04 E0= -.13415459E+04  d E =-.134155E+04
   4 F= -.13415618E+04 E0= -.13415618E+04  d E =-.134156E+04
   5 F= -.13415710E+04 E0= -.13415710E+04  d E =-.134157E+04
   6 F= -.13415743E+04 E0= -.13415743E+04  d E =-.134157E+04
   7 F= -.13415811E+04 E0= -.13415811E+04  d E =-.134158E+04
   8 F= -.13415828E+04 E0= -.13415828E+04  d E =-.134158E+04
   1 F= -.13415853E+04 E0= -.13415853E+04  d E =-.942435E-30
   1 F= -.13415081E+04 E0= -.13415081E+04  d E =-.498587E-18
   1 F= -.13415861E+04 E0= -.13415861E+04  d E =-.884063E-11
   1 F= -.13415897E+04 E0= -.13415897E+04  d E =-.288879E-31
   1 F= -.13415898E+04 E0= -.13415898E+04  d E =-.472923E-29

       N       E                     dE             d eps       ncg     rms          rms(c)
...
DAV:   8    -0.134159018991E+04    0.46364E-02   -0.16118E-02   960   0.543E-01    0.585E-01
DAV:   9    -0.134158990639E+04    0.28352E-03   -0.31970E-02   960   0.450E-01    0.264E-01
DAV:  10    -0.134159010784E+04   -0.20145E-03   -0.42652E-03   944   0.288E-01    0.218E-01
DAV:  11    -0.134158993434E+04    0.17350E-03   -0.48371E-04   520   0.147E-01    0.148E-01
DAV:  12    -0.134158970447E+04    0.22986E-03   -0.22085E-03   824   0.153E-01    0.692E-02
DAV:  13    -0.134158976720E+04   -0.62730E-04   -0.71568E-04   504   0.920E-02
   1 F= -.13415898E+04 E0= -.13415898E+04  d E =-.472923E-29

  free  energy   TOTEN  =     -1341.58976720 eV
  energy  without entropy=    -1341.58976720  energy(sigma->0) =    -1341.58976720
```

At this charge every ion could keep its nominal one. It started from PET-MAD's structure, slightly shaken. In 14 steps F fell by 0.21 eV, E0 ended at −1341.5898 eV, and the largest force ended at 0.050 eV/Å. Its electrons are even in number, and this run had no unpaired spins. The relaxation and the second sampling of k took 25 min of wall time on 16 CPU cores.

Its atoms are Cl 1 to 48, K 49 to 50, Zn 51 to 62, Cs 63 to 73, Au 74 to 82 and Tl 83 to 84. These are the relaxed atoms nearest to the defect, and any others that moved far.

| Atom | From the defect (Å) | Offset x, y, z (Å) | Moved (Å) |
|---|---|---|---|
| Au74 (the defect's) | 0.00 | 0.00 0.00 0.00 | 1.91 |
| Cl29 | 2.30 | −0.01 −2.00 −1.15 | 1.45 |
| Cl18 | 2.36 | −0.05 2.09 1.09 | 0.33 |
| Au80 | 2.81 | −2.16 1.09 1.44 | 0.37 |
| Au82 | 3.15 | 0.51 −0.87 2.98 | 0.45 |
| Cl16 | 3.32 | 2.48 −1.15 1.88 | 0.77 |
| Cl32 | 3.55 | −2.81 1.00 −1.92 | 0.20 |
| Au79 | 3.76 | −1.70 −1.96 −2.72 | 0.66 |
| Cl36 | 3.96 | 3.27 2.15 −0.55 | 0.17 |
| Cl7 | 4.20 | 3.67 −1.17 −1.67 | 0.16 |
| Cl30 | 4.39 | −4.15 −0.12 1.43 | 0.32 |
| Tl83 | 4.44 | 1.78 −3.97 0.86 | 0.41 |
| Cl44 | 4.52 | −1.40 −0.61 4.25 | 0.16 |
| Cs64 | 4.64 | −1.64 4.18 −1.16 | 0.30 |
| Cl4 | 5.55 | −0.88 3.34 −4.35 | 0.39 |
| Cl15 | 5.84 | −1.04 5.24 2.36 | 0.37 |

VASP's levels round the last filled one were these, in eV.

```
 k-point     1 :       0.2300   -0.2300    0.2500
  band No.  band energies     occupation
    354      -0.3761      2.00000
    355      -0.3425      2.00000
    356      -0.3116      2.00000
    357      -0.2970      2.00000
    358      -0.1206      2.00000
    359      -0.0441      2.00000
    360       3.3130      0.00000
    361       3.6592      0.00000
    362       3.7742      0.00000
    363       3.9101      0.00000
    364       3.9975      0.00000
    365       4.0761      0.00000
```

The mean potential at the atoms differs from the perfect cell's so that +0.039 eV is added to each, and the perfect cell's highest filled level, −0.091 eV, is taken away. The shares are from VASP's projections on the atoms.

| Band | Level (eV) | Filling | Atoms spanned | Largest shares |
|---|---|---|---|---|
| 359 | 0.09 | 1.00 | 4.5 | Au74 33%, Au80 31%, Cl17 7% |
| 360 | 3.44 | 0.00 | 11.1 | Au80 19%, Au74 16%, Cl18 12% |

E_defect − E_perfect = −1341.5898 − (−1320.6135) = −20.976 eV.

With the second sampling of k the same atoms gave this.

```
   1 F= -.13415927E+04 E0= -.13415927E+04  d E =-.112356E-11
```

There the difference is −1341.5927 − (−1320.6149) = −20.978 eV. The error bar is √(0.001² + 0.002²), which is rounded to 0.01 eV.

Against the pure elements, with E_F = 0, E_f = −20.976 + (−24.561) − (−50.386) = 4.85 ± 0.01 eV. It becomes 4.85 + (−4.21) − (0.04) = 0.60 eV when fixed by the rival phases.

##### Charge −1

VASP printed this energy after each step of the relaxation, in eV, and then these last iterations.

```
   1 F= -.13380725E+04 E0= -.13380725E+04  d E =-.429464E-19  mag=     1.0000
   1 F= -.13383504E+04 E0= -.13383504E+04  d E =-.133835E+04  mag=     1.0001
   2 F= -.13384865E+04 E0= -.13384865E+04  d E =-.133849E+04  mag=     1.0004
   3 F= -.13385632E+04 E0= -.13385632E+04  d E =-.133856E+04  mag=     0.9993
   4 F= -.13386308E+04 E0= -.13386308E+04  d E =-.133863E+04  mag=     0.9999
   5 F= -.13386832E+04 E0= -.13386832E+04  d E =-.133868E+04  mag=     1.0002
   6 F= -.13387389E+04 E0= -.13387389E+04  d E =-.133874E+04  mag=     1.0003
   7 F= -.13387855E+04 E0= -.13387855E+04  d E =-.133879E+04  mag=     1.0000
   8 F= -.13387857E+04 E0= -.13387857E+04  d E =-.133879E+04  mag=     0.9999
   9 F= -.13388173E+04 E0= -.13388173E+04  d E =-.133882E+04  mag=     0.9997
  10 F= -.13388248E+04 E0= -.13388248E+04  d E =-.133882E+04  mag=     1.0000
  11 F= -.13388314E+04 E0= -.13388314E+04  d E =-.133883E+04  mag=     1.0000
  12 F= -.13388333E+04 E0= -.13388333E+04  d E =-.133883E+04  mag=     1.0000
  13 F= -.13388368E+04 E0= -.13388368E+04  d E =-.133884E+04  mag=     1.0000
  14 F= -.13388391E+04 E0= -.13388391E+04  d E =-.133884E+04  mag=     1.0000
  15 F= -.13388422E+04 E0= -.13388422E+04  d E =-.133884E+04  mag=     1.0000
  16 F= -.13388467E+04 E0= -.13388467E+04  d E =-.133885E+04  mag=     1.0000
  17 F= -.13388425E+04 E0= -.13388425E+04  d E =-.133884E+04  mag=     1.0000
  18 F= -.13388489E+04 E0= -.13388489E+04  d E =-.133885E+04  mag=     1.0000
  19 F= -.13388486E+04 E0= -.13388486E+04  d E =-.133885E+04  mag=     1.0000
   1 F= -.13388506E+04 E0= -.13388506E+04  d E =-.391680E-22  mag=     1.0000

       N       E                     dE             d eps       ncg     rms          rms(c)
...
DAV:   3    -0.133885140280E+04    0.32440E-01   -0.17277E-01  1710   0.693E-01    0.616E-01
DAV:   4    -0.133885184811E+04   -0.44531E-03   -0.52643E-02  1965   0.506E-01    0.476E-01
DAV:   5    -0.133885165067E+04    0.19744E-03   -0.61096E-03  1890   0.187E-01    0.301E-01
DAV:   6    -0.133885105905E+04    0.59162E-03   -0.70686E-04  1320   0.144E-01    0.121E-01
DAV:   7    -0.133885070550E+04    0.35355E-03   -0.11770E-03  1470   0.120E-01    0.695E-02
DAV:   8    -0.133885064642E+04    0.59080E-04   -0.51870E-04  1050   0.562E-02
   1 F= -.13388506E+04 E0= -.13388506E+04  d E =-.391680E-22  mag=     1.0000

  free  energy   TOTEN  =     -1338.85064642 eV
  energy  without entropy=    -1338.85064642  energy(sigma->0) =    -1338.85064642
```

It has 1 electron more than the nominal charges would give. It started from the perfect crystal's positions, with the bonds round one or two ions bent to hold the extra charge, slightly shaken. In 21 steps F fell by 0.78 eV, E0 ended at −1338.8507 eV, and the largest force ended at 0.019 eV/Å. The cell's moment is 1.00 μB. The relaxation and the second sampling of k took 11 min of wall time on 60 CPU cores.

Its atoms are Cl 1 to 48, K 49 to 50, Zn 51 to 62, Cs 63 to 73, Au 74 to 82 and Tl 83 to 84. These are the relaxed atoms nearest to the defect, and any others that moved far or hold much spin, with the moments that VASP found in their spheres.

| Atom | From the defect (Å) | Offset x, y, z (Å) | Moved (Å) | Moment (μB) |
|---|---|---|---|---|
| Au74 (the defect's) | 0.00 | 0.00 0.00 0.00 | 1.02 | 0.31 |
| Au80 | 2.81 | −1.05 0.68 2.51 | 0.44 | 0.07 |
| Au79 | 2.84 | −1.54 −2.25 −0.80 | 0.39 | 0.05 |
| Cl29 | 3.01 | −0.55 −2.69 1.23 | 0.35 | 0.06 |
| Cl32 | 3.02 | −2.75 1.03 −0.72 | 0.50 | 0.03 |
| Cl18 | 3.46 | 0.72 2.18 2.60 | 0.23 | 0.04 |
| Cl3 | 3.84 | 0.99 −1.79 −3.25 | 0.13 | 0.01 |
| Cs64 | 4.04 | −1.21 3.83 0.40 | 0.25 | 0.00 |
| Cl46 | 4.05 | 2.93 1.38 −2.44 | 0.33 | 0.00 |
| Cl30 | 4.17 | −3.16 −0.42 2.69 | 0.31 | 0.01 |
| Zn57 | 4.18 | −4.12 0.13 0.72 | 0.12 | 0.00 |
| Cl4 | 4.24 | −0.43 3.10 −2.85 | 0.51 | 0.00 |
| Cl16 | 4.33 | 2.68 −1.25 3.16 | 0.33 | 0.00 |
| Cl7 | 4.33 | 4.06 −1.50 −0.20 | 0.19 | 0.00 |

VASP's levels round the last filled one were these, in eV.

```
 spin component 1
 k-point     1 :       0.2300   -0.2300    0.2500
  band No.  band energies     occupation
    355      -0.2129      1.00000
    356      -0.1980      1.00000
    357      -0.1194      1.00000
    358       0.1406      1.00000
    359       0.2601      1.00000
    360       1.7346      1.00000
    361       3.4818      0.00000
    362       3.7495      0.00000
    363       3.9150      0.00000
    364       4.0245      0.00000
    365       4.0988      0.00000
    366       4.1508      0.00000
 spin component 2
 k-point     1 :       0.2300   -0.2300    0.2500
  band No.  band energies     occupation
    354      -0.2021      1.00000
    355      -0.0808      1.00000
    356      -0.0374      1.00000
    357       0.1214      1.00000
    358       0.3519      1.00000
    359       0.4598      1.00000
    360       2.3609      0.00000
    361       3.5219      0.00000
    362       3.7865      0.00000
    363       3.9389      0.00000
    364       4.0411      0.00000
    365       4.1237      0.00000
```

The mean potential at the atoms differs from the perfect cell's so that +0.037 eV is added to each, and the perfect cell's highest filled level, −0.091 eV, is taken away. The shares are from VASP's projections on the atoms.

| Spin | Band | Level (eV) | Filling | Atoms spanned | Largest shares |
|---|---|---|---|---|---|
| up | 358 | 0.27 | 1.00 | 2.3 | Au74 63%, Au79 16%, Cl32 7% |
| up | 359 | 0.39 | 1.00 | 2.8 | Au74 54%, Au80 22%, Au79 9% |
| up | 360 | 1.86 | 1.00 | 3.6 | Au74 49%, Au80 14%, Au79 11% |
| up | 361 | 3.61 | 0.00 | 16.7 | Au80 14%, Au78 10%, Au76 9% |
| down | 357 | 0.25 | 1.00 | 1.5 | Au74 82%, Cl29 9%, Au79 3% |
| down | 358 | 0.48 | 1.00 | 2 | Au74 70%, Au79 13%, Cl32 7% |
| down | 359 | 0.59 | 1.00 | 2.5 | Au74 58%, Au80 22%, Au79 8% |
| down | 360 | 2.49 | 0.00 | 3.6 | Au74 48%, Au80 13%, Au79 10% |

VASP's potentials at the atoms were these, in eV.

```
       1 -97.5311       2 -97.3205       3 -97.0955       4 -97.1345       5 -97.4933
       6 -98.5456       7 -98.6099       8 -97.5150       9 -97.3461      10 -97.2364
      11 -97.6358      12 -98.2474      13 -97.3360      14 -97.1403      15 -97.1823
      16 -97.6307      17 -97.2500      18 -97.2859      19 -98.1723      20 -98.6849
      21 -98.1455      22 -98.2137      23 -98.0445      24 -97.3411      25 -97.4510
      26 -97.4099      27 -97.3973      28 -97.3829      29 -97.4869      30 -98.4187
      31 -98.8172      32 -97.3861      33 -97.3654      34 -97.3528      35 -97.7980
      36 -98.0525      37 -97.3983      38 -97.2448      39 -97.1224      40 -97.8526
      41 -97.3005      42 -97.6411      43 -98.1546      44 -98.5980      45 -98.2246
      46 -98.0709      47 -97.9964      48 -97.2105      49 -15.2550      50 -15.4313
      51 -43.6940      52 -43.1993      53 -43.4288      54 -43.6781      55 -43.4475
      56 -43.3123      57 -43.7009      58 -43.2007      59 -43.2808      60 -43.6490
      61 -43.3908      62 -43.4512      63 -54.6028      64 -54.4193      65 -54.6615
      66 -54.8469      67 -54.8164      68 -54.7259      69 -54.6707      70 -54.8782
      71 -54.8949      72 -54.9074      73 -54.7947      74 -75.0941      75 -76.5677
      76 -76.7911      77 -76.9498      78 -76.8896      79 -76.5615      80 -76.6268
      81 -77.0685      82 -76.7529      83 -93.6243      84 -93.7321
```

The point-charge model gives +0.246 eV for the images. Beyond 6.78 Å the 39 far atoms' potentials differ from the model's by +0.013 V, with a scatter of 0.045 V. So E_corr = 0.246 − (−1)(0.013) = +0.259 eV.

E_defect − E_perfect = −1338.8507 − (−1320.6135) = −18.237 eV.

With the second sampling of k the same atoms gave this.

```
   1 F= -.13388517E+04 E0= -.13388517E+04  d E =-.401053E-17  mag=     1.0000
```

There the difference is −1338.8517 − (−1320.6149) = −18.237 eV. The error bar is √(0.000² + 0.045² + 0.003²), which is rounded to 0.05 eV.

Against the pure elements, with E_F = 0, E_f = −18.237 + (0.259) + (−24.561) − (−50.386) + (−1)(−0.590) = 8.44 ± 0.05 eV. It becomes 8.44 + (−4.21) − (0.04) = 4.19 eV when fixed by the rival phases.

##### Charge −2

VASP printed this energy after each step of the relaxation, in eV, and then these last iterations.

```
   1 F= -.13349918E+04 E0= -.13349918E+04  d E =-.127228E-25  mag=     0.0001
   1 F= -.13356159E+04 E0= -.13356159E+04  d E =-.133562E+04  mag=    -0.0000
   2 F= -.13358247E+04 E0= -.13358247E+04  d E =-.133582E+04  mag=    -0.0000
   3 F= -.13360268E+04 E0= -.13360268E+04  d E =-.133603E+04  mag=     0.0000
   4 F= -.13362529E+04 E0= -.13362529E+04  d E =-.133625E+04  mag=    -0.0000
   5 F= -.13363373E+04 E0= -.13363373E+04  d E =-.133634E+04  mag=     0.0000
   6 F= -.13364919E+04 E0= -.13364919E+04  d E =-.133649E+04  mag=    -0.0000
   7 F= -.13366168E+04 E0= -.13366168E+04  d E =-.133662E+04  mag=    -0.0000
   8 F= -.13366932E+04 E0= -.13366932E+04  d E =-.133669E+04  mag=     0.0000
   9 F= -.13368159E+04 E0= -.13368159E+04  d E =-.133682E+04  mag=     0.0000
  10 F= -.13369515E+04 E0= -.13369515E+04  d E =-.133695E+04  mag=     0.0000
  11 F= -.13371133E+04 E0= -.13371133E+04  d E =-.133711E+04  mag=    -0.0000
  12 F= -.13372561E+04 E0= -.13372561E+04  d E =-.133726E+04  mag=     0.0000
  13 F= -.13373755E+04 E0= -.13373755E+04  d E =-.133738E+04  mag=     0.0000
  14 F= -.13374598E+04 E0= -.13374598E+04  d E =-.133746E+04  mag=    -0.0000
  15 F= -.13376590E+04 E0= -.13376590E+04  d E =-.133766E+04  mag=    -0.0000
  16 F= -.13378213E+04 E0= -.13378213E+04  d E =-.133782E+04  mag=    -0.0000
  17 F= -.13378559E+04 E0= -.13378559E+04  d E =-.133786E+04  mag=     0.0000
  18 F= -.13380413E+04 E0= -.13380413E+04  d E =-.133804E+04  mag=    -0.0000
  19 F= -.13381579E+04 E0= -.13381579E+04  d E =-.133816E+04  mag=    -0.0000
  20 F= -.13382542E+04 E0= -.13382542E+04  d E =-.133825E+04  mag=    -0.0000
  21 F= -.13383600E+04 E0= -.13383600E+04  d E =-.133836E+04  mag=    -0.0000
  22 F= -.13384055E+04 E0= -.13384055E+04  d E =-.133841E+04  mag=    -0.0000
  23 F= -.13383380E+04 E0= -.13383380E+04  d E =-.133834E+04  mag=     0.0000
  24 F= -.13384593E+04 E0= -.13384593E+04  d E =-.133846E+04  mag=    -0.0000
  25 F= -.13384877E+04 E0= -.13384877E+04  d E =-.133849E+04  mag=    -0.0000
  26 F= -.13385162E+04 E0= -.13385162E+04  d E =-.133852E+04  mag=     0.0000
  27 F= -.13385504E+04 E0= -.13385504E+04  d E =-.133855E+04  mag=    -0.0000
  28 F= -.13385731E+04 E0= -.13385731E+04  d E =-.133857E+04  mag=     0.0000
  29 F= -.13385899E+04 E0= -.13385899E+04  d E =-.133859E+04  mag=    -0.0000
  30 F= -.13385982E+04 E0= -.13385982E+04  d E =-.133860E+04  mag=     0.0000
  31 F= -.13386043E+04 E0= -.13386043E+04  d E =-.133860E+04  mag=     0.0000
  32 F= -.13386098E+04 E0= -.13386098E+04  d E =-.133861E+04  mag=     0.0000
  33 F= -.13386136E+04 E0= -.13386136E+04  d E =-.133861E+04  mag=    -0.0000
  34 F= -.13386164E+04 E0= -.13386164E+04  d E =-.133862E+04  mag=    -0.0000
  35 F= -.13386198E+04 E0= -.13386198E+04  d E =-.133862E+04  mag=     0.0000
  36 F= -.13386209E+04 E0= -.13386209E+04  d E =-.133862E+04  mag=    -0.0000
  37 F= -.13386209E+04 E0= -.13386209E+04  d E =-.133862E+04  mag=     0.0000
   1 F= -.13386233E+04 E0= -.13386233E+04  d E =-.547520E-21  mag=     0.0000

       N       E                     dE             d eps       ncg     rms          rms(c)
...
DAV:   3    -0.133862194002E+04    0.60204E-01   -0.28410E-01  1590   0.855E-01    0.608E-01
DAV:   4    -0.133862419039E+04   -0.22504E-02   -0.71749E-02  1680   0.487E-01    0.660E-01
DAV:   5    -0.133862414066E+04    0.49736E-04   -0.50270E-03  1770   0.191E-01    0.308E-01
DAV:   6    -0.133862352465E+04    0.61601E-03   -0.10683E-03  1650   0.171E-01    0.123E-01
DAV:   7    -0.133862329149E+04    0.23315E-03   -0.91246E-04  1470   0.935E-02    0.841E-02
DAV:   8    -0.133862326764E+04    0.23854E-04   -0.43143E-04   960   0.509E-02
   1 F= -.13386233E+04 E0= -.13386233E+04  d E =-.547520E-21  mag=     0.0000

  free  energy   TOTEN  =     -1338.62326764 eV
  energy  without entropy=    -1338.62326764  energy(sigma->0) =    -1338.62326764
```

It has 2 electrons more than the nominal charges would give. It started from the perfect crystal's positions, with the bonds round one or two ions bent to hold the extra charge, slightly shaken. In 39 steps F fell by 3.63 eV, E0 ended at −1338.6233 eV, and the largest force ended at 0.032 eV/Å. The cell's moment is 0.00 μB. The relaxation and the second sampling of k took 42 min of wall time on 60 CPU cores.

Its atoms are Cl 1 to 48, K 49 to 50, Zn 51 to 62, Cs 63 to 73, Au 74 to 82 and Tl 83 to 84. These are the relaxed atoms nearest to the defect, and any others that moved far or hold much spin, with the moments that VASP found in their spheres.

| Atom | From the defect (Å) | Offset x, y, z (Å) | Moved (Å) | Moment (μB) |
|---|---|---|---|---|
| Au74 (the defect's) | 0.00 | 0.00 0.00 0.00 | 1.30 | 0.00 |
| Cl3 | 2.50 | 0.33 −1.16 −2.19 | 0.25 | 0.00 |
| Au80 | 2.51 | −0.13 1.27 2.16 | 2.64 | 0.00 |
| Tl83 | 2.99 | 0.62 −1.63 2.42 | 1.92 | 0.00 |
| Au79 | 3.07 | −2.73 −1.38 0.23 | 0.25 | 0.00 |
| Cl46 | 3.59 | 2.28 2.41 −1.36 | 0.26 | 0.00 |
| Cl7 | 3.69 | 3.56 −0.60 0.77 | 0.07 | 0.00 |
| Cl29 | 3.82 | −2.45 −1.54 2.50 | 0.99 | 0.00 |
| Cl32 | 3.86 | −3.37 1.74 0.69 | 0.29 | 0.00 |
| Zn56 | 4.15 | 0.99 −0.01 −4.03 | 0.19 | 0.00 |
| Cl25 | 4.16 | −3.39 −1.37 −1.98 | 0.15 | 0.00 |
| Cl9 | 4.40 | 1.39 −4.17 0.19 | 0.13 | 0.00 |
| K49 | 4.45 | 3.15 −2.52 −1.87 | 0.08 | 0.00 |
| Zn59 | 4.47 | 0.73 3.57 −2.58 | 0.28 | 0.00 |
| Cl4 | 4.59 | −1.17 4.14 −1.60 | 0.53 | 0.00 |
| Cl47 | 4.67 | 0.00 2.01 −4.22 | 0.34 | 0.00 |
| Cl18 | 4.89 | −0.34 2.71 4.05 | 0.53 | 0.00 |
| Cs64 | 5.33 | −2.00 4.60 1.80 | 0.37 | 0.00 |
| Cl16 | 5.33 | 2.39 −0.49 4.74 | 1.02 | 0.00 |
| Au82 | 5.61 | 0.31 −0.16 5.60 | 0.45 | 0.00 |
| Cl30 | 6.31 | −4.66 0.59 4.21 | 0.61 | 0.00 |
| Cl44 | 6.82 | −1.75 0.15 6.59 | 0.39 | 0.00 |
| Cl13 | 8.02 | 1.90 −3.63 6.90 | 0.35 | 0.00 |
| Cl40 | 9.07 | −8.11 −0.35 4.05 | 0.36 | 0.00 |

These pairs are much closer than any of their kind in the perfect crystal: Au–Au at 2.51 Å.

VASP's levels round the last filled one were these, in eV. The second spin's were the same.

```
 spin component 1
 k-point     1 :       0.2300   -0.2300    0.2500
  band No.  band energies     occupation
    355      -0.1918      1.00000
    356      -0.0982      1.00000
    357       0.0748      1.00000
    358       0.1982      1.00000
    359       0.2961      1.00000
    360       0.8474      1.00000
    361       3.6297      0.00000
    362       3.8588      0.00000
    363       3.8968      0.00000
    364       4.0806      0.00000
    365       4.1217      0.00000
    366       4.2285      0.00000
```

The mean potential at the atoms differs from the perfect cell's so that +0.023 eV is added to each, and the perfect cell's highest filled level, −0.091 eV, is taken away. The shares are from VASP's projections on the atoms.

| Band | Level (eV) | Filling | Atoms spanned | Largest shares |
|---|---|---|---|---|
| 357 | 0.19 | 1.00 | 3 | Au80 48%, Au74 27%, Cl18 17% |
| 358 | 0.31 | 1.00 | 2.8 | Au80 53%, Au74 24%, Cl18 10% |
| 359 | 0.41 | 1.00 | 3.8 | Au80 42%, Au74 26%, Au79 12% |
| 360 | 0.96 | 1.00 | 5.5 | Au74 34%, Au79 17%, Au80 14% |
| 361 | 3.74 | 0.00 | 12.4 | Au76 17%, Au78 16%, Cl20 7% |

VASP's potentials at the atoms were these, in eV.

```
       1 -97.6926       2 -97.4498       3 -98.0626       4 -97.2554       5 -97.5649
       6 -98.6838       7 -98.7361       8 -97.6316       9 -97.3000      10 -97.3639
      11 -97.5178      12 -97.9822      13 -97.1149      14 -97.2195      15 -97.2924
      16 -97.5976      17 -97.1387      18 -96.8287      19 -98.1274      20 -98.7313
      21 -98.3600      22 -98.2155      23 -98.0173      24 -97.4275      25 -97.5470
      26 -97.3227      27 -97.3959      28 -97.4431      29 -97.3344      30 -96.9438
      31 -98.5360      32 -97.1548      33 -97.4552      34 -97.4683      35 -97.7107
      36 -98.2298      37 -97.4467      38 -97.2391      39 -96.9276      40 -97.7812
      41 -97.3960      42 -97.5989      43 -98.1913      44 -98.5082      45 -98.1028
      46 -98.1581      47 -98.1855      48 -97.3114      49 -15.5499      50 -15.5080
      51 -43.8382      52 -43.2905      53 -43.4861      54 -43.7626      55 -43.4407
      56 -43.6589      57 -43.2683      58 -43.1154      59 -43.4196      60 -43.5891
      61 -43.5240      62 -43.4089      63 -54.7352      64 -54.5110      65 -54.7365
      66 -54.8667      67 -54.7976      68 -54.8985      69 -54.7413      70 -54.9160
      71 -54.6276      72 -54.9441      73 -54.7657      74 -75.8638      75 -76.5967
      76 -76.8926      77 -76.7883      78 -76.9040      79 -76.4104      80 -75.7277
      81 -76.9187      82 -76.7194      83 -93.2006      84 -93.7430
```

The point-charge model gives +0.984 eV for the images. Beyond 6.78 Å the 40 far atoms' potentials differ from the model's by −0.089 V, with a scatter of 0.110 V. So E_corr = 0.984 − (−2)(−0.089) = +0.805 eV.

E_defect − E_perfect = −1338.6233 − (−1320.6135) = −18.010 eV.

With the second sampling of k the same atoms gave this.

```
   1 F= -.13386262E+04 E0= -.13386262E+04  d E =-.423135E-26  mag=     0.0000
```

There the difference is −1338.6262 − (−1320.6149) = −18.011 eV. The error bar is √(0.001² + 0.221² + 0.003²), which is rounded to 0.22 eV.

Against the pure elements, with E_F = 0, E_f = −18.010 + (0.805) + (−24.561) − (−50.386) + (−2)(−0.590) = 9.80 ± 0.22 eV. It becomes 9.80 + (−4.21) − (0.04) = 5.55 eV when fixed by the rival phases.

##### Its transition levels

Its lowest states cross where E_F = (9.80 − (4.85))/2 = 2.48 eV, from 0 to −2.

#### The Au-on-K antisite, on site K1

##### Charge 0

VASP printed this energy after each step of the relaxation, in eV, and then these last iterations.

```
   1 F= -.13603536E+04 E0= -.13603536E+04  d E =-.210590E-12
   1 F= -.13604229E+04 E0= -.13604229E+04  d E =-.136042E+04
   2 F= -.13604524E+04 E0= -.13604524E+04  d E =-.136045E+04
   3 F= -.13604686E+04 E0= -.13604686E+04  d E =-.136047E+04
   4 F= -.13604793E+04 E0= -.13604793E+04  d E =-.136048E+04
   5 F= -.13604862E+04 E0= -.13604862E+04  d E =-.136049E+04
   6 F= -.13604905E+04 E0= -.13604905E+04  d E =-.136049E+04
   7 F= -.13604940E+04 E0= -.13604940E+04  d E =-.136049E+04
   8 F= -.13604940E+04 E0= -.13604940E+04  d E =-.136049E+04
   9 F= -.13604989E+04 E0= -.13604989E+04  d E =-.136050E+04
  10 F= -.13605000E+04 E0= -.13605000E+04  d E =-.136050E+04
   1 F= -.13605003E+04 E0= -.13605003E+04  d E =-.498903E-31

       N       E                     dE             d eps       ncg     rms          rms(c)
...
DAV:   3    -0.136050096834E+04    0.52216E-01   -0.23269E-01   784   0.856E-01    0.770E-01
DAV:   4    -0.136050151880E+04   -0.55046E-03   -0.95650E-02   904   0.636E-01    0.559E-01
DAV:   5    -0.136050137312E+04    0.14569E-03   -0.11609E-02   776   0.235E-01    0.384E-01
DAV:   6    -0.136050069103E+04    0.68209E-03   -0.15602E-03   840   0.145E-01    0.176E-01
DAV:   7    -0.136050030673E+04    0.38430E-03   -0.91989E-04   664   0.117E-01    0.655E-02
DAV:   8    -0.136050025472E+04    0.52009E-04   -0.61002E-04   512   0.652E-02
   1 F= -.13605003E+04 E0= -.13605003E+04  d E =-.498903E-31

  free  energy   TOTEN  =     -1360.50025472 eV
  energy  without entropy=    -1360.50025472  energy(sigma->0) =    -1360.50025472
```

At this charge every ion could keep its nominal one. It started from PET-MAD's structure, slightly shaken. In 12 steps F fell by 0.15 eV, E0 ended at −1360.5003 eV, and the largest force ended at 0.026 eV/Å. Its electrons are even in number, and this run had no unpaired spins. The relaxation and the second sampling of k took 27 min of wall time on 16 CPU cores.

Its atoms are Cl 1 to 48, K 49, Zn 50 to 61, Cs 62 to 73, Au 74 to 82 and Tl 83 to 84. These are the relaxed atoms nearest to the defect, and any others that moved far.

| Atom | From the defect (Å) | Offset x, y, z (Å) | Moved (Å) |
|---|---|---|---|
| Au74 (the defect's) | 0.00 | 0.00 0.00 0.00 | 0.82 |
| Cl1 | 2.32 | 2.32 0.07 −0.04 | 0.53 |
| Cl3 | 2.33 | −2.28 0.42 −0.20 | 0.64 |
| Cl7 | 3.13 | 0.25 1.12 2.91 | 0.24 |
| Cl21 | 3.22 | 0.21 2.12 −2.41 | 0.49 |
| Zn55 | 3.32 | −1.96 1.43 −2.27 | 0.20 |
| Cl24 | 3.62 | −1.52 −2.79 −1.73 | 0.11 |
| Cl10 | 3.76 | 1.70 −3.14 1.16 | 0.07 |
| Cl9 | 3.88 | −1.88 −2.51 2.28 | 0.13 |
| Au75 | 3.94 | 3.38 0.05 2.02 | 0.40 |
| Cl46 | 4.11 | −0.69 4.02 0.45 | 0.04 |
| Au77 | 4.27 | 0.94 −0.74 4.10 | 0.10 |
| Zn54 | 4.34 | −0.22 −3.90 1.89 | 0.14 |
| Cs68 | 4.64 | 2.77 3.64 −0.84 | 0.09 |
| Cl47 | 5.18 | −3.16 3.39 −2.31 | 0.43 |

VASP's levels round the last filled one were these, in eV.

```
 k-point     1 :       0.2300   -0.2300    0.2500
  band No.  band energies     occupation
    355      -0.3307      2.00000
    356      -0.3135      2.00000
    357      -0.2393      2.00000
    358      -0.1890      2.00000
    359      -0.0827      2.00000
    360      -0.0176      2.00000
    361       3.5251      0.00000
    362       3.7831      0.00000
    363       3.8815      0.00000
    364       4.0697      0.00000
    365       4.1519      0.00000
    366       4.2523      0.00000
```

The mean potential at the atoms differs from the perfect cell's so that −0.042 eV is added to each, and the perfect cell's highest filled level, −0.091 eV, is taken away. The shares are from VASP's projections on the atoms.

| Band | Level (eV) | Filling | Atoms spanned | Largest shares |
|---|---|---|---|---|
| 360 | 0.03 | 1.00 | 4.3 | Au80 37%, Au82 30%, Cl18 5% |
| 361 | 3.57 | 0.00 | 21.9 | Au76 11%, Au74 8%, Au78 8% |

E_defect − E_perfect = −1360.5003 − (−1320.6135) = −39.887 eV.

With the second sampling of k the same atoms gave this.

```
   1 F= -.13605012E+04 E0= -.13605012E+04  d E =-.259618E-31
```

There the difference is −1360.5012 − (−1320.6149) = −39.886 eV. The error bar is √(0.000² + 0.001²), which is rounded to 0.01 eV.

Against the pure elements, with E_F = 0, E_f = −39.887 + (−5.709) − (−50.386) = 4.79 ± 0.01 eV. It becomes 4.79 + (−3.93) − (0.04) = 0.82 eV when fixed by the rival phases.

##### Charge −1

VASP printed this energy after each step of the relaxation, in eV, and then these last iterations.

```
   1 F= -.13572298E+04 E0= -.13572298E+04  d E =-.262033E-12  mag=     1.0000
   1 F= -.13573686E+04 E0= -.13573686E+04  d E =-.135737E+04  mag=     0.9999
   2 F= -.13574251E+04 E0= -.13574251E+04  d E =-.135743E+04  mag=     1.0000
   3 F= -.13574472E+04 E0= -.13574472E+04  d E =-.135745E+04  mag=     1.0000
   4 F= -.13574609E+04 E0= -.13574609E+04  d E =-.135746E+04  mag=     1.0000
   5 F= -.13574724E+04 E0= -.13574724E+04  d E =-.135747E+04  mag=     1.0000
   6 F= -.13574828E+04 E0= -.13574828E+04  d E =-.135748E+04  mag=     1.0000
   7 F= -.13574885E+04 E0= -.13574885E+04  d E =-.135749E+04  mag=     1.0000
   8 F= -.13575017E+04 E0= -.13575017E+04  d E =-.135750E+04  mag=     1.0000
   9 F= -.13575227E+04 E0= -.13575227E+04  d E =-.135752E+04  mag=     1.0000
  10 F= -.13575605E+04 E0= -.13575605E+04  d E =-.135756E+04  mag=     1.0000
  11 F= -.13574554E+04 E0= -.13574554E+04  d E =-.135746E+04  mag=     1.0000
  12 F= -.13575893E+04 E0= -.13575893E+04  d E =-.135759E+04  mag=     1.0000
  13 F= -.13576366E+04 E0= -.13576366E+04  d E =-.135764E+04  mag=     1.0000
  14 F= -.13576731E+04 E0= -.13576731E+04  d E =-.135767E+04  mag=     1.0000
  15 F= -.13576937E+04 E0= -.13576937E+04  d E =-.135769E+04  mag=     1.0000
  16 F= -.13577144E+04 E0= -.13577144E+04  d E =-.135771E+04  mag=     1.0000
  17 F= -.13577311E+04 E0= -.13577311E+04  d E =-.135773E+04  mag=     0.9999
  18 F= -.13577528E+04 E0= -.13577528E+04  d E =-.135775E+04  mag=     1.0000
  19 F= -.13577692E+04 E0= -.13577692E+04  d E =-.135777E+04  mag=     1.0000
  20 F= -.13577936E+04 E0= -.13577936E+04  d E =-.135779E+04  mag=     1.0000
  21 F= -.13578080E+04 E0= -.13578080E+04  d E =-.135781E+04  mag=     1.0000
  22 F= -.13578258E+04 E0= -.13578258E+04  d E =-.135783E+04  mag=     1.0000
  23 F= -.13578315E+04 E0= -.13578315E+04  d E =-.135783E+04  mag=     1.0000
  24 F= -.13578376E+04 E0= -.13578376E+04  d E =-.135784E+04  mag=     1.0000
  25 F= -.13578422E+04 E0= -.13578422E+04  d E =-.135784E+04  mag=     1.0000
   1 F= -.13578442E+04 E0= -.13578442E+04  d E =-.165380E-22  mag=     1.0000

       N       E                     dE             d eps       ncg     rms          rms(c)
...
DAV:   5    -0.135784959128E+04    0.15247E-02   -0.30853E-02  1590   0.400E-01    0.602E-01
DAV:   6    -0.135784733138E+04    0.22599E-02   -0.35272E-03  1770   0.209E-01    0.311E-01
DAV:   7    -0.135784488217E+04    0.24492E-02   -0.44246E-03  2205   0.296E-01    0.128E-01
DAV:   8    -0.135784432663E+04    0.55554E-03   -0.26187E-03  1905   0.170E-01    0.162E-01
DAV:   9    -0.135784431680E+04    0.98219E-05   -0.31197E-03  1950   0.109E-01    0.100E-01
DAV:  10    -0.135784421385E+04    0.10295E-03   -0.25495E-04  1020   0.787E-02
   1 F= -.13578442E+04 E0= -.13578442E+04  d E =-.165380E-22  mag=     1.0000

  free  energy   TOTEN  =     -1357.84421385 eV
  energy  without entropy=    -1357.84421385  energy(sigma->0) =    -1357.84421385
```

It has 1 electron more than the nominal charges would give. It started from the perfect crystal's positions, with the bonds round one or two ions bent to hold the extra charge, slightly shaken. In 27 steps F fell by 0.61 eV, E0 ended at −1357.8442 eV, and the largest force ended at 0.029 eV/Å. The cell's moment is 1.00 μB. The relaxation and the second sampling of k took 17 min of wall time on 60 CPU cores.

Its atoms are Cl 1 to 48, K 49, Zn 50 to 61, Cs 62 to 73, Au 74 to 82 and Tl 83 to 84. These are the relaxed atoms nearest to the defect, and any others that moved far or hold much spin, with the moments that VASP found in their spheres.

| Atom | From the defect (Å) | Offset x, y, z (Å) | Moved (Å) | Moment (μB) |
|---|---|---|---|---|
| Au74 (the defect's) | 0.00 | 0.00 0.00 0.00 | 0.77 | 0.37 |
| Zn54 | 2.49 | −0.11 −1.80 1.71 | 1.42 | 0.05 |
| Cl24 | 2.72 | −1.82 −1.44 −1.41 | 0.49 | 0.10 |
| Cl1 | 2.91 | 2.52 1.29 0.65 | 0.38 | 0.06 |
| Cl21 | 3.11 | 0.26 2.70 −1.53 | 0.10 | 0.00 |
| Cl10 | 3.53 | 2.06 −2.14 1.91 | 0.33 | 0.04 |
| Cl3 | 3.58 | −2.97 1.98 0.26 | 0.30 | 0.01 |
| Zn55 | 3.74 | −2.07 2.64 −1.64 | 0.05 | 0.00 |
| Cl9 | 3.79 | −1.85 −1.36 3.02 | 0.22 | 0.03 |
| Cl14 | 3.87 | 1.76 −2.51 −2.37 | 0.18 | 0.00 |
| Cl7 | 3.96 | 0.40 2.14 3.30 | 0.08 | 0.00 |
| Zn52 | 4.17 | −2.44 −3.36 −0.41 | 0.32 | 0.00 |
| Cl22 | 4.21 | −0.69 −4.06 0.84 | 0.58 | 0.00 |
| Cl20 | 4.40 | 1.58 0.81 −4.03 | 0.09 | 0.00 |
| Cs72 | 5.32 | −5.05 −0.36 −1.62 | 0.41 | 0.00 |
| Cl28 | 5.32 | −4.29 −3.05 0.79 | 0.36 | 0.00 |
| Cl5 | 6.88 | 5.11 1.25 4.43 | 0.37 | 0.00 |
| Cs70 | 7.09 | −2.75 −5.69 3.21 | 0.35 | 0.00 |

These pairs are much closer than any of their kind in the perfect crystal: Au–Zn at 2.49 Å.

VASP's levels round the last filled one were these, in eV.

```
 spin component 1
 k-point     1 :       0.2300   -0.2300    0.2500
  band No.  band energies     occupation
    356      -0.2760      1.00000
    357      -0.2307      1.00000
    358      -0.1958      1.00000
    359      -0.0743      1.00000
    360      -0.0413      1.00000
    361       1.4343      1.00000
    362       3.5649      0.00000
    363       3.8527      0.00000
    364       3.9984      0.00000
    365       4.1008      0.00000
    366       4.1903      0.00000
    367       4.2434      0.00000
 spin component 2
 k-point     1 :       0.2300   -0.2300    0.2500
  band No.  band energies     occupation
    355      -0.2735      1.00000
    356      -0.2304      1.00000
    357      -0.1991      1.00000
    358      -0.0973      1.00000
    359      -0.0679      1.00000
    360      -0.0386      1.00000
    361       2.1638      0.00000
    362       3.5699      0.00000
    363       3.8563      0.00000
    364       4.0025      0.00000
    365       4.1104      0.00000
    366       4.2135      0.00000
```

The mean potential at the atoms differs from the perfect cell's so that −0.058 eV is added to each, and the perfect cell's highest filled level, −0.091 eV, is taken away. The shares are from VASP's projections on the atoms.

| Spin | Band | Level (eV) | Filling | Atoms spanned | Largest shares |
|---|---|---|---|---|---|
| up | 361 | 1.47 | 1.00 | 3.5 | Au74 50%, Cl24 13%, Cl1 9% |
| up | 362 | 3.60 | 0.00 | 17.7 | Au76 12%, Au82 10%, Au80 9% |
| down | 360 | −0.01 | 1.00 | 9 | Au80 23%, Au82 15%, Au76 14% |
| down | 361 | 2.20 | 0.00 | 3 | Au74 55%, Cl24 13%, Cl1 8% |

VASP's potentials at the atoms were these, in eV.

```
       1 -97.5223       2 -97.1881       3 -96.9732       4 -97.1933       5 -97.4149
       6 -98.5043       7 -98.5584       8 -97.4928       9 -97.0327      10 -96.8664
      11 -97.5739      12 -96.9446      13 -97.2412      14 -97.0684      15 -97.1689
      16 -97.7387      17 -97.2131      18 -97.5467      19 -98.0439      20 -98.5470
      21 -98.1009      22 -97.7728      23 -97.9524      24 -97.5649      25 -97.4236
      26 -97.2691      27 -97.3276      28 -97.1925      29 -97.3654      30 -98.2897
      31 -98.4886      32 -97.2459      33 -97.3923      34 -97.2865      35 -97.7392
      36 -98.2485      37 -97.3087      38 -97.0977      39 -97.0530      40 -97.7722
      41 -97.1907      42 -97.5121      43 -98.1096      44 -98.6215      45 -98.1239
      46 -98.1272      47 -97.8841      48 -97.2944      49 -15.3431      50 -43.6970
      51 -43.1511      52 -43.2802      53 -43.5618      54 -42.8924      55 -43.1894
      56 -43.2817      57 -43.0978      58 -43.3145      59 -43.6269      60 -43.4507
      61 -43.3464      62 -54.5876      63 -54.4440      64 -54.6744      65 -54.7687
      66 -54.8520      67 -54.6871      68 -54.6816      69 -54.5549      70 -54.6685
      71 -54.6037      72 -54.7320      73 -54.8005      74 -75.8888      75 -76.4526
      76 -76.6742      77 -76.8567      78 -76.7725      79 -76.4415      80 -76.6426
      81 -76.9464      82 -76.7763      83 -93.5812      84 -93.6948
```

The point-charge model gives +0.246 eV for the images. Beyond 6.78 Å the 42 far atoms' potentials differ from the model's by −0.104 V, with a scatter of 0.111 V. So E_corr = 0.246 − (−1)(−0.104) = +0.142 eV.

E_defect − E_perfect = −1357.8442 − (−1320.6135) = −37.231 eV.

With the second sampling of k the same atoms gave this.

```
   1 F= -.13578461E+04 E0= -.13578461E+04  d E =-.770655E-17  mag=     1.0000
```

There the difference is −1357.8461 − (−1320.6149) = −37.231 eV. The error bar is √(0.000² + 0.111² + 0.002²), which is rounded to 0.11 eV.

Against the pure elements, with E_F = 0, E_f = −37.231 + (0.142) + (−5.709) − (−50.386) + (−1)(−0.590) = 8.18 ± 0.11 eV. It becomes 8.18 + (−3.93) − (0.04) = 4.21 eV when fixed by the rival phases.

##### Charge −2

VASP printed this energy after each step of the relaxation, in eV, and then these last iterations.

```
   1 F= -.13537647E+04 E0= -.13537647E+04  d E =-.170269E-07  mag=    -0.0001
   1 F= -.13542328E+04 E0= -.13542328E+04  d E =-.135423E+04  mag=    -0.0000
   2 F= -.13544876E+04 E0= -.13544876E+04  d E =-.135449E+04  mag=     0.0000
   3 F= -.13547288E+04 E0= -.13547288E+04  d E =-.135473E+04  mag=    -0.0000
   4 F= -.13549790E+04 E0= -.13549790E+04  d E =-.135498E+04  mag=     0.0000
   5 F= -.13552116E+04 E0= -.13552116E+04  d E =-.135521E+04  mag=    -0.0000
   6 F= -.13553731E+04 E0= -.13553731E+04  d E =-.135537E+04  mag=    -0.0000
   7 F= -.13555967E+04 E0= -.13555967E+04  d E =-.135560E+04  mag=    -0.0000
   8 F= -.13557653E+04 E0= -.13557653E+04  d E =-.135577E+04  mag=     0.0000
   9 F= -.13559382E+04 E0= -.13559382E+04  d E =-.135594E+04  mag=    -0.0000
  10 F= -.13560540E+04 E0= -.13560540E+04  d E =-.135605E+04  mag=    -0.0000
  11 F= -.13561301E+04 E0= -.13561301E+04  d E =-.135613E+04  mag=     0.0000
  12 F= -.13561082E+04 E0= -.13561082E+04  d E =-.135611E+04  mag=     0.0000
  13 F= -.13562138E+04 E0= -.13562138E+04  d E =-.135621E+04  mag=    -0.0000
  14 F= -.13562637E+04 E0= -.13562637E+04  d E =-.135626E+04  mag=    -0.0000
  15 F= -.13562940E+04 E0= -.13562940E+04  d E =-.135629E+04  mag=    -0.0000
  16 F= -.13563125E+04 E0= -.13563125E+04  d E =-.135631E+04  mag=    -0.0000
  17 F= -.13563269E+04 E0= -.13563269E+04  d E =-.135633E+04  mag=    -0.0000
  18 F= -.13563365E+04 E0= -.13563365E+04  d E =-.135634E+04  mag=    -0.0000
  19 F= -.13563502E+04 E0= -.13563502E+04  d E =-.135635E+04  mag=    -0.0000
  20 F= -.13563510E+04 E0= -.13563510E+04  d E =-.135635E+04  mag=    -0.0000
  21 F= -.13563705E+04 E0= -.13563705E+04  d E =-.135637E+04  mag=     0.0000
  22 F= -.13563791E+04 E0= -.13563791E+04  d E =-.135638E+04  mag=     0.0000
  23 F= -.13563955E+04 E0= -.13563955E+04  d E =-.135640E+04  mag=     0.0000
  24 F= -.13564014E+04 E0= -.13564014E+04  d E =-.135640E+04  mag=     0.0000
  25 F= -.13564312E+04 E0= -.13564312E+04  d E =-.135643E+04  mag=    -0.0000
  26 F= -.13564443E+04 E0= -.13564443E+04  d E =-.135644E+04  mag=    -0.0000
  27 F= -.13564671E+04 E0= -.13564671E+04  d E =-.135647E+04  mag=     0.0000
  28 F= -.13564965E+04 E0= -.13564965E+04  d E =-.135650E+04  mag=    -0.0000
  29 F= -.13565254E+04 E0= -.13565254E+04  d E =-.135653E+04  mag=     0.0000
  30 F= -.13565505E+04 E0= -.13565505E+04  d E =-.135655E+04  mag=     0.0000
  31 F= -.13565618E+04 E0= -.13565618E+04  d E =-.135656E+04  mag=     0.0000
  32 F= -.13565698E+04 E0= -.13565698E+04  d E =-.135657E+04  mag=    -0.0000
  33 F= -.13565853E+04 E0= -.13565853E+04  d E =-.135659E+04  mag=     0.0000
  34 F= -.13565971E+04 E0= -.13565971E+04  d E =-.135660E+04  mag=     0.0000
  35 F= -.13566072E+04 E0= -.13566072E+04  d E =-.135661E+04  mag=     0.0000
  36 F= -.13566154E+04 E0= -.13566154E+04  d E =-.135662E+04  mag=     0.0000
  37 F= -.13566200E+04 E0= -.13566200E+04  d E =-.135662E+04  mag=    -0.0000
  38 F= -.13566248E+04 E0= -.13566248E+04  d E =-.135662E+04  mag=    -0.0000
  39 F= -.13566297E+04 E0= -.13566297E+04  d E =-.135663E+04  mag=    -0.0000
  40 F= -.13566341E+04 E0= -.13566341E+04  d E =-.135663E+04  mag=    -0.0000
  41 F= -.13566364E+04 E0= -.13566364E+04  d E =-.135664E+04  mag=     0.0000
  42 F= -.13566396E+04 E0= -.13566396E+04  d E =-.135664E+04  mag=     0.0000
  43 F= -.13566412E+04 E0= -.13566412E+04  d E =-.135664E+04  mag=    -0.0000
  44 F= -.13566435E+04 E0= -.13566435E+04  d E =-.135664E+04  mag=    -0.0000
  45 F= -.13566427E+04 E0= -.13566427E+04  d E =-.135664E+04  mag=    -0.0000
  46 F= -.13566459E+04 E0= -.13566459E+04  d E =-.135665E+04  mag=     0.0000
  47 F= -.13566504E+04 E0= -.13566504E+04  d E =-.135665E+04  mag=    -0.0000
  48 F= -.13566077E+04 E0= -.13566077E+04  d E =-.135661E+04  mag=     0.0000
  49 F= -.13566561E+04 E0= -.13566561E+04  d E =-.135666E+04  mag=    -0.0000
  50 F= -.13566467E+04 E0= -.13566467E+04  d E =-.135665E+04  mag=     0.0000
  51 F= -.13566624E+04 E0= -.13566624E+04  d E =-.135666E+04  mag=    -0.0000
  52 F= -.13566656E+04 E0= -.13566656E+04  d E =-.135667E+04  mag=    -0.0000
  53 F= -.13566696E+04 E0= -.13566696E+04  d E =-.135667E+04  mag=    -0.0000
  54 F= -.13566702E+04 E0= -.13566702E+04  d E =-.135667E+04  mag=    -0.0000
  55 F= -.13566737E+04 E0= -.13566737E+04  d E =-.135667E+04  mag=     0.0000
  56 F= -.13566753E+04 E0= -.13566753E+04  d E =-.135668E+04  mag=    -0.0000
   1 F= -.13566755E+04 E0= -.13566755E+04  d E =-.910193E-13  mag=     0.0000

       N       E                     dE             d eps       ncg     rms          rms(c)
...
DAV:   4    -0.135668291548E+04    0.15970E-02   -0.24175E-01  1680   0.968E-01    0.108E+00
DAV:   5    -0.135668205832E+04    0.85716E-03   -0.28803E-02  1830   0.374E-01    0.685E-01
DAV:   6    -0.135667861874E+04    0.34396E-02   -0.33900E-03  2040   0.254E-01    0.336E-01
DAV:   7    -0.135667585950E+04    0.27592E-02   -0.57304E-03  2130   0.294E-01    0.188E-01
DAV:   8    -0.135667552557E+04    0.33393E-03   -0.39621E-03  1890   0.133E-01    0.158E-01
DAV:   9    -0.135667546582E+04    0.59746E-04   -0.14011E-03  1680   0.895E-02
   1 F= -.13566755E+04 E0= -.13566755E+04  d E =-.910193E-13  mag=     0.0000

  free  energy   TOTEN  =     -1356.67546582 eV
  energy  without entropy=    -1356.67546582  energy(sigma->0) =    -1356.67546582
```

It has 2 electrons more than the nominal charges would give. It started from the perfect crystal's positions, with the bonds round one or two ions bent to hold the extra charge, slightly shaken. In 58 steps F fell by 2.91 eV, E0 ended at −1356.6755 eV, and the largest force ended at 0.077 eV/Å. The cell's moment is 0.00 μB. The relaxation and the second sampling of k took 38 min of wall time on 60 CPU cores.

Its atoms are Cl 1 to 48, K 49, Zn 50 to 61, Cs 62 to 73, Au 74 to 82 and Tl 83 to 84. These are the relaxed atoms nearest to the defect, and any others that moved far or hold much spin, with the moments that VASP found in their spheres.

| Atom | From the defect (Å) | Offset x, y, z (Å) | Moved (Å) | Moment (μB) |
|---|---|---|---|---|
| Au74 (the defect's) | 0.00 | 0.00 0.00 0.00 | 2.20 | 0.00 |
| Zn54 | 2.41 | 1.30 −1.95 0.59 | 2.53 | 0.00 |
| Cl3 | 2.67 | −1.73 1.88 −0.78 | 1.61 | 0.00 |
| Zn55 | 2.79 | −0.04 1.58 −2.29 | 0.18 | 0.00 |
| Cl24 | 3.58 | 0.60 −3.07 −1.75 | 0.30 | 0.00 |
| Cl7 | 3.63 | 2.51 1.04 2.40 | 0.16 | 0.00 |
| Cl21 | 3.64 | 2.29 1.62 −2.32 | 0.02 | 0.00 |
| Cs64 | 3.72 | −0.70 2.64 2.53 | 0.12 | 0.00 |
| Cl9 | 3.80 | 0.10 −3.03 2.29 | 0.55 | 0.00 |
| Cs72 | 3.80 | −2.66 −1.80 −2.03 | 0.23 | 0.00 |
| Au79 | 3.91 | −3.54 0.03 1.67 | 0.21 | 0.00 |
| Cl2 | 4.06 | −0.64 0.23 −4.00 | 0.18 | 0.00 |
| Cl46 | 4.28 | 1.38 4.05 0.19 | 0.12 | 0.00 |
| Cl29 | 4.36 | −2.39 −0.04 3.64 | 0.32 | 0.00 |
| Cl10 | 4.43 | 3.36 −2.80 0.68 | 0.66 | 0.00 |
| Cl47 | 4.95 | −0.30 3.87 −3.07 | 0.69 | 0.00 |
| Zn52 | 5.12 | −0.19 −5.03 −0.97 | 0.30 | 0.00 |
| Cl22 | 6.34 | 1.33 −6.19 0.13 | 0.42 | 0.00 |
| Cl11 | 6.77 | 3.37 −2.28 5.41 | 0.31 | 0.00 |
| Cl12 | 6.98 | 2.31 −5.33 3.87 | 0.33 | 0.00 |
| Cs63 | 7.33 | 5.77 −3.25 3.14 | 0.54 | 0.00 |
| Cs70 | 7.44 | −0.68 −6.93 2.62 | 0.34 | 0.00 |
| K49 | 7.69 | −7.65 −0.73 0.09 | 0.32 | 0.00 |
| Cl30 | 7.77 | −4.89 1.96 5.71 | 0.34 | 0.00 |

These pairs are much closer than any of their kind in the perfect crystal: Au–Zn at 2.41 Å and Au–Zn at 2.79 Å.

VASP's levels round the last filled one were these, in eV. The second spin's were the same.

```
 spin component 1
 k-point     1 :       0.2300   -0.2300    0.2500
  band No.  band energies     occupation
    356      -0.2550      1.00000
    357      -0.1672      1.00000
    358      -0.1325      1.00000
    359      -0.0821      1.00000
    360      -0.0630      1.00000
    361       0.7047      1.00000
    362       3.4863      0.00000
    363       3.7243      0.00000
    364       3.9688      0.00000
    365       4.0159      0.00000
    366       4.1240      0.00000
    367       4.1996      0.00000
```

The mean potential at the atoms differs from the perfect cell's so that −0.061 eV is added to each, and the perfect cell's highest filled level, −0.091 eV, is taken away. The shares are from VASP's projections on the atoms.

| Band | Level (eV) | Filling | Atoms spanned | Largest shares |
|---|---|---|---|---|
| 361 | 0.74 | 1.00 | 4.4 | Au74 42%, Zn54 15%, Cl3 11% |
| 362 | 3.52 | 0.00 | 16.2 | Au80 13%, Au76 12%, Au82 10% |

VASP's potentials at the atoms were these, in eV.

```
       1 -97.0224       2 -97.3067       3 -97.4631       4 -97.2187       5 -97.4643
       6 -98.5641       7 -98.6074       8 -97.4982       9 -96.5562      10 -96.4309
      11 -97.7192      12 -96.9400      13 -97.2714      14 -97.0945      15 -97.1826
      16 -97.8206      17 -97.2820      18 -97.6765      19 -98.0715      20 -98.5624
      21 -97.9629      22 -96.9182      23 -97.8376      24 -97.2223      25 -97.4326
      26 -97.2510      27 -97.1748      28 -97.0685      29 -97.4996      30 -98.3850
      31 -98.6220      32 -97.3568      33 -97.4540      34 -97.4511      35 -97.8092
      36 -98.3160      37 -97.3527      38 -97.1386      39 -97.1330      40 -97.7824
      41 -97.2737      42 -97.6068      43 -98.1056      44 -98.5760      45 -98.0630
      46 -98.2259      47 -97.7214      48 -97.2065      49 -15.3290      50 -43.7478
      51 -43.1799      52 -42.9981      53 -43.5711      54 -42.2771      55 -43.3563
      56 -43.3598      57 -43.1581      58 -43.3236      59 -43.6340      60 -43.5781
      61 -43.2762      62 -54.5189      63 -54.7509      64 -54.7135      65 -54.9097
      66 -54.7311      67 -54.8385      68 -54.5828      69 -54.6229      70 -54.5448
      71 -54.6642      72 -54.8432      73 -54.8057      74 -75.7585      75 -76.3590
      76 -76.7467      77 -77.0039      78 -76.8519      79 -76.4876      80 -76.8132
      81 -77.0744      82 -76.8722      83 -93.5942      84 -93.6755
```

The point-charge model gives +0.984 eV for the images. Beyond 6.78 Å the 44 far atoms' potentials differ from the model's by −0.174 V, with a scatter of 0.222 V. So E_corr = 0.984 − (−2)(−0.174) = +0.636 eV.

E_defect − E_perfect = −1356.6755 − (−1320.6135) = −36.062 eV.

With the second sampling of k the same atoms gave this.

```
   1 F= -.13566757E+04 E0= -.13566757E+04  d E =-.231856E-25  mag=     0.0000
```

There the difference is −1356.6757 − (−1320.6149) = −36.061 eV. The error bar is √(0.001² + 0.444² + 0.002²), which is rounded to 0.45 eV.

Against the pure elements, with E_F = 0, E_f = −36.062 + (0.636) + (−5.709) − (−50.386) + (−2)(−0.590) = 10.43 ± 0.45 eV. It becomes 10.43 + (−3.93) − (0.04) = 6.46 eV when fixed by the rival phases.

##### Its transition levels

Its lowest states cross where E_F = (10.43 − (4.79))/2 = 2.82 eV, from 0 to −2.

#### The Au-on-Tl antisite, on site Tl1

##### Charge +2, started with one Tl oxidised by two

VASP printed this energy after each step of the relaxation, in eV, and then these last iterations.

```
   1 F= -.13134660E+04 E0= -.13134635E+04  d E =-.494871E-02
   1 F= -.13151153E+04 E0= -.13151140E+04  d E =-.131512E+04
   2 F= -.13152714E+04 E0= -.13152699E+04  d E =-.131527E+04
   3 F= -.13153516E+04 E0= -.13153490E+04  d E =-.131535E+04
   4 F= -.13154021E+04 E0= -.13153985E+04  d E =-.131540E+04
   5 F= -.13154526E+04 E0= -.13154494E+04  d E =-.131545E+04
   6 F= -.13154900E+04 E0= -.13154872E+04  d E =-.131549E+04
   7 F= -.13155114E+04 E0= -.13155081E+04  d E =-.131551E+04
   8 F= -.13155248E+04 E0= -.13155213E+04  d E =-.131552E+04
   9 F= -.13155325E+04 E0= -.13155289E+04  d E =-.131553E+04
  10 F= -.13155375E+04 E0= -.13155341E+04  d E =-.131554E+04
  11 F= -.13155418E+04 E0= -.13155387E+04  d E =-.131554E+04
  12 F= -.13155451E+04 E0= -.13155418E+04  d E =-.131555E+04
  13 F= -.13155470E+04 E0= -.13155439E+04  d E =-.131555E+04
   1 F= -.13155470E+04 E0= -.13155444E+04  d E =-.521261E-02

       N       E                     dE             d eps       ncg     rms          rms(c)
...
DAV:   9    -0.131554776822E+04    0.11708E-02   -0.35950E-02   856   0.311E-01    0.486E-01
DAV:  10    -0.131555007980E+04   -0.23116E-02   -0.45846E-02   784   0.275E-01    0.972E-01
DAV:  11    -0.131554719901E+04    0.28808E-02   -0.53943E-02   752   0.269E-01    0.466E-01
DAV:  12    -0.131554681257E+04    0.38643E-03   -0.80330E-03   712   0.125E-01    0.135E-01
DAV:  13    -0.131554699881E+04   -0.18624E-03   -0.41343E-04   424   0.617E-02    0.110E-01
DAV:  14    -0.131554700384E+04   -0.50282E-05   -0.87270E-04   424   0.669E-02
   1 F= -.13155470E+04 E0= -.13155444E+04  d E =-.521261E-02

  free  energy   TOTEN  =     -1315.54700384 eV
  energy  without entropy=    -1315.54179123  energy(sigma->0) =    -1315.54439754
```

It started from the atoms of charge 0, with that cation's neighbours drawn in. In 15 steps F fell by 2.08 eV, E0 ended at −1315.5444 eV, and the largest force ended at 0.051 eV/Å. Its electrons are even in number, and this run had no unpaired spins. The relaxation and the second sampling of k took 36 min of wall time on 16 CPU cores.

Its atoms are Cl 1 to 48, K 49 to 50, Zn 51 to 62, Cs 63 to 74, Au 75 to 83 and Tl 84. These are the relaxed atoms nearest to the defect, and any others that moved far.

| Atom | From the defect (Å) | Offset x, y, z (Å) | Moved (Å) |
|---|---|---|---|
| Au79 (the defect's) | 0.00 | 0.00 0.00 0.00 | 1.38 |
| Cl39 | 2.31 | −1.46 −1.69 0.56 | 0.70 |
| Cl16 | 2.34 | 1.20 1.96 −0.41 | 0.24 |
| Au83 | 2.78 | −0.60 2.51 1.04 | 0.18 |
| Cl13 | 3.03 | 1.42 −1.10 2.43 | 0.19 |
| Cl29 | 3.07 | −2.39 0.79 −1.75 | 0.59 |
| Zn58 | 3.43 | −0.63 −1.97 2.73 | 0.42 |
| Au77 | 4.10 | 3.46 −0.06 −2.20 | 0.20 |
| Cl44 | 4.32 | −2.18 2.56 2.71 | 0.12 |
| Cl9 | 4.38 | 1.01 −1.66 −3.93 | 0.15 |
| Cs70 | 4.41 | −2.25 −2.45 −2.89 | 0.38 |
| Cl11 | 4.41 | 3.97 −1.76 −0.81 | 0.13 |
| Cl38 | 4.73 | −1.89 −0.96 4.23 | 0.17 |
| Cs65 | 4.76 | −0.31 3.16 −3.54 | 0.26 |
| Cl42 | 4.84 | −0.79 −4.71 −0.79 | 0.37 |
| Au80 | 5.19 | −3.46 0.84 −3.77 | 0.63 |
| Cl19 | 5.38 | −0.57 −4.25 3.24 | 0.31 |
| Cl35 | 5.55 | −5.14 −1.84 −0.98 | 0.33 |
| Cl6 | 5.55 | 4.86 2.64 −0.37 | 0.34 |
| Cl41 | 5.71 | −3.84 −3.89 1.63 | 0.42 |
| Au76 | 6.59 | −2.64 −6.02 −0.53 | 0.40 |
| Cl25 | 7.32 | −4.12 1.02 −5.96 | 0.34 |
| Cl15 | 8.02 | 7.92 −1.19 0.48 | 0.37 |

VASP's levels round the last filled one were these, in eV.

```
 k-point     1 :       0.2300   -0.2300    0.2500
  band No.  band energies     occupation
    351      -0.5342      2.00000
    352      -0.5005      2.00000
    353      -0.4868      2.00000
    354      -0.4107      2.00000
    355      -0.2573      2.00000
    356      -0.1957      1.91310
    357      -0.1473      0.08690
    358       3.2088      0.00000
    359       3.5646      0.00000
    360       3.6380      0.00000
    361       3.7669      0.00000
    362       3.9561      0.00000
```

The mean potential at the atoms differs from the perfect cell's so that +0.091 eV is added to each, and the perfect cell's highest filled level, −0.091 eV, is taken away. The shares are from VASP's projections on the atoms.

| Band | Level (eV) | Filling | Atoms spanned | Largest shares |
|---|---|---|---|---|
| 356 | −0.01 | 0.96 | 10.4 | Au83 16%, Au81 15%, Au76 15% |
| 357 | 0.04 | 0.04 | 18.1 | Au76 11%, Au79 9%, Au82 9% |
| 358 | 3.39 | 0.00 | 12.1 | Au83 21%, Cl16 10%, Au79 8% |

The orbital that holds the hole, or part of it, spans 18.1 atoms and lies near the valence band's edge, so the hole has gone to the band. From this start the defect doesn't localise that carrier, so this isn't counted as a charge state of its own. The carrier is taken as free, which leaves out any weaker binding.

##### Charge 0

VASP printed this energy after each step of the relaxation, in eV, and then these last iterations.

```
   1 F= -.13156025E+04 E0= -.13156025E+04  d E =-.141571E-12
   1 F= -.13157118E+04 E0= -.13157118E+04  d E =-.131571E+04
   2 F= -.13157592E+04 E0= -.13157592E+04  d E =-.131576E+04
   3 F= -.13157764E+04 E0= -.13157764E+04  d E =-.131578E+04
   4 F= -.13157862E+04 E0= -.13157862E+04  d E =-.131579E+04
   5 F= -.13157916E+04 E0= -.13157916E+04  d E =-.131579E+04
   6 F= -.13157977E+04 E0= -.13157977E+04  d E =-.131580E+04
   7 F= -.13157981E+04 E0= -.13157981E+04  d E =-.131580E+04
   8 F= -.13158008E+04 E0= -.13158008E+04  d E =-.131580E+04
   9 F= -.13158017E+04 E0= -.13158017E+04  d E =-.131580E+04
   1 F= -.13158028E+04 E0= -.13158028E+04  d E =-.467475E-17
   1 F= -.13158000E+04 E0= -.13158000E+04  d E =-.484131E-17
   1 F= -.13158041E+04 E0= -.13158041E+04  d E =-.322422E-18

       N       E                     dE             d eps       ncg     rms          rms(c)
...
DAV:   5    -0.131581761048E+04    0.20573E-04   -0.12906E-01   784   0.741E-01    0.117E+00
DAV:   6    -0.131581105657E+04    0.65539E-02   -0.12789E-02   808   0.326E-01    0.611E-01
DAV:   7    -0.131580480877E+04    0.62478E-02   -0.17675E-02  1104   0.604E-01    0.265E-01
DAV:   8    -0.131580408344E+04    0.72533E-03   -0.73340E-03   896   0.234E-01    0.274E-01
DAV:   9    -0.131580418893E+04   -0.10549E-03   -0.73834E-03   968   0.189E-01    0.158E-01
DAV:  10    -0.131580407553E+04    0.11340E-03   -0.66707E-04   576   0.194E-01
   1 F= -.13158041E+04 E0= -.13158041E+04  d E =-.322422E-18

  free  energy   TOTEN  =     -1315.80407553 eV
  energy  without entropy=    -1315.80407553  energy(sigma->0) =    -1315.80407553
```

At this charge every ion could keep its nominal one. It started from PET-MAD's structure, slightly shaken. In 13 steps F fell by 0.20 eV, E0 ended at −1315.8041 eV, and the largest force ended at 0.025 eV/Å. Its electrons are even in number, and this run had no unpaired spins. The relaxation and the second sampling of k took 24 min of wall time on 16 CPU cores.

Its atoms are Cl 1 to 48, K 49 to 50, Zn 51 to 62, Cs 63 to 74, Au 75 to 83 and Tl 84. These are the relaxed atoms nearest to the defect, and any others that moved far.

| Atom | From the defect (Å) | Offset x, y, z (Å) | Moved (Å) |
|---|---|---|---|
| Au79 (the defect's) | 0.00 | 0.00 0.00 0.00 | 1.40 |
| Cl39 | 2.31 | −1.48 −1.68 0.55 | 0.62 |
| Cl16 | 2.35 | 1.23 1.98 −0.25 | 0.10 |
| Au83 | 2.78 | −0.57 2.44 1.21 | 0.22 |
| Cl29 | 3.20 | −2.33 0.78 −2.05 | 0.36 |
| Cl13 | 3.24 | 1.44 −1.27 2.62 | 0.32 |
| Zn58 | 3.42 | −0.68 −1.99 2.70 | 0.30 |
| Au77 | 4.06 | 3.47 −0.13 −2.10 | 0.18 |
| Cl44 | 4.37 | −2.21 2.48 2.84 | 0.19 |
| Cl9 | 4.39 | 0.98 −1.84 −3.87 | 0.09 |
| Cl11 | 4.42 | 3.94 −1.86 −0.72 | 0.15 |
| Cs70 | 4.45 | −2.37 −2.53 −2.78 | 0.25 |
| Cs65 | 4.68 | −0.26 3.14 −3.46 | 0.16 |
| Cl38 | 4.75 | −1.93 −0.98 4.23 | 0.18 |

VASP's levels round the last filled one were these, in eV.

```
 k-point     1 :       0.2300   -0.2300    0.2500
  band No.  band energies     occupation
    352      -0.3803      2.00000
    353      -0.3542      2.00000
    354      -0.2898      2.00000
    355      -0.2151      2.00000
    356      -0.0659      2.00000
    357      -0.0525      2.00000
    358       3.3297      0.00000
    359       3.7856      0.00000
    360       3.8402      0.00000
    361       3.9600      0.00000
    362       4.1195      0.00000
    363       4.2210      0.00000
```

The mean potential at the atoms differs from the perfect cell's so that +0.047 eV is added to each, and the perfect cell's highest filled level, −0.091 eV, is taken away. The shares are from VASP's projections on the atoms.

| Band | Level (eV) | Filling | Atoms spanned | Largest shares |
|---|---|---|---|---|
| 357 | 0.09 | 1.00 | 7.9 | Au79 26%, Au83 21%, Au81 7% |
| 358 | 3.47 | 0.00 | 8.6 | Au83 26%, Au81 12%, Cl16 11% |

E_defect − E_perfect = −1315.8041 − (−1320.6135) = 4.809 eV.

With the second sampling of k the same atoms gave this.

```
   1 F= -.13158071E+04 E0= -.13158071E+04  d E =-.780087E-26
```

There the difference is −1315.8070 − (−1320.6149) = 4.808 eV. The error bar is √(0.002² + 0.004²), which is rounded to 0.01 eV.

Against the pure elements, with E_F = 0, E_f = 4.809 + (−52.817) − (−50.386) = 2.38 ± 0.01 eV. It becomes 2.38 + (−1.78) − (0.04) = 0.55 eV when fixed by the rival phases.

Another start, from the atoms of charge −1, ended at nearly the same energy, in 51 min of wall time on 16 CPU cores.

```
1 F= -.13157974E+04 E0= -.13157974E+04  d E =-.165759E-28
```

##### Charge −1

VASP printed this energy after each step of the relaxation, in eV, and then these last iterations.

```
   1 F= -.13126466E+04 E0= -.13126466E+04  d E =-.200100E-16  mag=     1.0000
   1 F= -.13129901E+04 E0= -.13129901E+04  d E =-.131299E+04  mag=     1.0000
   2 F= -.13130958E+04 E0= -.13130958E+04  d E =-.131310E+04  mag=     0.9999
   3 F= -.13131514E+04 E0= -.13131514E+04  d E =-.131315E+04  mag=     1.0005
   4 F= -.13131985E+04 E0= -.13131985E+04  d E =-.131320E+04  mag=     0.9997
   5 F= -.13132726E+04 E0= -.13132726E+04  d E =-.131327E+04  mag=     1.0003
   6 F= -.13132712E+04 E0= -.13132712E+04  d E =-.131327E+04  mag=     1.0000
   7 F= -.13133544E+04 E0= -.13133544E+04  d E =-.131335E+04  mag=     1.0002
   8 F= -.13133899E+04 E0= -.13133899E+04  d E =-.131339E+04  mag=     1.0002
   9 F= -.13133933E+04 E0= -.13133933E+04  d E =-.131339E+04  mag=     1.0000
  10 F= -.13134289E+04 E0= -.13134289E+04  d E =-.131343E+04  mag=     1.0000
  11 F= -.13134406E+04 E0= -.13134406E+04  d E =-.131344E+04  mag=     1.0000
  12 F= -.13134535E+04 E0= -.13134535E+04  d E =-.131345E+04  mag=     1.0001
  13 F= -.13134655E+04 E0= -.13134655E+04  d E =-.131347E+04  mag=     1.0000
  14 F= -.13134765E+04 E0= -.13134765E+04  d E =-.131348E+04  mag=     1.0001
  15 F= -.13134813E+04 E0= -.13134813E+04  d E =-.131348E+04  mag=     0.9999
  16 F= -.13134846E+04 E0= -.13134846E+04  d E =-.131348E+04  mag=     1.0000
  17 F= -.13134878E+04 E0= -.13134878E+04  d E =-.131349E+04  mag=     1.0000
  18 F= -.13134910E+04 E0= -.13134910E+04  d E =-.131349E+04  mag=     1.0000
   1 F= -.13134917E+04 E0= -.13134917E+04  d E =-.128281E-16  mag=     1.0000

       N       E                     dE             d eps       ncg     rms          rms(c)
...
DAV:   3    -0.131348972947E+04    0.91194E-01   -0.42490E-01  1590   0.109E+00    0.846E-01
DAV:   4    -0.131349306229E+04   -0.33328E-02   -0.12111E-01  1860   0.769E-01    0.845E-01
DAV:   5    -0.131349323994E+04   -0.17765E-03   -0.10569E-02  1680   0.256E-01    0.468E-01
DAV:   6    -0.131349216915E+04    0.10708E-02   -0.19740E-03  1950   0.212E-01    0.211E-01
DAV:   7    -0.131349177626E+04    0.39289E-03   -0.17372E-03  1905   0.155E-01    0.112E-01
DAV:   8    -0.131349174155E+04    0.34709E-04   -0.12070E-03  1470   0.802E-02
   1 F= -.13134917E+04 E0= -.13134917E+04  d E =-.128281E-16  mag=     1.0000

  free  energy   TOTEN  =     -1313.49174155 eV
  energy  without entropy=    -1313.49174155  energy(sigma->0) =    -1313.49174155
```

It has 1 electron more than the nominal charges would give. It started from the perfect crystal's positions, with the bonds round one or two ions bent to hold the extra charge, slightly shaken. In 20 steps F fell by 0.85 eV, E0 ended at −1313.4917 eV, and the largest force ended at 0.054 eV/Å. The cell's moment is 1.00 μB. The relaxation and the second sampling of k took 16 min of wall time on 60 CPU cores.

Its atoms are Cl 1 to 48, K 49 to 50, Zn 51 to 62, Cs 63 to 74, Au 75 to 83 and Tl 84. These are the relaxed atoms nearest to the defect, and any others that moved far or hold much spin, with the moments that VASP found in their spheres.

| Atom | From the defect (Å) | Offset x, y, z (Å) | Moved (Å) | Moment (μB) |
|---|---|---|---|---|
| Au79 (the defect's) | 0.00 | 0.00 0.00 0.00 | 0.65 | 0.14 |
| Cl39 | 2.40 | −2.03 −0.40 1.21 | 0.29 | 0.04 |
| Au77 | 2.55 | 2.18 0.48 −1.23 | 1.38 | 0.31 |
| Cl13 | 3.38 | 1.10 −0.10 3.19 | 0.47 | 0.00 |
| Cl16 | 3.41 | 1.13 3.20 0.31 | 0.23 | 0.03 |
| Zn58 | 3.47 | −1.03 −0.78 3.22 | 0.26 | 0.00 |
| Cl29 | 3.54 | −2.70 1.82 −1.39 | 0.54 | 0.00 |
| Cl42 | 3.70 | −1.04 −3.55 −0.23 | 0.18 | 0.00 |
| Au83 | 3.73 | −0.76 3.30 1.57 | 0.08 | 0.00 |
| Cs70 | 3.80 | −2.66 −1.45 −2.30 | 0.23 | 0.00 |
| Cl9 | 3.87 | 0.59 −0.77 −3.74 | 0.22 | 0.03 |
| Cs72 | 3.99 | 1.92 −3.16 1.51 | 0.30 | 0.00 |
| Cl11 | 4.03 | 3.92 −0.87 −0.34 | 0.17 | 0.14 |
| Cl12 | 4.64 | 2.26 −3.55 −1.95 | 0.14 | 0.00 |
| Cl7 | 4.80 | 2.84 2.51 −2.96 | 0.30 | 0.01 |
| Cs65 | 4.83 | −0.41 3.93 −2.79 | 0.50 | 0.00 |
| Au80 | 5.34 | −3.58 1.87 −3.49 | 0.38 | 0.00 |

These pairs are much closer than any of their kind in the perfect crystal: Au–Au at 2.55 Å.

VASP's levels round the last filled one were these, in eV.

```
 spin component 1
 k-point     1 :       0.2300   -0.2300    0.2500
  band No.  band energies     occupation
    353      -0.2060      1.00000
    354      -0.1657      1.00000
    355      -0.1173      1.00000
    356       0.0718      1.00000
    357       0.1319      1.00000
    358       1.2374      1.00000
    359       3.5553      0.00000
    360       3.8353      0.00000
    361       3.9810      0.00000
    362       4.1319      0.00000
    363       4.2327      0.00000
    364       4.2957      0.00000
 spin component 2
 k-point     1 :       0.2300   -0.2300    0.2500
  band No.  band energies     occupation
    352      -0.2500      1.00000
    353      -0.1636      1.00000
    354      -0.1254      1.00000
    355      -0.1016      1.00000
    356       0.1438      1.00000
    357       0.2493      1.00000
    358       1.9691      0.00000
    359       3.5625      0.00000
    360       3.8460      0.00000
    361       3.9846      0.00000
    362       4.1411      0.00000
    363       4.2488      0.00000
```

The mean potential at the atoms differs from the perfect cell's so that +0.037 eV is added to each, and the perfect cell's highest filled level, −0.091 eV, is taken away. The shares are from VASP's projections on the atoms.

| Spin | Band | Level (eV) | Filling | Atoms spanned | Largest shares |
|---|---|---|---|---|---|
| up | 356 | 0.20 | 1.00 | 3.7 | Au79 47%, Au77 20%, Cl29 4% |
| up | 357 | 0.26 | 1.00 | 3.3 | Au79 42%, Au77 35%, Cl11 7% |
| up | 358 | 1.36 | 1.00 | 4.2 | Au77 41%, Au79 20%, Cl11 16% |
| up | 359 | 3.68 | 0.00 | 18.4 | Au81 13%, Au78 9%, Au82 8% |
| down | 356 | 0.27 | 1.00 | 3.5 | Au79 43%, Au77 31%, Cl11 6% |
| down | 357 | 0.38 | 1.00 | 3.2 | Au79 49%, Au77 26%, Cl7 4% |
| down | 358 | 2.10 | 0.00 | 3.7 | Au77 44%, Au79 22%, Cl11 16% |

VASP's potentials at the atoms were these, in eV.

```
       1 -97.5722       2 -97.3404       3 -97.3734       4 -97.2776       5 -97.5386
       6 -98.4268       7 -97.7773       8 -97.4146       9 -97.2897      10 -97.3540
      11 -97.0402      12 -98.2953      13 -97.1924      14 -97.1624      15 -97.1988
      16 -97.4436      17 -97.1927      18 -97.5883      19 -98.2113      20 -98.6437
      21 -98.2024      22 -98.1728      23 -97.9626      24 -97.2881      25 -97.6243
      26 -97.3260      27 -97.3510      28 -97.3681      29 -97.4206      30 -98.5568
      31 -98.8109      32 -97.5587      33 -97.4438      34 -97.4261      35 -97.7657
      36 -98.1538      37 -97.4122      38 -97.2249      39 -97.9616      40 -97.7950
      41 -97.3309      42 -97.5305      43 -98.1428      44 -98.6030      45 -98.1681
      46 -98.2035      47 -98.0515      48 -97.3501      49 -15.3123      50 -15.4245
      51 -43.5436      52 -43.2234      53 -43.3954      54 -43.6987      55 -43.4639
      56 -43.4230      57 -43.8149      58 -43.2893      59 -43.4016      60 -43.6410
      61 -43.5092      62 -43.3792      63 -54.7657      64 -54.5181      65 -54.7980
      66 -54.7333      67 -54.8516      68 -54.6636      69 -54.7333      70 -54.6208
      71 -54.8468      72 -54.6449      73 -54.8533      74 -54.9666      75 -76.5141
      76 -76.6838      77 -76.2432      78 -76.8023      79 -75.7097      80 -76.7019
      81 -76.7210      82 -77.0587      83 -76.6743      84 -93.7374
```

The point-charge model gives +0.246 eV for the images. Beyond 6.78 Å the 38 far atoms' potentials differ from the model's by −0.008 V, with a scatter of 0.046 V. So E_corr = 0.246 − (−1)(−0.008) = +0.238 eV.

E_defect − E_perfect = −1313.4917 − (−1320.6135) = 7.122 eV.

With the second sampling of k the same atoms gave this.

```
   1 F= -.13134949E+04 E0= -.13134949E+04  d E =-.607631E-20  mag=     1.0000
```

There the difference is −1313.4949 − (−1320.6149) = 7.120 eV. The error bar is √(0.002² + 0.046² + 0.003²), which is rounded to 0.05 eV.

Against the pure elements, with E_F = 0, E_f = 7.122 + (0.238) + (−52.817) − (−50.386) + (−1)(−0.590) = 5.52 ± 0.05 eV. It becomes 5.52 + (−1.78) − (0.04) = 3.69 eV when fixed by the rival phases.

##### Charge −1, another start, from the atoms of charge 0

VASP printed this energy after each step of the relaxation, in eV, and then these last iterations.

```
   1 F= -.13123415E+04 E0= -.13123415E+04  d E =-.597041E-06  mag=     1.0000
   1 F= -.13127243E+04 E0= -.13127243E+04  d E =-.131272E+04  mag=     1.0000
   2 F= -.13128728E+04 E0= -.13128728E+04  d E =-.131287E+04  mag=     1.0000
   3 F= -.13130566E+04 E0= -.13130566E+04  d E =-.131306E+04  mag=     1.0000
   4 F= -.13131587E+04 E0= -.13131587E+04  d E =-.131316E+04  mag=     1.0000
   5 F= -.13132389E+04 E0= -.13132389E+04  d E =-.131324E+04  mag=     1.0000
   6 F= -.13132819E+04 E0= -.13132819E+04  d E =-.131328E+04  mag=     1.0000
   7 F= -.13133131E+04 E0= -.13133131E+04  d E =-.131331E+04  mag=     1.0000
   8 F= -.13133300E+04 E0= -.13133300E+04  d E =-.131333E+04  mag=     1.0000
   9 F= -.13133583E+04 E0= -.13133583E+04  d E =-.131336E+04  mag=     1.0000
  10 F= -.13133775E+04 E0= -.13133775E+04  d E =-.131338E+04  mag=     1.0000
  11 F= -.13133898E+04 E0= -.13133898E+04  d E =-.131339E+04  mag=     1.0000
  12 F= -.13134034E+04 E0= -.13134034E+04  d E =-.131340E+04  mag=     1.0000
  13 F= -.13134066E+04 E0= -.13134066E+04  d E =-.131341E+04  mag=     1.0000
  14 F= -.13134208E+04 E0= -.13134208E+04  d E =-.131342E+04  mag=     1.0000
  15 F= -.13134247E+04 E0= -.13134247E+04  d E =-.131342E+04  mag=     1.0000
  16 F= -.13134300E+04 E0= -.13134300E+04  d E =-.131343E+04  mag=     1.0000
  17 F= -.13134216E+04 E0= -.13134216E+04  d E =-.131342E+04  mag=     1.0000
  18 F= -.13134384E+04 E0= -.13134384E+04  d E =-.131344E+04  mag=     1.0000
  19 F= -.13134403E+04 E0= -.13134403E+04  d E =-.131344E+04  mag=     1.0000
  20 F= -.13134466E+04 E0= -.13134466E+04  d E =-.131345E+04  mag=     1.0000
  21 F= -.13134492E+04 E0= -.13134492E+04  d E =-.131345E+04  mag=     1.0000
   1 F= -.13134509E+04 E0= -.13134509E+04  d E =-.254619E-22  mag=     1.0000
   1 F= -.13134410E+04 E0= -.13134410E+04  d E =-.764786E-25  mag=     1.0000
   1 F= -.13134532E+04 E0= -.13134532E+04  d E =-.880061E-25  mag=     1.0000

       N       E                     dE             d eps       ncg     rms          rms(c)
...
DAV:   8    -0.131345506642E+04    0.18338E-02   -0.12013E-02  1755   0.264E-01    0.383E-01
DAV:   9    -0.131345468844E+04    0.37798E-03   -0.97563E-03  1695   0.187E-01    0.180E-01
DAV:  10    -0.131345382146E+04    0.86698E-03   -0.12634E-03  1740   0.242E-01    0.979E-02
DAV:  11    -0.131345325328E+04    0.56817E-03   -0.16961E-03  1650   0.180E-01    0.795E-02
DAV:  12    -0.131345320056E+04    0.52727E-04   -0.17105E-03  1620   0.110E-01    0.770E-02
DAV:  13    -0.131345318295E+04    0.17609E-04   -0.28179E-04   900   0.688E-02
   1 F= -.13134532E+04 E0= -.13134532E+04  d E =-.880061E-25  mag=     1.0000

  free  energy   TOTEN  =     -1313.45318295 eV
  energy  without entropy=    -1313.45318295  energy(sigma->0) =    -1313.45318295
```

It has 1 electron more than the nominal charges would give. It started from an earlier relaxed structure of charge 0, whose atoms had ended in other places. In 25 steps F fell by 1.11 eV, E0 ended at −1313.4532 eV, and the largest force ended at 0.032 eV/Å. The cell's moment is 1.00 μB. The relaxation and the second sampling of k took 24 min of wall time on 60 CPU cores.

Its atoms are Cl 1 to 48, K 49 to 50, Zn 51 to 62, Cs 63 to 74, Au 75 to 83 and Tl 84. These are the relaxed atoms nearest to the defect, and any others that moved far or hold much spin, with the moments that VASP found in their spheres.

| Atom | From the defect (Å) | Offset x, y, z (Å) | Moved (Å) | Moment (μB) |
|---|---|---|---|---|
| Au79 (the defect's) | 0.00 | 0.00 0.00 0.00 | 1.64 | 0.12 |
| Cl16 | 2.30 | 1.71 1.48 −0.40 | 0.67 | 0.04 |
| Cl39 | 2.36 | −1.54 −1.74 0.41 | 0.57 | 0.03 |
| Au83 | 2.69 | −1.56 1.85 1.18 | 0.90 | 0.23 |
| Cl13 | 3.29 | 1.37 −1.68 2.48 | 0.45 | 0.00 |
| Cl29 | 3.45 | −2.68 0.41 −2.14 | 0.57 | 0.00 |
| Zn58 | 3.50 | −0.77 −2.32 2.51 | 0.37 | 0.00 |
| Cs65 | 4.10 | −0.25 2.45 −3.28 | 0.66 | 0.00 |
| Au77 | 4.35 | 3.55 −0.43 −2.46 | 0.16 | 0.00 |
| Cl9 | 4.54 | 0.82 −1.96 −4.01 | 0.24 | 0.00 |
| Au81 | 4.61 | −2.69 3.72 −0.45 | 0.09 | 0.10 |
| Cl11 | 4.65 | 3.96 −2.18 −1.08 | 0.16 | 0.00 |
| Cl44 | 4.77 | −2.43 2.01 3.58 | 1.07 | 0.09 |
| Cl38 | 4.80 | −2.04 −1.44 4.09 | 0.25 | 0.00 |
| Cs74 | 4.96 | −4.62 −0.30 1.79 | 0.41 | 0.00 |
| Zn60 | 5.98 | −2.85 4.20 3.15 | 0.33 | 0.00 |
| Cl23 | 6.68 | 2.35 −3.93 4.86 | 0.42 | 0.00 |
| Cl28 | 7.35 | −1.74 −3.77 −6.07 | 0.31 | 0.00 |
| Cl45 | 7.89 | −3.78 4.40 5.35 | 0.55 | 0.00 |
| Cl4 | 8.75 | −1.62 6.04 −6.11 | 0.38 | 0.00 |

VASP's levels round the last filled one were these, in eV.

```
 spin component 1
 k-point     1 :       0.2300   -0.2300    0.2500
  band No.  band energies     occupation
    353      -0.2746      1.00000
    354      -0.1908      1.00000
    355      -0.1445      1.00000
    356      -0.1224      1.00000
    357       0.0185      1.00000
    358       1.7874      1.00000
    359       3.6244      0.00000
    360       3.6776      0.00000
    361       3.9424      0.00000
    362       4.0722      0.00000
    363       4.2308      0.00000
    364       4.3583      0.00000
 spin component 2
 k-point     1 :       0.2300   -0.2300    0.2500
  band No.  band energies     occupation
    352      -0.3475      1.00000
    353      -0.2613      1.00000
    354      -0.1837      1.00000
    355      -0.1330      1.00000
    356       0.0951      1.00000
    357       0.2234      1.00000
    358       2.2510      0.00000
    359       3.6531      0.00000
    360       3.7832      0.00000
    361       3.9616      0.00000
    362       4.0821      0.00000
    363       4.2558      0.00000
```

The mean potential at the atoms differs from the perfect cell's so that +0.025 eV is added to each, and the perfect cell's highest filled level, −0.091 eV, is taken away. The shares are from VASP's projections on the atoms.

| Spin | Band | Level (eV) | Filling | Atoms spanned | Largest shares |
|---|---|---|---|---|---|
| up | 357 | 0.13 | 1.00 | 3.5 | Au83 45%, Au81 24%, Au79 13% |
| up | 358 | 1.90 | 1.00 | 5.4 | Au83 32%, Au79 19%, Au81 17% |
| up | 359 | 3.74 | 0.00 | 16.1 | Au78 14%, Au81 13%, Au82 9% |
| down | 356 | 0.21 | 1.00 | 2.9 | Au83 53%, Au79 21%, Au81 10% |
| down | 357 | 0.34 | 1.00 | 2.9 | Au83 51%, Au81 27%, Au79 9% |
| down | 358 | 2.37 | 0.00 | 5.2 | Au83 34%, Au79 18%, Au81 15% |

VASP's potentials at the atoms were these, in eV.

```
       1 -97.5294       2 -97.3596       3 -97.3518       4 -97.2272       5 -97.5009
       6 -98.5915       7 -98.6639       8 -97.5499       9 -97.2130      10 -97.3315
      11 -97.4075      12 -98.1886      13 -97.3069      14 -97.0846      15 -97.1574
      16 -97.4392      17 -97.1071      18 -97.4696      19 -98.2769      20 -98.6359
      21 -98.2313      22 -98.0790      23 -97.9783      24 -97.2771      25 -97.5514
      26 -97.3088      27 -97.2950      28 -97.2725      29 -97.4612      30 -98.4148
      31 -98.7996      32 -97.5870      33 -97.3830      34 -97.3908      35 -97.7488
      36 -98.3268      37 -97.3075      38 -97.2880      39 -98.2942      40 -97.8207
      41 -97.3845      42 -97.5825      43 -97.9530      44 -97.8564      45 -97.8852
      46 -98.2031      47 -98.0708      48 -97.2738      49 -15.4280      50 -15.3886
      51 -43.7979      52 -43.1225      53 -43.3560      54 -43.7204      55 -43.3991
      56 -43.4335      57 -43.7865      58 -43.4342      59 -43.3712      60 -43.4226
      61 -43.5042      62 -43.3254      63 -54.6702      64 -54.5150      65 -54.8592
      66 -54.8120      67 -54.7928      68 -54.6977      69 -54.7839      70 -54.5922
      71 -54.8443      72 -54.7221      73 -54.7908      74 -54.9245      75 -76.5167
      76 -76.7891      77 -76.4975      78 -76.8539      79 -76.7282      80 -76.6187
      81 -76.6047      82 -76.9805      83 -75.7880      84 -93.6959
```

The point-charge model gives +0.246 eV for the images. Beyond 6.78 Å the 41 far atoms' potentials differ from the model's by −0.040 V, with a scatter of 0.075 V. So E_corr = 0.246 − (−1)(−0.040) = +0.206 eV.

E_defect − E_perfect = −1313.4532 − (−1320.6135) = 7.160 eV.

With the second sampling of k the same atoms gave this.

```
   1 F= -.13134519E+04 E0= -.13134519E+04  d E =-.409949E-13  mag=     1.0000
```

There the difference is −1313.4519 − (−1320.6149) = 7.163 eV. The error bar is √(0.003² + 0.075² + 0.002²), which is rounded to 0.08 eV.

Against the pure elements, with E_F = 0, E_f = 7.160 + (0.206) + (−52.817) − (−50.386) + (−1)(−0.590) = 5.52 ± 0.08 eV. It becomes 5.52 + (−1.78) − (0.04) = 3.70 eV when fixed by the rival phases. The first start shown for this charge has a formation energy lower by 0.007 eV, and that one counts.

##### Charge −2

VASP printed this energy after each step of the relaxation, in eV, and then these last iterations.

```
   1 F= -.13094895E+04 E0= -.13094895E+04  d E =-.431737E-16  mag=     0.0001
   1 F= -.13102942E+04 E0= -.13102942E+04  d E =-.131029E+04  mag=     0.0000
   2 F= -.13106559E+04 E0= -.13106559E+04  d E =-.131066E+04  mag=    -0.0000
   3 F= -.13109097E+04 E0= -.13109097E+04  d E =-.131091E+04  mag=     0.0000
   4 F= -.13110786E+04 E0= -.13110786E+04  d E =-.131108E+04  mag=     0.0000
   5 F= -.13112229E+04 E0= -.13112229E+04  d E =-.131122E+04  mag=     0.0000
   6 F= -.13113681E+04 E0= -.13113681E+04  d E =-.131137E+04  mag=    -0.0000
   7 F= -.13114520E+04 E0= -.13114520E+04  d E =-.131145E+04  mag=    -0.0000
   8 F= -.13115616E+04 E0= -.13115616E+04  d E =-.131156E+04  mag=     0.0000
   9 F= -.13117338E+04 E0= -.13117338E+04  d E =-.131173E+04  mag=    -0.0000
  10 F= -.13118526E+04 E0= -.13118526E+04  d E =-.131185E+04  mag=     0.0000
  11 F= -.13120008E+04 E0= -.13120008E+04  d E =-.131200E+04  mag=    -0.0000
  12 F= -.13120706E+04 E0= -.13120706E+04  d E =-.131207E+04  mag=     0.0000
  13 F= -.13120523E+04 E0= -.13120523E+04  d E =-.131205E+04  mag=    -0.0000
  14 F= -.13121377E+04 E0= -.13121377E+04  d E =-.131214E+04  mag=     0.0000
  15 F= -.13121519E+04 E0= -.13121519E+04  d E =-.131215E+04  mag=     0.0000
  16 F= -.13121671E+04 E0= -.13121671E+04  d E =-.131217E+04  mag=    -0.0000
  17 F= -.13121782E+04 E0= -.13121782E+04  d E =-.131218E+04  mag=     0.0000
  18 F= -.13121884E+04 E0= -.13121884E+04  d E =-.131219E+04  mag=     0.0000
  19 F= -.13121950E+04 E0= -.13121950E+04  d E =-.131220E+04  mag=    -0.0000
  20 F= -.13121995E+04 E0= -.13121995E+04  d E =-.131220E+04  mag=    -0.0000
  21 F= -.13122028E+04 E0= -.13122028E+04  d E =-.131220E+04  mag=     0.0000
   1 F= -.13122054E+04 E0= -.13122054E+04  d E =-.158128E-33  mag=     0.0000
   1 F= -.13122051E+04 E0= -.13122051E+04  d E =-.100967E-31  mag=     0.0000

       N       E                     dE             d eps       ncg     rms          rms(c)
...
DAV:   8    -0.131221263203E+04    0.21023E-02   -0.19899E-02  1800   0.338E-01    0.368E-01
DAV:   9    -0.131220986594E+04    0.27661E-02   -0.73188E-03  2250   0.435E-01    0.161E-01
DAV:  10    -0.131220626277E+04    0.36032E-02   -0.48801E-03  2370   0.594E-01    0.159E-01
DAV:  11    -0.131220510069E+04    0.11621E-02   -0.78706E-03  2010   0.300E-01    0.152E-01
DAV:  12    -0.131220515130E+04   -0.50609E-04   -0.42060E-03  1800   0.169E-01    0.123E-01
DAV:  13    -0.131220505014E+04    0.10116E-03   -0.40056E-04  1050   0.137E-01
   1 F= -.13122051E+04 E0= -.13122051E+04  d E =-.100967E-31  mag=     0.0000

  free  energy   TOTEN  =     -1312.20505014 eV
  energy  without entropy=    -1312.20505014  energy(sigma->0) =    -1312.20505014
```

It has 2 electrons more than the nominal charges would give. It started from the perfect crystal's positions, with the bonds round one or two ions bent to hold the extra charge, slightly shaken. In 24 steps F fell by 2.72 eV, E0 ended at −1312.2051 eV, and the largest force ended at 0.086 eV/Å. The cell's moment is 0.00 μB. The relaxation and the second sampling of k took 37 min of wall time on 60 CPU cores.

Its atoms are Cl 1 to 48, K 49 to 50, Zn 51 to 62, Cs 63 to 74, Au 75 to 83 and Tl 84. These are the relaxed atoms nearest to the defect, and any others that moved far or hold much spin, with the moments that VASP found in their spheres.

| Atom | From the defect (Å) | Offset x, y, z (Å) | Moved (Å) | Moment (μB) |
|---|---|---|---|---|
| Au79 (the defect's) | 0.00 | 0.00 0.00 0.00 | 0.98 | 0.00 |
| Au77 | 2.49 | 2.35 −0.32 −0.75 | 2.11 | 0.00 |
| Cl39 | 2.50 | −2.10 −0.47 1.27 | 0.43 | 0.00 |
| Zn58 | 3.27 | −0.81 −0.85 3.06 | 0.18 | 0.00 |
| Au83 | 3.29 | −0.14 2.88 1.58 | 0.45 | 0.00 |
| Cl29 | 3.44 | −2.67 1.64 −1.41 | 0.88 | 0.00 |
| Cl13 | 3.49 | 1.36 −0.30 3.20 | 0.58 | 0.00 |
| Cl16 | 3.55 | 1.91 2.93 0.59 | 0.79 | 0.00 |
| Cs70 | 3.63 | −2.24 −1.58 −2.37 | 0.28 | 0.00 |
| Cl42 | 3.70 | −0.61 −3.63 −0.31 | 0.14 | 0.00 |
| Cs65 | 3.80 | 0.29 2.88 −2.45 | 1.54 | 0.00 |
| Cl9 | 4.17 | 0.97 −0.86 −3.96 | 0.33 | 0.00 |
| Cs72 | 4.18 | 2.30 −3.20 1.39 | 0.41 | 0.00 |
| Cl44 | 4.67 | −2.11 3.10 2.80 | 0.26 | 0.00 |
| Cl11 | 4.79 | 4.62 −1.00 −0.80 | 0.56 | 0.00 |
| Cs68 | 5.13 | 4.59 0.75 2.17 | 0.42 | 0.00 |
| Cl7 | 5.18 | 3.52 2.22 −3.08 | 0.58 | 0.00 |
| Au80 | 5.18 | −3.33 1.69 −3.59 | 0.50 | 0.00 |
| Cs74 | 5.50 | −4.91 0.93 2.30 | 0.36 | 0.00 |
| Cl18 | 5.86 | −0.51 5.82 −0.47 | 0.40 | 0.00 |
| Cl30 | 6.22 | −4.72 4.06 0.08 | 0.38 | 0.00 |
| Zn51 | 6.33 | 4.43 3.98 −2.14 | 0.30 | 0.00 |
| Cl36 | 6.61 | 2.75 5.66 −1.99 | 0.32 | 0.00 |
| Cs64 | 7.86 | 7.25 −1.71 −2.53 | 0.32 | 0.00 |

These pairs are much closer than any of their kind in the perfect crystal: Au–Au at 2.49 Å.

VASP's levels round the last filled one were these, in eV. The second spin's were the same.

```
 spin component 1
 k-point     1 :       0.2300   -0.2300    0.2500
  band No.  band energies     occupation
    353      -0.0437      1.00000
    354       0.0376      1.00000
    355       0.5827      1.00000
    356       0.6527      1.00000
    357       0.7572      1.00000
    358       1.0325      1.00000
    359       3.5268      0.00000
    360       3.7910      0.00000
    361       3.9365      0.00000
    362       4.0894      0.00000
    363       4.1880      0.00000
    364       4.3054      0.00000
```

The mean potential at the atoms differs from the perfect cell's so that +0.029 eV is added to each, and the perfect cell's highest filled level, −0.091 eV, is taken away. The shares are from VASP's projections on the atoms.

| Band | Level (eV) | Filling | Atoms spanned | Largest shares |
|---|---|---|---|---|
| 354 | 0.16 | 1.00 | 3 | Au77 42%, Au79 39%, Au83 5% |
| 355 | 0.70 | 1.00 | 2.6 | Au77 54%, Au79 31%, Cl11 7% |
| 356 | 0.77 | 1.00 | 2.7 | Au77 49%, Au79 33%, Cl11 12% |
| 357 | 0.88 | 1.00 | 2.6 | Au77 47%, Au79 39%, Cl11 6% |
| 358 | 1.15 | 1.00 | 4.3 | Au79 36%, Au77 29%, Cl11 11% |
| 359 | 3.65 | 0.00 | 16.6 | Au82 13%, Au78 13%, Au76 7% |

VASP's potentials at the atoms were these, in eV.

```
       1 -97.5980       2 -97.3031       3 -97.3691       4 -97.3042       5 -97.5911
       6 -98.4193       7 -97.1856       8 -97.4304       9 -97.2039      10 -97.2965
      11 -96.4080      12 -98.3113      13 -97.1322      14 -97.2457      15 -97.2609
      16 -97.2988      17 -97.2041      18 -97.6251      19 -98.1388      20 -98.7083
      21 -98.2489      22 -98.0660      23 -97.9808      24 -97.2812      25 -97.7453
      26 -97.4134      27 -97.4023      28 -97.3963      29 -97.5586      30 -98.5970
      31 -98.8910      32 -97.5920      33 -97.5422      34 -97.4829      35 -97.8114
      36 -98.1306      37 -97.5219      38 -97.0353      39 -97.6024      40 -97.9314
      41 -97.2885      42 -97.5907      43 -98.2254      44 -98.6211      45 -98.2236
      46 -98.2021      47 -98.0660      48 -97.3940      49 -15.3222      50 -15.5422
      51 -43.4226      52 -43.3082      53 -43.3984      54 -43.7140      55 -43.4516
      56 -43.4430      57 -43.8757      58 -43.2147      59 -43.4436      60 -43.7107
      61 -43.5636      62 -43.4331      63 -54.8624      64 -54.4421      65 -54.6842
      66 -54.7261      67 -54.9242      68 -54.7477      69 -54.7994      70 -54.6858
      71 -54.9478      72 -54.6273      73 -54.8430      74 -55.0110      75 -76.4802
      76 -76.7956      77 -75.1926      78 -76.9670      79 -75.2952      80 -76.8170
      81 -76.6784      82 -77.1332      83 -76.6217      84 -93.8413
```

The point-charge model gives +0.984 eV for the images. Beyond 6.78 Å the 38 far atoms' potentials differ from the model's by −0.041 V, with a scatter of 0.090 V. So E_corr = 0.984 − (−2)(−0.041) = +0.903 eV.

E_defect − E_perfect = −1312.2051 − (−1320.6135) = 8.408 eV.

With the second sampling of k the same atoms gave this.

```
   1 F= -.13122082E+04 E0= -.13122082E+04  d E =-.162671E-22  mag=     0.0000
```

There the difference is −1312.2082 − (−1320.6149) = 8.407 eV. The error bar is √(0.002² + 0.180² + 0.006²), which is rounded to 0.18 eV.

Against the pure elements, with E_F = 0, E_f = 8.408 + (0.903) + (−52.817) − (−50.386) + (−2)(−0.590) = 8.06 ± 0.18 eV. It becomes 8.06 + (−1.78) − (0.04) = 6.23 eV when fixed by the rival phases.

##### Its transition levels

Its lowest states cross where E_F = (8.06 − (2.38))/2 = 2.84 eV, from 0 to −2.

#### The Au-on-Zn antisite, on site Zn4

##### Charge +1, started with one Tl oxidised by two

VASP printed this energy after each step of the relaxation, in eV, and then these last iterations.

```
   1 F= -.13576481E+04 E0= -.13576402E+04  d E =-.157785E-01
   1 F= -.13589934E+04 E0= -.13589863E+04  d E =-.135899E+04
   2 F= -.13592170E+04 E0= -.13592159E+04  d E =-.135922E+04
   3 F= -.13592750E+04 E0= -.13592750E+04  d E =-.135928E+04
   4 F= -.13593537E+04 E0= -.13593529E+04  d E =-.135935E+04
   5 F= -.13593127E+04 E0= -.13593127E+04  d E =-.135931E+04
   6 F= -.13593868E+04 E0= -.13593868E+04  d E =-.135939E+04
   7 F= -.13594373E+04 E0= -.13594373E+04  d E =-.135944E+04
   8 F= -.13594727E+04 E0= -.13594727E+04  d E =-.135947E+04
   9 F= -.13594902E+04 E0= -.13594902E+04  d E =-.135949E+04
  10 F= -.13595029E+04 E0= -.13595029E+04  d E =-.135950E+04
  11 F= -.13595089E+04 E0= -.13595089E+04  d E =-.135951E+04
  12 F= -.13595154E+04 E0= -.13595154E+04  d E =-.135952E+04
  13 F= -.13595170E+04 E0= -.13595170E+04  d E =-.135952E+04
  14 F= -.13595194E+04 E0= -.13595194E+04  d E =-.135952E+04
  15 F= -.13595194E+04 E0= -.13595194E+04  d E =-.135952E+04
   1 F= -.13595201E+04 E0= -.13595201E+04  d E =-.355628E-13
   1 F= -.13595047E+04 E0= -.13595047E+04  d E =-.327350E-12
   1 F= -.13595208E+04 E0= -.13595208E+04  d E =-.106390E-12

       N       E                     dE             d eps       ncg     rms          rms(c)
...
DAV:   8    -0.135952177089E+04    0.27534E-02   -0.23137E-02   864   0.351E-01    0.624E-01
DAV:   9    -0.135952142833E+04    0.34256E-03   -0.20575E-02   768   0.227E-01    0.224E-01
DAV:  10    -0.135952120353E+04    0.22480E-03   -0.20771E-03   896   0.179E-01    0.128E-01
DAV:  11    -0.135952096606E+04    0.23747E-03   -0.10495E-03   696   0.131E-01    0.938E-02
DAV:  12    -0.135952079408E+04    0.17198E-03   -0.11243E-03   720   0.972E-02    0.468E-02
DAV:  13    -0.135952084581E+04   -0.51730E-04   -0.69756E-04   536   0.507E-02
   1 F= -.13595208E+04 E0= -.13595208E+04  d E =-.106390E-12

  free  energy   TOTEN  =     -1359.52084581 eV
  energy  without entropy=    -1359.52084581  energy(sigma->0) =    -1359.52084581
```

It has 2 holes more than the nominal charges would give. It started from the atoms of charge 0, with that cation's neighbours drawn in. In 19 steps F fell by 1.87 eV, E0 ended at −1359.5209 eV, and the largest force ended at 0.032 eV/Å. Its electrons are even in number, and this run had no unpaired spins. The relaxation and the second sampling of k took 49 min of wall time on 16 CPU cores.

Its atoms are Cl 1 to 48, K 49 to 50, Zn 51 to 61, Cs 62 to 73, Au 74 to 82 and Tl 83 to 84. These are the relaxed atoms nearest to the defect, and any others that moved far.

| Atom | From the defect (Å) | Offset x, y, z (Å) | Moved (Å) |
|---|---|---|---|
| Au74 (the defect's) | 0.00 | 0.00 0.00 0.00 | 0.90 |
| Cl41 | 2.28 | −1.06 1.97 −0.41 | 0.13 |
| Cl20 | 2.33 | 1.00 −2.07 0.32 | 0.41 |
| Cl21 | 2.46 | −0.46 0.07 2.42 | 0.45 |
| Au76 | 2.60 | 0.02 −0.19 −2.59 | 0.51 |
| Cl19 | 3.01 | 2.48 1.54 0.77 | 0.09 |
| Cl6 | 3.40 | −2.01 −1.31 −2.41 | 0.53 |
| Cl42 | 3.58 | 2.03 0.89 −2.81 | 0.52 |
| Au78 | 3.61 | 2.71 −2.07 −1.20 | 0.34 |
| Cl2 | 3.81 | −3.45 −1.32 0.94 | 0.15 |
| Zn55 | 3.86 | −2.83 0.00 2.62 | 0.14 |
| Zn57 | 4.39 | 2.25 3.76 0.29 | 0.14 |
| Cs65 | 4.64 | −4.32 1.24 −1.14 | 0.13 |
| Cs67 | 4.80 | −1.77 −4.47 −0.07 | 0.24 |
| Cl8 | 5.12 | −0.46 −0.02 −5.10 | 0.94 |
| Zn51 | 5.34 | −2.57 −0.77 −4.62 | 0.41 |

VASP's levels round the last filled one were these, in eV.

```
 k-point     1 :       0.2300   -0.2300    0.2500
  band No.  band energies     occupation
    352      -0.4188      2.00000
    353      -0.3385      2.00000
    354      -0.2880      2.00000
    355      -0.2373      2.00000
    356      -0.1785      2.00000
    357       0.0726      2.00000
    358       0.3334      0.00000
    359       3.1177      0.00000
    360       3.7109      0.00000
    361       3.9109      0.00000
    362       4.0250      0.00000
    363       4.2097      0.00000
```

The mean potential at the atoms differs from the perfect cell's so that −0.015 eV is added to each, and the perfect cell's highest filled level, −0.091 eV, is taken away. The shares are from VASP's projections on the atoms.

| Band | Level (eV) | Filling | Atoms spanned | Largest shares |
|---|---|---|---|---|
| 357 | 0.15 | 1.00 | 3.9 | Au80 41%, Au82 28%, Cl18 6% |
| 358 | 0.41 | 0.00 | 5.9 | Au74 29%, Au76 25%, Cl21 9% |
| 359 | 3.19 | 0.00 | 6.9 | Au76 25%, Au74 21%, Cl42 10% |

VASP's potentials at the atoms were these, in eV.

```
       1 -97.5381       2 -97.2117       3 -97.1857       4 -97.1519       5 -97.5103
       6 -99.1762       7 -98.9996       8 -98.6615       9 -97.2028      10 -97.1751
      11 -97.5868      12 -98.0997      13 -96.9637      14 -97.0474      15 -96.9921
      16 -97.7865      17 -97.0665      18 -97.4264      19 -96.9308      20 -99.3737
      21 -98.4459      22 -97.9886      23 -97.7891      24 -97.1349      25 -97.3521
      26 -97.0575      27 -97.0962      28 -97.1671      29 -97.3088      30 -98.3387
      31 -98.6297      32 -97.3180      33 -97.3207      34 -97.3050      35 -97.6031
      36 -98.3821      37 -97.2069      38 -96.7163      39 -96.8351      40 -97.8634
      41 -97.9766      42 -98.1464      43 -97.9399      44 -98.3839      45 -97.8961
      46 -98.1197      47 -97.8611      48 -97.0858      49 -15.2138      50 -15.1719
      51 -44.2203      52 -43.0020      53 -43.1803      54 -43.2851      55 -43.2677
      56 -43.5744      57 -42.6196      58 -43.2088      59 -43.3865      60 -43.4421
      61 -43.1013      62 -54.4158      63 -54.4529      64 -54.5787      65 -54.6717
      66 -54.6169      67 -54.5451      68 -54.5769      69 -54.5491      70 -54.7751
      71 -54.5425      72 -54.5738      73 -54.5125      74 -78.9266      75 -76.6923
      76 -78.8935      77 -76.9678      78 -76.9790      79 -76.4405      80 -76.5532
      81 -76.8420      82 -76.6705      83 -93.4872      84 -93.6786
```

The point-charge model gives +0.246 eV for the images. Beyond 6.78 Å the 41 far atoms' potentials differ from the model's by −0.018 V, with a scatter of 0.079 V. So E_corr = 0.246 − (+1)(−0.018) = +0.264 eV.

E_defect − E_perfect = −1359.5209 − (−1320.6135) = −38.907 eV.

With the second sampling of k the same atoms gave this.

```
   1 F= -.13595171E+04 E0= -.13595171E+04  d E =-.222630E-15
```

There the difference is −1359.5171 − (−1320.6149) = −38.902 eV. The error bar is √(0.005² + 0.079² + 0.001²), which is rounded to 0.08 eV.

Against the pure elements, with E_F = 0, E_f = −38.907 + (0.264) + (−8.558) − (−50.386) + (+1)(−0.590) = 2.59 ± 0.08 eV. It becomes 2.59 + (−2.70) − (0.04) = −0.15 eV when fixed by the rival phases.

Another start ended at nearly the same energy, in 70 min of wall time on 60 CPU cores.

```
1 F= -.13595184E+04 E0= -.13595184E+04  d E =-.331911E-18  mag=     0.0000
```

##### Charge 0

VASP printed this energy after each step of the relaxation, in eV, and then these last iterations.

```
   1 F= -.13590042E+04 E0= -.13590040E+04  d E =-.361319E-03  mag=     0.9998
   1 F= -.13591836E+04 E0= -.13591836E+04  d E =-.135918E+04  mag=     1.0000
   2 F= -.13592722E+04 E0= -.13592722E+04  d E =-.135927E+04  mag=     1.0000
   3 F= -.13592915E+04 E0= -.13592915E+04  d E =-.135929E+04  mag=     1.0000
   4 F= -.13593004E+04 E0= -.13593004E+04  d E =-.135930E+04  mag=     1.0000
   5 F= -.13593052E+04 E0= -.13593052E+04  d E =-.135931E+04  mag=     1.0000
   6 F= -.13593089E+04 E0= -.13593089E+04  d E =-.135931E+04  mag=     1.0000
   7 F= -.13593130E+04 E0= -.13593130E+04  d E =-.135931E+04  mag=     1.0000
   8 F= -.13593143E+04 E0= -.13593143E+04  d E =-.135931E+04  mag=     1.0000
   9 F= -.13593162E+04 E0= -.13593162E+04  d E =-.135932E+04  mag=     1.0000
  10 F= -.13593163E+04 E0= -.13593163E+04  d E =-.135932E+04  mag=     1.0000
   1 F= -.13593167E+04 E0= -.13593167E+04  d E =-.325912E-24  mag=     1.0000

       N       E                     dE             d eps       ncg     rms          rms(c)
...
DAV:   3    -0.135931500278E+04    0.11203E+00   -0.50198E-01  1620   0.111E+00    0.104E+00
DAV:   4    -0.135932007108E+04   -0.50683E-02   -0.14812E-01  1755   0.698E-01    0.103E+00
DAV:   5    -0.135931951338E+04    0.55769E-03   -0.11179E-02  1635   0.240E-01    0.502E-01
DAV:   6    -0.135931754180E+04    0.19716E-02   -0.33017E-03  1995   0.215E-01    0.207E-01
DAV:   7    -0.135931685808E+04    0.68372E-03   -0.20890E-03  1830   0.144E-01    0.122E-01
DAV:   8    -0.135931670752E+04    0.15056E-03   -0.13945E-03  1725   0.817E-02
   1 F= -.13593167E+04 E0= -.13593167E+04  d E =-.325912E-24  mag=     1.0000

  free  energy   TOTEN  =     -1359.31670752 eV
  energy  without entropy=    -1359.31670752  energy(sigma->0) =    -1359.31670752
```

It has 1 hole more than the nominal charges would give. It started from PET-MAD's structure, with the bonds round one or two ions bent to hold the extra charge, slightly shaken. In 12 steps F fell by 0.31 eV, E0 ended at −1359.3167 eV, and the largest force ended at 0.037 eV/Å. The cell's moment is 1.00 μB. The relaxation and the second sampling of k took 15 min of wall time on 60 CPU cores.

Its atoms are Cl 1 to 48, K 49 to 50, Zn 51 to 61, Cs 62 to 73, Au 74 to 82 and Tl 83 to 84. These are the relaxed atoms nearest to the defect, and any others that moved far or hold much spin, with the moments that VASP found in their spheres.

| Atom | From the defect (Å) | Offset x, y, z (Å) | Moved (Å) | Moment (μB) |
|---|---|---|---|---|
| Au74 (the defect's) | 0.00 | 0.00 0.00 0.00 | 0.74 | 0.35 |
| Cl41 | 2.30 | −1.11 1.96 −0.45 | 0.22 | 0.06 |
| Cl20 | 2.36 | 1.04 −2.09 0.31 | 0.41 | 0.04 |
| Cl21 | 2.60 | −0.55 −0.03 2.54 | 0.22 | 0.12 |
| Au76 | 2.73 | 0.28 −0.27 −2.71 | 0.28 | 0.20 |
| Cl19 | 2.99 | 2.50 1.50 0.65 | 0.14 | 0.01 |
| Cl6 | 3.54 | −1.77 −1.39 −2.73 | 0.24 | 0.02 |
| Au78 | 3.61 | 2.64 −2.07 −1.32 | 0.25 | 0.02 |
| Cl2 | 3.85 | −3.49 −1.39 0.88 | 0.13 | 0.00 |
| Zn55 | 3.87 | −2.86 −0.12 2.61 | 0.08 | 0.00 |
| Cl42 | 3.89 | 2.20 0.93 −3.07 | 0.28 | 0.03 |
| Zn57 | 4.35 | 2.26 3.71 0.15 | 0.12 | 0.00 |
| Cs65 | 4.58 | −4.25 1.10 −1.30 | 0.03 | 0.00 |
| Cs67 | 4.74 | −1.76 −4.39 −0.24 | 0.09 | 0.00 |

VASP's levels round the last filled one were these, in eV.

```
 spin component 1
 k-point     1 :       0.2300   -0.2300    0.2500
  band No.  band energies     occupation
    353      -0.3800      1.00000
    354      -0.3338      1.00000
    355      -0.3200      1.00000
    356      -0.2326      1.00000
    357      -0.0153      1.00000
    358       0.0412      1.00000
    359       3.2755      0.00000
    360       3.7286      0.00000
    361       3.9418      0.00000
    362       4.0259      0.00000
    363       4.1806      0.00000
    364       4.2372      0.00000
 spin component 2
 k-point     1 :       0.2300   -0.2300    0.2500
  band No.  band energies     occupation
    352      -0.4016      1.00000
    353      -0.3769      1.00000
    354      -0.3314      1.00000
    355      -0.3179      1.00000
    356      -0.2311      1.00000
    357      -0.0088      1.00000
    358       0.6091      0.00000
    359       3.3897      0.00000
    360       3.7545      0.00000
    361       3.9503      0.00000
    362       4.0345      0.00000
    363       4.1949      0.00000
```

The mean potential at the atoms differs from the perfect cell's so that −0.037 eV is added to each, and the perfect cell's highest filled level, −0.091 eV, is taken away. The shares are from VASP's projections on the atoms.

| Spin | Band | Level (eV) | Filling | Atoms spanned | Largest shares |
|---|---|---|---|---|---|
| up | 358 | 0.09 | 1.00 | 6.9 | Au74 30%, Au76 18%, Cl21 9% |
| up | 359 | 3.33 | 0.00 | 8.2 | Au76 25%, Au74 17%, Cl20 9% |
| down | 357 | 0.04 | 1.00 | 3.8 | Au80 39%, Au82 32%, Cl18 6% |
| down | 358 | 0.66 | 0.00 | 4.3 | Au74 40%, Au76 23%, Cl21 12% |
| down | 359 | 3.44 | 0.00 | 10.3 | Au76 22%, Au74 14%, Cl20 8% |

E_defect − E_perfect = −1359.3167 − (−1320.6135) = −38.703 eV.

With the second sampling of k the same atoms gave this.

```
   1 F= -.13593168E+04 E0= -.13593168E+04  d E =-.449164E-22  mag=     1.0000
```

There the difference is −1359.3168 − (−1320.6149) = −38.702 eV. The error bar is √(0.001² + 0.002²), which is rounded to 0.01 eV.

Against the pure elements, with E_F = 0, E_f = −38.703 + (−8.558) − (−50.386) = 3.12 ± 0.01 eV. It becomes 3.12 + (−2.70) − (0.04) = 0.38 eV when fixed by the rival phases.

##### Charge −1

VASP printed this energy after each step of the relaxation, in eV, and then these last iterations.

```
   1 F= -.13566433E+04 E0= -.13566433E+04  d E =-.441392E-15
   1 F= -.13579476E+04 E0= -.13579476E+04  d E =-.135795E+04
   2 F= -.13582179E+04 E0= -.13582179E+04  d E =-.135822E+04
   3 F= -.13583067E+04 E0= -.13583067E+04  d E =-.135831E+04
   4 F= -.13584294E+04 E0= -.13584294E+04  d E =-.135843E+04
   5 F= -.13585540E+04 E0= -.13585540E+04  d E =-.135855E+04
   6 F= -.13585844E+04 E0= -.13585844E+04  d E =-.135858E+04
   7 F= -.13586537E+04 E0= -.13586537E+04  d E =-.135865E+04
   8 F= -.13586685E+04 E0= -.13586685E+04  d E =-.135867E+04
   9 F= -.13586915E+04 E0= -.13586915E+04  d E =-.135869E+04
  10 F= -.13586955E+04 E0= -.13586955E+04  d E =-.135870E+04
  11 F= -.13587008E+04 E0= -.13587008E+04  d E =-.135870E+04
  12 F= -.13587030E+04 E0= -.13587030E+04  d E =-.135870E+04
  13 F= -.13587066E+04 E0= -.13587066E+04  d E =-.135871E+04
  14 F= -.13587093E+04 E0= -.13587093E+04  d E =-.135871E+04
   1 F= -.13587112E+04 E0= -.13587112E+04  d E =-.378823E-25
   1 F= -.13586544E+04 E0= -.13586544E+04  d E =-.313160E-18
   1 F= -.13587107E+04 E0= -.13587107E+04  d E =-.206110E-26

       N       E                     dE             d eps       ncg     rms          rms(c)
...
DAV:   8    -0.135871264364E+04    0.35128E-02   -0.19660E-02   952   0.351E-01    0.576E-01
DAV:   9    -0.135871135008E+04    0.12936E-02   -0.11977E-02  1040   0.436E-01    0.299E-01
DAV:  10    -0.135871116874E+04    0.18134E-03   -0.55574E-03   992   0.196E-01    0.193E-01
DAV:  11    -0.135871093463E+04    0.23411E-03   -0.15068E-03   768   0.850E-02    0.112E-01
DAV:  12    -0.135871072906E+04    0.20557E-03   -0.46087E-04   528   0.118E-01    0.532E-02
DAV:  13    -0.135871072157E+04    0.74837E-05   -0.82334E-04   648   0.777E-02
   1 F= -.13587107E+04 E0= -.13587107E+04  d E =-.206110E-26

  free  energy   TOTEN  =     -1358.71072157 eV
  energy  without entropy=    -1358.71072157  energy(sigma->0) =    -1358.71072157
```

At this charge every ion could keep its nominal one. It started from the perfect crystal's positions, slightly shaken. In 18 steps F fell by 2.07 eV, E0 ended at −1358.7107 eV, and the largest force ended at 0.056 eV/Å. Its electrons are even in number, and this run had no unpaired spins. The relaxation and the second sampling of k took 50 min of wall time on 16 CPU cores.

Its atoms are Cl 1 to 48, K 49 to 50, Zn 51 to 61, Cs 62 to 73, Au 74 to 82 and Tl 83 to 84. These are the relaxed atoms nearest to the defect, and any others that moved far.

| Atom | From the defect (Å) | Offset x, y, z (Å) | Moved (Å) |
|---|---|---|---|
| Au74 (the defect's) | 0.00 | 0.00 0.00 0.00 | 0.72 |
| Cl41 | 2.29 | −1.07 2.00 −0.27 | 0.40 |
| Cl20 | 2.34 | 1.06 −2.05 0.33 | 0.35 |
| Au76 | 2.88 | 0.54 −0.19 −2.82 | 0.07 |
| Cl21 | 3.06 | −0.62 −0.20 2.99 | 0.44 |
| Cl19 | 3.15 | 2.69 1.51 0.63 | 0.29 |
| Cl6 | 3.54 | −1.52 −1.36 −2.88 | 0.08 |
| Au78 | 3.59 | 2.64 −2.02 −1.34 | 0.17 |
| Cl2 | 3.94 | −3.53 −1.45 1.00 | 0.25 |
| Zn55 | 3.97 | −2.83 −0.25 2.77 | 0.25 |
| Cl42 | 4.18 | 2.43 1.07 −3.23 | 0.05 |
| Zn57 | 4.35 | 2.33 3.67 0.14 | 0.13 |
| Cs65 | 4.38 | −4.07 0.99 −1.28 | 0.15 |
| Cs67 | 4.60 | −1.69 −4.27 −0.27 | 0.12 |
| Cs68 | 4.72 | 1.83 1.99 3.87 | 0.30 |
| Cl3 | 6.08 | −3.68 −0.99 4.74 | 0.31 |

VASP's levels round the last filled one were these, in eV.

```
 k-point     1 :       0.2300   -0.2300    0.2500
  band No.  band energies     occupation
    353      -0.2699      2.00000
    354      -0.1961      2.00000
    355      -0.1465      2.00000
    356      -0.1107      2.00000
    357      -0.0665      2.00000
    358       0.6426      2.00000
    359       3.4961      0.00000
    360       3.7796      0.00000
    361       3.9329      0.00000
    362       4.0082      0.00000
    363       4.1832      0.00000
    364       4.2213      0.00000
```

The mean potential at the atoms differs from the perfect cell's so that −0.046 eV is added to each, and the perfect cell's highest filled level, −0.091 eV, is taken away. The shares are from VASP's projections on the atoms.

| Band | Level (eV) | Filling | Atoms spanned | Largest shares |
|---|---|---|---|---|
| 358 | 0.69 | 1.00 | 3.5 | Au74 46%, Au76 26%, Cl21 8% |
| 359 | 3.54 | 0.00 | 18.8 | Au80 12%, Au76 11%, Au82 8% |

VASP's potentials at the atoms were these, in eV.

```
       1 -97.4135       2 -97.0442       3 -97.0179       4 -97.2126       5 -97.5220
       6 -98.4713       7 -98.7947       8 -97.4861       9 -97.3981      10 -97.3497
      11 -97.7480      12 -98.3003      13 -96.9808      14 -97.1015      15 -97.1244
      16 -97.7764      17 -97.2105      18 -97.6063      19 -96.7558      20 -98.5324
      21 -96.9666      22 -98.1979      23 -97.9037      24 -97.2382      25 -97.5115
      26 -97.3076      27 -97.3318      28 -97.2799      29 -97.4970      30 -98.5633
      31 -98.8217      32 -97.5800      33 -97.4425      34 -97.3498      35 -97.7226
      36 -98.2490      37 -97.3141      38 -96.7851      39 -96.8914      40 -97.7644
      41 -96.9223      42 -97.4214      43 -98.0542      44 -98.5353      45 -98.1240
      46 -98.1617      47 -97.8221      48 -97.2695      49 -15.0801      50 -15.3962
      51 -43.7451      52 -43.1275      53 -43.3408      54 -43.4994      55 -42.9278
      56 -43.8165      57 -42.6524      58 -43.3049      59 -43.5813      60 -43.4969
      61 -43.3502      62 -54.6702      63 -54.6402      64 -54.7916      65 -54.6616
      66 -54.8160      67 -54.6873      68 -54.4497      69 -54.6042      70 -54.7755
      71 -54.5770      72 -54.6218      73 -54.6074      74 -76.1813      75 -76.6014
      76 -76.5656      77 -77.0277      78 -76.6887      79 -76.5975      80 -76.7882
      81 -77.0133      82 -76.7436      83 -93.5970      84 -93.7003
```

The point-charge model gives +0.246 eV for the images. Beyond 6.78 Å the 40 far atoms' potentials differ from the model's by −0.050 V, with a scatter of 0.040 V. So E_corr = 0.246 − (−1)(−0.050) = +0.196 eV.

E_defect − E_perfect = −1358.7107 − (−1320.6135) = −38.097 eV.

With the second sampling of k the same atoms gave this.

```
   1 F= -.13587121E+04 E0= -.13587121E+04  d E =-.721847E-20
```

There the difference is −1358.7121 − (−1320.6149) = −38.097 eV. The error bar is √(0.000² + 0.040² + 0.003²), which is rounded to 0.04 eV.

Against the pure elements, with E_F = 0, E_f = −38.097 + (0.196) + (−8.558) − (−50.386) + (−1)(−0.590) = 4.52 ± 0.04 eV. It becomes 4.52 + (−2.70) − (0.04) = 1.77 eV when fixed by the rival phases.

##### Its transition levels

Its lowest states cross where E_F = (3.12 − (2.59))/1 = 0.53 eV, from +1 to 0 and E_F = (4.52 − (3.12))/1 = 1.39 eV, from 0 to −1.

#### The Cl vacancy, on site Cl18

##### Charge +1

VASP printed this energy after each step of the relaxation, in eV, and then these last iterations.

```
   1 F= -.13124356E+04 E0= -.13124356E+04  d E =-.279249E-26
   1 F= -.13128780E+04 E0= -.13128780E+04  d E =-.131288E+04
   2 F= -.13130224E+04 E0= -.13130224E+04  d E =-.131302E+04
   3 F= -.13131005E+04 E0= -.13131005E+04  d E =-.131310E+04
   4 F= -.13132524E+04 E0= -.13132524E+04  d E =-.131325E+04
   5 F= -.13133701E+04 E0= -.13133701E+04  d E =-.131337E+04
   6 F= -.13134440E+04 E0= -.13134440E+04  d E =-.131344E+04
   7 F= -.13134971E+04 E0= -.13134971E+04  d E =-.131350E+04
   8 F= -.13135140E+04 E0= -.13135140E+04  d E =-.131351E+04
   9 F= -.13135426E+04 E0= -.13135426E+04  d E =-.131354E+04
  10 F= -.13135676E+04 E0= -.13135676E+04  d E =-.131357E+04
  11 F= -.13136195E+04 E0= -.13136195E+04  d E =-.131362E+04
  12 F= -.13136501E+04 E0= -.13136501E+04  d E =-.131365E+04
  13 F= -.13136817E+04 E0= -.13136817E+04  d E =-.131368E+04
  14 F= -.13137497E+04 E0= -.13137497E+04  d E =-.131375E+04
  15 F= -.13138000E+04 E0= -.13138000E+04  d E =-.131380E+04
  16 F= -.13138553E+04 E0= -.13138553E+04  d E =-.131386E+04
  17 F= -.13139366E+04 E0= -.13139366E+04  d E =-.131394E+04
  18 F= -.13139734E+04 E0= -.13139734E+04  d E =-.131397E+04
  19 F= -.13139995E+04 E0= -.13139995E+04  d E =-.131400E+04
  20 F= -.13140139E+04 E0= -.13140139E+04  d E =-.131401E+04
  21 F= -.13140282E+04 E0= -.13140282E+04  d E =-.131403E+04
  22 F= -.13140321E+04 E0= -.13140321E+04  d E =-.131403E+04
  23 F= -.13140353E+04 E0= -.13140353E+04  d E =-.131404E+04
  24 F= -.13140375E+04 E0= -.13140375E+04  d E =-.131404E+04
   1 F= -.13140375E+04 E0= -.13140375E+04  d E =-.388450E-21
   1 F= -.13140265E+04 E0= -.13140265E+04  d E =-.474682E-20
   1 F= -.13140408E+04 E0= -.13140408E+04  d E =-.324208E-17
   1 F= -.13140368E+04 E0= -.13140368E+04  d E =-.877045E-24
   1 F= -.13140432E+04 E0= -.13140432E+04  d E =-.158763E-21
   1 F= -.13140363E+04 E0= -.13140363E+04  d E =-.363085E-19

       N       E                     dE             d eps       ncg     rms          rms(c)
...
DAV:   9    -0.131403916550E+04    0.26641E-02   -0.59957E-02   960   0.839E-01    0.379E-01
DAV:  10    -0.131403660966E+04    0.25558E-02   -0.17040E-02  1064   0.594E-01    0.244E-01
DAV:  11    -0.131403720645E+04   -0.59678E-03   -0.16004E-02   984   0.355E-01    0.330E-01
DAV:  12    -0.131403642735E+04    0.77910E-03   -0.39450E-03   848   0.156E-01    0.201E-01
DAV:  13    -0.131403639853E+04    0.28821E-04   -0.18363E-03   792   0.912E-02    0.517E-02
DAV:  14    -0.131403632682E+04    0.71713E-04   -0.34457E-04   440   0.130E-01
   1 F= -.13140363E+04 E0= -.13140363E+04  d E =-.363085E-19

  free  energy   TOTEN  =     -1314.03632682 eV
  energy  without entropy=    -1314.03632682  energy(sigma->0) =    -1314.03632682
```

At this charge every ion could keep its nominal one. It started from the perfect crystal's positions, slightly shaken. In 31 steps F fell by 1.60 eV, E0 ended at −1314.0363 eV, and the largest force ended at 0.075 eV/Å. Its electrons are even in number, and this run had no unpaired spins. The relaxation and the second sampling of k took 60 min of wall time on 16 CPU cores.

Its atoms are Cl 1 to 47, K 48 to 49, Zn 50 to 61, Cs 62 to 73, Au 74 to 81 and Tl 82 to 83. These are the relaxed atoms nearest to the defect, and any others that moved far.

| Atom | From the defect (Å) | Offset x, y, z (Å) | Moved (Å) |
|---|---|---|---|
| Cl15 | 3.15 | −0.94 2.70 1.33 | 0.62 |
| Cs63 | 3.24 | −1.75 1.90 −1.96 | 0.19 |
| Au81 | 3.36 | −0.13 −2.96 1.57 | 0.32 |
| Cl16 | 3.40 | 1.66 −2.97 0.16 | 0.40 |
| Cs65 | 3.47 | 2.91 −0.03 1.88 | 0.03 |
| Cs64 | 3.48 | 0.45 −1.79 −2.95 | 0.25 |
| Cl35 | 3.69 | 3.32 −0.09 −1.62 | 0.10 |
| Cl42 | 3.93 | 0.05 0.20 3.92 | 0.20 |
| Tl83 | 4.07 | 1.57 3.76 −0.08 | 0.20 |
| Zn51 | 4.20 | −0.02 2.53 3.36 | 0.25 |
| Cl31 | 4.24 | −2.91 −1.21 −2.84 | 0.15 |
| Cl17 | 4.27 | −3.40 0.58 2.52 | 0.18 |
| Zn59 | 4.31 | −2.09 −0.67 3.71 | 0.03 |
| Cl32 | 4.47 | 1.62 2.64 −3.22 | 0.03 |
| Au79 | 4.54 | −2.47 −3.77 −0.53 | 2.74 |
| Cl28 | 5.19 | −0.85 −4.77 −1.86 | 0.71 |
| Au78 | 6.29 | −2.18 −4.57 −3.74 | 0.36 |
| Tl82 | 6.32 | 1.67 −6.10 −0.08 | 0.33 |

VASP's levels round the last filled one were these, in eV.

```
 k-point     1 :       0.2300   -0.2300    0.2500
  band No.  band energies     occupation
    349      -0.5417      2.00000
    350      -0.4216      2.00000
    351      -0.3737      2.00000
    352      -0.2954      2.00000
    353      -0.2644      2.00000
    354      -0.1107      2.00000
    355       3.2395      0.00000
    356       3.6021      0.00000
    357       3.7415      0.00000
    358       3.8603      0.00000
    359       3.9749      0.00000
    360       4.0262      0.00000
```

The mean potential at the atoms differs from the perfect cell's so that +0.070 eV is added to each, and the perfect cell's highest filled level, −0.091 eV, is taken away. The shares are from VASP's projections on the atoms.

| Band | Level (eV) | Filling | Atoms spanned | Largest shares |
|---|---|---|---|---|
| 354 | 0.05 | 1.00 | 4 | Au75 40%, Au77 28%, Cl41 6% |
| 355 | 3.40 | 0.00 | 6 | Au79 35%, Cl28 13%, Cl29 12% |

VASP's potentials at the atoms were these, in eV.

```
       1 -97.4028       2 -97.2126       3 -97.3219       4 -97.3166       5 -97.4701
       6 -98.5254       7 -98.7331       8 -97.5159       9 -97.3882      10 -97.3327
      11 -97.7448      12 -98.3751      13 -97.3171      14 -97.1771      15 -97.2099
      16 -97.9809      17 -97.1068      18 -97.9864      19 -98.5126      20 -98.0522
      21 -98.1318      22 -97.9323      23 -97.1961      24 -97.7616      25 -97.1915
      26 -97.2066      27 -97.2035      28 -99.3436      29 -98.7249      30 -98.7975
      31 -97.6488      32 -97.4184      33 -97.3485      34 -97.7684      35 -98.3415
      36 -97.3110      37 -97.0343      38 -97.2019      39 -97.7938      40 -97.1678
      41 -97.4988      42 -98.0829      43 -98.4929      44 -98.0818      45 -98.2051
      46 -97.9536      47 -97.2393      48 -15.2307      49 -15.3001      50 -43.7507
      51 -43.1407      52 -43.2669      53 -43.5051      54 -43.4554      55 -43.2888
      56 -43.8611      57 -43.1206      58 -43.3428      59 -43.4723      60 -43.4916
      61 -43.2412      62 -54.6276      63 -54.8338      64 -55.1396      65 -54.9198
      66 -54.7045      67 -54.7053      68 -54.5716      69 -54.5984      70 -54.7555
      71 -54.6781      72 -54.7147      73 -54.5760      74 -76.5998      75 -76.6739
      76 -77.0157      77 -76.7706      78 -77.0351      79 -77.2845      80 -77.1525
      81 -76.9403      82 -93.7934      83 -93.6934
```

The point-charge model gives +0.246 eV for the images. Beyond 6.78 Å the 40 far atoms' potentials differ from the model's by +0.080 V, with a scatter of 0.057 V. So E_corr = 0.246 − (+1)(0.080) = +0.166 eV.

E_defect − E_perfect = −1314.0363 − (−1320.6135) = 6.577 eV.

With the second sampling of k the same atoms gave this.

```
   1 F= -.13140399E+04 E0= -.13140399E+04  d E =-.648103E-12
```

There the difference is −1314.0399 − (−1320.6149) = 6.575 eV. The error bar is √(0.002² + 0.057² + 0.011²), which is rounded to 0.06 eV.

Against the pure elements, with E_F = 0, E_f = 6.577 + (0.166) + (−5.949) + (+1)(−0.590) = 0.20 ± 0.06 eV. It becomes 0.20 + (−0.49) = −0.28 eV when fixed by the rival phases.

##### Charge 0

VASP printed this energy after each step of the relaxation, in eV, and then these last iterations.

```
   1 F= -.13105479E+04 E0= -.13105479E+04  d E =-.205509E-13  mag=     1.0000
   1 F= -.13111664E+04 E0= -.13111664E+04  d E =-.131117E+04  mag=     1.0000
   2 F= -.13112289E+04 E0= -.13112289E+04  d E =-.131123E+04  mag=     1.0000
   3 F= -.13112241E+04 E0= -.13112241E+04  d E =-.131122E+04  mag=     1.0000
   4 F= -.13113454E+04 E0= -.13113454E+04  d E =-.131135E+04  mag=     1.0000
   5 F= -.13113942E+04 E0= -.13113942E+04  d E =-.131139E+04  mag=     1.0000
   6 F= -.13114082E+04 E0= -.13114082E+04  d E =-.131141E+04  mag=     1.0000
   7 F= -.13114213E+04 E0= -.13114213E+04  d E =-.131142E+04  mag=     1.0000
   8 F= -.13114344E+04 E0= -.13114344E+04  d E =-.131143E+04  mag=     1.0000
   9 F= -.13114493E+04 E0= -.13114493E+04  d E =-.131145E+04  mag=     1.0000
  10 F= -.13114750E+04 E0= -.13114750E+04  d E =-.131147E+04  mag=     1.0000
  11 F= -.13115140E+04 E0= -.13115140E+04  d E =-.131151E+04  mag=     1.0000
  12 F= -.13115386E+04 E0= -.13115386E+04  d E =-.131154E+04  mag=     1.0000
  13 F= -.13115659E+04 E0= -.13115659E+04  d E =-.131157E+04  mag=     1.0000
  14 F= -.13115944E+04 E0= -.13115944E+04  d E =-.131159E+04  mag=     1.0000
  15 F= -.13116147E+04 E0= -.13116147E+04  d E =-.131161E+04  mag=     1.0000
  16 F= -.13116383E+04 E0= -.13116383E+04  d E =-.131164E+04  mag=     1.0000
  17 F= -.13116563E+04 E0= -.13116563E+04  d E =-.131166E+04  mag=     1.0000
  18 F= -.13116683E+04 E0= -.13116683E+04  d E =-.131167E+04  mag=     1.0000
  19 F= -.13116824E+04 E0= -.13116824E+04  d E =-.131168E+04  mag=     1.0000
  20 F= -.13116950E+04 E0= -.13116950E+04  d E =-.131170E+04  mag=     1.0000
  21 F= -.13117150E+04 E0= -.13117150E+04  d E =-.131171E+04  mag=     1.0000
  22 F= -.13117377E+04 E0= -.13117377E+04  d E =-.131174E+04  mag=     1.0000
  23 F= -.13117124E+04 E0= -.13117124E+04  d E =-.131171E+04  mag=     1.0000
  24 F= -.13117647E+04 E0= -.13117647E+04  d E =-.131176E+04  mag=     1.0000
  25 F= -.13117821E+04 E0= -.13117821E+04  d E =-.131178E+04  mag=     1.0000
  26 F= -.13117914E+04 E0= -.13117914E+04  d E =-.131179E+04  mag=     1.0000
  27 F= -.13117976E+04 E0= -.13117976E+04  d E =-.131180E+04  mag=     1.0000
  28 F= -.13118018E+04 E0= -.13118018E+04  d E =-.131180E+04  mag=     1.0000
  29 F= -.13118052E+04 E0= -.13118052E+04  d E =-.131181E+04  mag=     1.0000
  30 F= -.13118070E+04 E0= -.13118070E+04  d E =-.131181E+04  mag=     1.0000
   1 F= -.13118090E+04 E0= -.13118090E+04  d E =-.458512E-25  mag=     1.0000
   1 F= -.13117982E+04 E0= -.13117982E+04  d E =-.463085E-29  mag=     1.0000
   1 F= -.13118108E+04 E0= -.13118108E+04  d E =-.217389E-11  mag=     1.0000
   1 F= -.13118041E+04 E0= -.13118041E+04  d E =-.164691E-28  mag=     1.0000
   1 F= -.13118122E+04 E0= -.13118122E+04  d E =-.198803E-29  mag=     1.0000

       N       E                     dE             d eps       ncg     rms          rms(c)
...
DAV:   7    -0.131181349713E+04    0.52558E-02   -0.16875E-02  2175   0.468E-01    0.277E-01
DAV:   8    -0.131181321423E+04    0.28290E-03   -0.87991E-03  1890   0.207E-01    0.216E-01
DAV:   9    -0.131181288368E+04    0.33055E-03   -0.17746E-03  1950   0.165E-01    0.121E-01
DAV:  10    -0.131181237467E+04    0.50900E-03   -0.85977E-04  1455   0.214E-01    0.787E-02
DAV:  11    -0.131181216994E+04    0.20474E-03   -0.16436E-03  1680   0.120E-01    0.685E-02
DAV:  12    -0.131181216158E+04    0.83538E-05   -0.67199E-04  1155   0.687E-02
   1 F= -.13118122E+04 E0= -.13118122E+04  d E =-.198803E-29  mag=     1.0000

  free  energy   TOTEN  =     -1311.81216158 eV
  energy  without entropy=    -1311.81216158  energy(sigma->0) =    -1311.81216158
```

It has 1 electron more than the nominal charges would give. It started from PET-MAD's structure, with the bonds round one or two ions bent to hold the extra charge, slightly shaken. In 36 steps F fell by 1.26 eV, E0 ended at −1311.8122 eV, and the largest force ended at 0.033 eV/Å. The cell's moment is 1.00 μB. The relaxation and the second sampling of k took 25 min of wall time on 60 CPU cores.

Its atoms are Cl 1 to 47, K 48 to 49, Zn 50 to 61, Cs 62 to 73, Au 74 to 81 and Tl 82 to 83. These are the relaxed atoms nearest to the defect, and any others that moved far or hold much spin, with the moments that VASP found in their spheres.

| Atom | From the defect (Å) | Offset x, y, z (Å) | Moved (Å) | Moment (μB) |
|---|---|---|---|---|
| Au79 | 3.09 | −1.95 −2.17 1.01 | 1.15 | 0.23 |
| Cs63 | 3.18 | −1.80 1.80 −1.91 | 0.20 | 0.00 |
| Cl15 | 3.32 | −1.02 2.89 1.30 | 0.36 | 0.00 |
| Cs65 | 3.50 | 2.96 0.01 1.86 | 0.13 | 0.00 |
| Cs64 | 3.54 | 0.38 −2.06 −2.86 | 0.07 | 0.00 |
| Cl16 | 3.61 | 1.92 −3.04 0.26 | 0.21 | 0.04 |
| Cl35 | 3.63 | 3.25 −0.18 −1.61 | 0.12 | 0.00 |
| Au81 | 3.64 | 0.39 −3.03 1.98 | 0.39 | 0.20 |
| Cl42 | 3.77 | 0.10 0.29 3.76 | 0.10 | 0.01 |
| Zn59 | 3.90 | −1.87 −0.94 3.29 | 0.46 | 0.03 |
| Tl83 | 4.03 | 1.58 3.70 −0.15 | 0.21 | 0.00 |
| Zn51 | 4.19 | −0.03 2.60 3.28 | 0.17 | 0.00 |
| Cl17 | 4.32 | −3.39 0.57 2.63 | 0.07 | 0.03 |
| Cl31 | 4.33 | −2.96 −1.23 −2.91 | 0.14 | 0.00 |
| Cl29 | 5.05 | −4.36 −2.53 0.38 | 0.44 | 0.08 |
| Cl43 | 5.11 | −0.83 −3.10 3.98 | 1.02 | 0.09 |

These pairs are much closer than any of their kind in the perfect crystal: Zn–Au at 2.59 Å.

VASP's levels round the last filled one were these, in eV.

```
 spin component 1
 k-point     1 :       0.2300   -0.2300    0.2500
  band No.  band energies     occupation
    350      -0.4702      1.00000
    351      -0.4571      1.00000
    352      -0.3872      1.00000
    353      -0.3269      1.00000
    354      -0.1309      1.00000
    355       1.2596      1.00000
    356       3.5774      0.00000
    357       3.7612      0.00000
    358       3.8305      0.00000
    359       3.9664      0.00000
    360       4.0403      0.00000
    361       4.1259      0.00000
 spin component 2
 k-point     1 :       0.2300   -0.2300    0.2500
  band No.  band energies     occupation
    349      -0.4926      1.00000
    350      -0.4615      1.00000
    351      -0.4423      1.00000
    352      -0.3410      1.00000
    353      -0.3240      1.00000
    354      -0.1295      1.00000
    355       1.8479      0.00000
    356       3.5993      0.00000
    357       3.8068      0.00000
    358       3.8535      0.00000
    359       3.9928      0.00000
    360       4.0820      0.00000
```

The mean potential at the atoms differs from the perfect cell's so that +0.045 eV is added to each, and the perfect cell's highest filled level, −0.091 eV, is taken away. The shares are from VASP's projections on the atoms.

| Spin | Band | Level (eV) | Filling | Atoms spanned | Largest shares |
|---|---|---|---|---|---|
| up | 355 | 1.40 | 1.00 | 4.6 | Au79 33%, Au81 28%, Cl43 11% |
| up | 356 | 3.71 | 0.00 | 17.6 | Au75 16%, Au76 8%, Au77 7% |
| down | 354 | 0.01 | 1.00 | 3.6 | Au75 40%, Au77 33%, Cl41 6% |
| down | 355 | 1.98 | 0.00 | 4.4 | Au79 34%, Au81 29%, Cl43 11% |

E_defect − E_perfect = −1311.8122 − (−1320.6135) = 8.801 eV.

With the second sampling of k the same atoms gave this.

```
   1 F= -.13118135E+04 E0= -.13118135E+04  d E =-.108311E-13  mag=     1.0000
```

There the difference is −1311.8135 − (−1320.6149) = 8.801 eV. The error bar is √(0.000² + 0.002²), which is rounded to 0.01 eV.

Against the pure elements, with E_F = 0, E_f = 8.801 + (−5.949) = 2.85 ± 0.01 eV. It becomes 2.85 + (−0.49) = 2.36 eV when fixed by the rival phases.

##### Charge −1

VASP printed this energy after each step of the relaxation, in eV, and then these last iterations.

```
   1 F= -.13088212E+04 E0= -.13088212E+04  d E =-.675331E-32  mag=     0.0004
   1 F= -.13096886E+04 E0= -.13096886E+04  d E =-.130969E+04  mag=     0.0000
   2 F= -.13100441E+04 E0= -.13100441E+04  d E =-.131004E+04  mag=    -0.0000
   3 F= -.13101415E+04 E0= -.13101415E+04  d E =-.131014E+04  mag=     0.0000
   4 F= -.13103429E+04 E0= -.13103429E+04  d E =-.131034E+04  mag=    -0.0000
   5 F= -.13104721E+04 E0= -.13104721E+04  d E =-.131047E+04  mag=    -0.0000
   6 F= -.13106288E+04 E0= -.13106288E+04  d E =-.131063E+04  mag=     0.0000
   7 F= -.13107396E+04 E0= -.13107396E+04  d E =-.131074E+04  mag=    -0.0000
   8 F= -.13108157E+04 E0= -.13108157E+04  d E =-.131082E+04  mag=    -0.0000
   9 F= -.13107818E+04 E0= -.13107818E+04  d E =-.131078E+04  mag=     0.0000
  10 F= -.13109026E+04 E0= -.13109026E+04  d E =-.131090E+04  mag=     0.0000
  11 F= -.13109280E+04 E0= -.13109280E+04  d E =-.131093E+04  mag=    -0.0000
  12 F= -.13109524E+04 E0= -.13109524E+04  d E =-.131095E+04  mag=    -0.0000
  13 F= -.13109410E+04 E0= -.13109410E+04  d E =-.131094E+04  mag=     0.0000
  14 F= -.13109799E+04 E0= -.13109799E+04  d E =-.131098E+04  mag=    -0.0000
  15 F= -.13109885E+04 E0= -.13109885E+04  d E =-.131099E+04  mag=     0.0000
  16 F= -.13110058E+04 E0= -.13110058E+04  d E =-.131101E+04  mag=     0.0000
  17 F= -.13110137E+04 E0= -.13110137E+04  d E =-.131101E+04  mag=     0.0000
  18 F= -.13110201E+04 E0= -.13110201E+04  d E =-.131102E+04  mag=     0.0000
  19 F= -.13110243E+04 E0= -.13110243E+04  d E =-.131102E+04  mag=     0.0000
  20 F= -.13110249E+04 E0= -.13110249E+04  d E =-.131102E+04  mag=    -0.0000
   1 F= -.13110265E+04 E0= -.13110265E+04  d E =-.190333E-25  mag=     0.0000

       N       E                     dE             d eps       ncg     rms          rms(c)
...
DAV:   4    -0.131103081866E+04    0.89166E-03   -0.13092E-01  1860   0.768E-01    0.747E-01
DAV:   5    -0.131103001354E+04    0.80512E-03   -0.14430E-02  1950   0.288E-01    0.483E-01
DAV:   6    -0.131102818082E+04    0.18327E-02   -0.20576E-03  1920   0.185E-01    0.214E-01
DAV:   7    -0.131102677678E+04    0.14040E-02   -0.23393E-03  1950   0.217E-01    0.122E-01
DAV:   8    -0.131102647582E+04    0.30097E-03   -0.20793E-03  1800   0.117E-01    0.114E-01
DAV:   9    -0.131102646695E+04    0.88699E-05   -0.12949E-03  1560   0.763E-02
   1 F= -.13110265E+04 E0= -.13110265E+04  d E =-.190333E-25  mag=     0.0000

  free  energy   TOTEN  =     -1311.02646695 eV
  energy  without entropy=    -1311.02646695  energy(sigma->0) =    -1311.02646695
```

It has 2 electrons more than the nominal charges would give. It started from the perfect crystal's positions, with the bonds round one or two ions bent to hold the extra charge, slightly shaken. In 22 steps F fell by 2.21 eV, E0 ended at −1311.0265 eV, and the largest force ended at 0.034 eV/Å. The cell's moment is 0.00 μB. The relaxation and the second sampling of k took 18 min of wall time on 60 CPU cores.

Its atoms are Cl 1 to 47, K 48 to 49, Zn 50 to 61, Cs 62 to 73, Au 74 to 81 and Tl 82 to 83. These are the relaxed atoms nearest to the defect, and any others that moved far or hold much spin, with the moments that VASP found in their spheres.

| Atom | From the defect (Å) | Offset x, y, z (Å) | Moved (Å) | Moment (μB) |
|---|---|---|---|---|
| Au81 | 1.88 | 0.20 −1.81 0.47 | 1.81 | 0.00 |
| Au79 | 2.13 | −1.78 −0.42 1.08 | 1.19 | 0.00 |
| Cs63 | 3.04 | −1.68 1.72 −1.85 | 0.35 | 0.00 |
| Cs65 | 3.43 | 2.86 0.02 1.88 | 0.11 | 0.00 |
| Cl15 | 3.51 | −1.08 3.01 1.45 | 0.23 | 0.00 |
| Cl35 | 3.62 | 3.23 −0.23 −1.62 | 0.11 | 0.00 |
| Cs64 | 3.64 | 0.38 −2.09 −2.95 | 0.16 | 0.00 |
| Cl16 | 3.84 | 2.17 −3.16 0.33 | 0.30 | 0.00 |
| Tl83 | 3.94 | 1.57 3.61 −0.08 | 0.17 | 0.00 |
| Cl42 | 4.07 | 0.11 0.34 4.05 | 0.29 | 0.00 |
| Zn59 | 4.16 | −1.84 −0.96 3.60 | 0.34 | 0.00 |
| Zn51 | 4.28 | −0.08 2.59 3.40 | 0.18 | 0.00 |
| Cl31 | 4.31 | −2.96 −1.24 −2.87 | 0.16 | 0.00 |
| Cl17 | 4.44 | −3.42 0.58 2.77 | 0.16 | 0.00 |
| Cl43 | 4.90 | −1.23 −3.08 3.60 | 0.47 | 0.00 |
| Cl29 | 5.06 | −4.33 −2.57 0.49 | 0.43 | 0.00 |
| Cs73 | 7.10 | −3.91 −5.23 2.80 | 0.35 | 0.00 |
| Cs72 | 7.28 | 1.45 −4.29 5.71 | 0.33 | 0.00 |

These pairs are much closer than any of their kind in the perfect crystal: Au–Au at 2.50 Å and Zn–Au at 2.58 Å.

VASP's levels round the last filled one were these, in eV. The second spin's were the same.

```
 spin component 1
 k-point     1 :       0.2300   -0.2300    0.2500
  band No.  band energies     occupation
    350      -0.3737      1.00000
    351      -0.2038      1.00000
    352      -0.0356      1.00000
    353       0.0942      1.00000
    354       0.1150      1.00000
    355       0.3970      1.00000
    356       3.5840      0.00000
    357       3.7711      0.00000
    358       3.9372      0.00000
    359       3.9968      0.00000
    360       4.0925      0.00000
    361       4.2352      0.00000
```

The mean potential at the atoms differs from the perfect cell's so that +0.040 eV is added to each, and the perfect cell's highest filled level, −0.091 eV, is taken away. The shares are from VASP's projections on the atoms.

| Band | Level (eV) | Filling | Atoms spanned | Largest shares |
|---|---|---|---|---|
| 353 | 0.23 | 1.00 | 2.9 | Au81 46%, Au79 36%, Cl16 8% |
| 354 | 0.25 | 1.00 | 2.9 | Au81 45%, Au79 37%, Cl16 8% |
| 355 | 0.53 | 1.00 | 3.6 | Au79 49%, Au81 16%, Cl16 7% |
| 356 | 3.72 | 0.00 | 13.5 | Au75 18%, Au77 12%, Au76 8% |

VASP's potentials at the atoms were these, in eV.

```
       1 -97.6846       2 -97.3616       3 -97.4290       4 -97.4901       5 -97.6470
       6 -98.6302       7 -98.8305       8 -97.6026       9 -97.4657      10 -97.4830
      11 -97.7967      12 -98.1830      13 -97.3820      14 -97.2055      15 -97.3236
      16 -97.2466      17 -97.5862      18 -98.1618      19 -98.6780      20 -98.2078
      21 -98.2478      22 -98.0483      23 -97.3959      24 -97.5875      25 -97.2980
      26 -97.3413      27 -97.3474      28 -97.5064      29 -97.1277      30 -98.6396
      31 -97.4860      32 -97.5433      33 -97.4632      34 -97.8021      35 -98.4321
      36 -97.3929      37 -97.1437      38 -97.1388      39 -97.9155      40 -97.2759
      41 -97.6425      42 -97.9551      43 -96.8949      44 -97.8334      45 -98.3199
      46 -98.1217      47 -97.4101      48 -15.5184      49 -15.4298      50 -43.8805
      51 -43.2236      52 -43.4528      53 -43.6746      54 -43.5539      55 -43.4554
      56 -43.4648      57 -43.1832      58 -43.5289      59 -43.2638      60 -43.6266
      61 -43.3424      62 -54.7397      63 -54.9334      64 -54.9568      65 -54.8600
      66 -54.9099      67 -54.9024      68 -54.8000      69 -54.6776      70 -54.9351
      71 -54.7291      72 -54.8082      73 -54.6090      74 -76.7486      75 -76.8496
      76 -77.0195      77 -76.9026      78 -76.6556      79 -75.9278      80 -77.0256
      81 -75.7634      82 -93.6561      83 -93.8687
```

The point-charge model gives +0.246 eV for the images. Beyond 6.78 Å the 40 far atoms' potentials differ from the model's by +0.023 V, with a scatter of 0.065 V. So E_corr = 0.246 − (−1)(0.023) = +0.269 eV.

E_defect − E_perfect = −1311.0265 − (−1320.6135) = 9.587 eV.

With the second sampling of k the same atoms gave this.

```
   1 F= -.13110264E+04 E0= -.13110264E+04  d E =-.440348E-33  mag=     0.0000
```

There the difference is −1311.0264 − (−1320.6149) = 9.588 eV. The error bar is √(0.001² + 0.065² + 0.002²), which is rounded to 0.07 eV.

Against the pure elements, with E_F = 0, E_f = 9.587 + (0.269) + (−5.949) + (−1)(−0.590) = 4.50 ± 0.07 eV. It becomes 4.50 + (−0.49) = 4.01 eV when fixed by the rival phases.

##### Its transition levels

Its lowest states cross where E_F = (4.50 − (0.20))/2 = 2.15 eV, from +1 to −1.

#### The Cl interstitial, from void 1

##### Charge +1, started with one Tl oxidised by two

VASP printed this energy after each step of the relaxation, in eV, and then these last iterations.

```
   1 F= -.13245314E+04 E0= -.13245222E+04  d E =-.183444E-01
   1 F= -.13260413E+04 E0= -.13260362E+04  d E =-.132604E+04
   2 F= -.13263807E+04 E0= -.13263807E+04  d E =-.132638E+04
   3 F= -.13265504E+04 E0= -.13265504E+04  d E =-.132655E+04
   4 F= -.13266599E+04 E0= -.13266599E+04  d E =-.132666E+04
   5 F= -.13267453E+04 E0= -.13267453E+04  d E =-.132675E+04
   6 F= -.13268169E+04 E0= -.13268169E+04  d E =-.132682E+04
   7 F= -.13267718E+04 E0= -.13267718E+04  d E =-.132677E+04
   8 F= -.13267832E+04 E0= -.13267832E+04  d E =-.132678E+04
   9 F= -.13268034E+04 E0= -.13268034E+04  d E =-.132680E+04
  10 F= -.13268131E+04 E0= -.13268131E+04  d E =-.132681E+04
  11 F= -.13268201E+04 E0= -.13268201E+04  d E =-.132682E+04
  12 F= -.13268304E+04 E0= -.13268304E+04  d E =-.132683E+04
  13 F= -.13268393E+04 E0= -.13268393E+04  d E =-.132684E+04
  14 F= -.13268435E+04 E0= -.13268435E+04  d E =-.132684E+04
  15 F= -.13268450E+04 E0= -.13268450E+04  d E =-.132684E+04
  16 F= -.13268508E+04 E0= -.13268508E+04  d E =-.132685E+04
  17 F= -.13268517E+04 E0= -.13268517E+04  d E =-.132685E+04
  18 F= -.13268529E+04 E0= -.13268529E+04  d E =-.132685E+04
   1 F= -.13268534E+04 E0= -.13268534E+04  d E =-.337039E-29
   1 F= -.13268288E+04 E0= -.13268288E+04  d E =-.249743E-22
   1 F= -.13268543E+04 E0= -.13268543E+04  d E =-.563061E-11

       N       E                     dE             d eps       ncg     rms          rms(c)
...
DAV:   8    -0.132685568125E+04    0.18583E-02   -0.31106E-02   920   0.500E-01    0.531E-01
DAV:   9    -0.132685512468E+04    0.55657E-03   -0.10944E-02  1016   0.425E-01    0.236E-01
DAV:  10    -0.132685461649E+04    0.50819E-03   -0.21243E-03   960   0.249E-01    0.102E-01
DAV:  11    -0.132685423042E+04    0.38607E-03   -0.22778E-03   936   0.194E-01    0.940E-02
DAV:  12    -0.132685430264E+04   -0.72220E-04   -0.21561E-03   736   0.101E-01    0.792E-02
DAV:  13    -0.132685428447E+04    0.18172E-04   -0.14419E-04   424   0.554E-02
   1 F= -.13268543E+04 E0= -.13268543E+04  d E =-.563061E-11

  free  energy   TOTEN  =     -1326.85428447 eV
  energy  without entropy=    -1326.85428447  energy(sigma->0) =    -1326.85428447
```

It has 2 holes more than the nominal charges would give. It started from the atoms of charge 0, with that cation's neighbours drawn in. In 22 steps F fell by 2.32 eV, E0 ended at −1326.8543 eV, and the largest force ended at 0.069 eV/Å. Its electrons are even in number, and this run had no unpaired spins. The relaxation and the second sampling of k took 60 min of wall time on 16 CPU cores.

Its atoms are Cl 1 to 49, K 50 to 51, Zn 52 to 63, Cs 64 to 75, Au 76 to 83 and Tl 84 to 85. These are the relaxed atoms nearest to the defect, and any others that moved far.

| Atom | From the defect (Å) | Offset x, y, z (Å) | Moved (Å) |
|---|---|---|---|
| Cl49 (the defect's) | 0.00 | 0.00 0.00 0.00 |  |
| Au79 | 2.31 | −1.60 0.42 −1.61 | 0.52 |
| Cl40 | 3.15 | 0.09 0.13 −3.15 | 0.66 |
| Cl26 | 3.16 | 2.93 0.70 0.96 | 0.42 |
| Cl20 | 3.31 | −3.27 0.51 −0.03 | 0.51 |
| Cs68 | 3.38 | 0.51 −1.29 3.09 | 0.37 |
| Cl37 | 3.56 | 0.85 −3.44 −0.30 | 0.29 |
| Cs73 | 3.63 | 1.61 3.00 −1.26 | 0.22 |
| Cl19 | 3.85 | −1.31 3.57 0.60 | 0.07 |
| Zn53 | 3.99 | −1.38 −3.74 0.02 | 0.14 |
| Cl14 | 4.09 | −2.36 −2.81 1.79 | 0.19 |
| Cl15 | 4.30 | −2.38 −3.05 −1.88 | 0.26 |
| Zn55 | 4.49 | −3.46 2.81 0.52 | 0.28 |
| Tl85 | 4.55 | 0.29 −3.01 −3.39 | 0.23 |
| Cl42 | 4.78 | −1.47 3.08 −3.34 | 0.33 |
| Au77 | 4.87 | −3.20 1.59 −3.31 | 0.59 |
| Cl6 | 6.04 | −5.23 0.44 −2.99 | 0.45 |
| Cl41 | 6.16 | −4.71 3.87 −0.90 | 0.34 |
| Cs72 | 6.50 | −0.83 1.33 −6.31 | 0.33 |
| Cl8 | 7.46 | −4.20 2.19 −5.76 | 0.46 |

VASP's levels round the last filled one were these, in eV.

```
 k-point     1 :       0.2300   -0.2300    0.2500
  band No.  band energies     occupation
    356      -0.3455      2.00000
    357      -0.3077      2.00000
    358      -0.2284      2.00000
    359      -0.2078      2.00000
    360      -0.1832      2.00000
    361       0.0479      2.00000
    362       0.5113      0.00000
    363       3.0539      0.00000
    364       3.7679      0.00000
    365       4.0003      0.00000
    366       4.1371      0.00000
    367       4.2528      0.00000
```

The mean potential at the atoms differs from the perfect cell's so that −0.019 eV is added to each, and the perfect cell's highest filled level, −0.091 eV, is taken away. The shares are from VASP's projections on the atoms.

| Band | Level (eV) | Filling | Atoms spanned | Largest shares |
|---|---|---|---|---|
| 361 | 0.12 | 1.00 | 4.1 | Au81 42%, Au83 24%, Cl18 6% |
| 362 | 0.58 | 0.00 | 5.4 | Au79 32%, Au77 20%, Cl49 17% |
| 363 | 3.13 | 0.00 | 6 | Au77 27%, Au79 24%, Cl42 11% |

VASP's potentials at the atoms were these, in eV.

```
       1 -97.4674       2 -97.1884       3 -97.1484       4 -97.1338       5 -97.4622
       6 -98.7986       7 -98.8652       8 -98.2135       9 -97.2254      10 -97.2089
      11 -97.5645      12 -98.1075      13 -97.1934      14 -96.8846      15 -97.0682
      16 -97.7358      17 -97.0400      18 -97.3996      19 -97.9924      20 -98.8531
      21 -98.1169      22 -98.0149      23 -97.8613      24 -97.1314      25 -97.3168
      26 -97.1054      27 -97.1776      28 -97.2356      29 -97.2675      30 -98.3466
      31 -98.6351      32 -97.3183      33 -97.2856      34 -97.2635      35 -97.5251
      36 -98.3124      37 -97.0653      38 -96.9967      39 -97.0094      40 -98.2390
      41 -97.1528      42 -98.1680      43 -97.7821      44 -98.3292      45 -97.8973
      46 -98.0687      47 -97.8910      48 -97.0861      49 -97.9253      50 -15.1340
      51 -15.1265      52 -44.0059      53 -42.9229      54 -43.2288      55 -43.5062
      56 -43.3194      57 -43.2238      58 -43.5661      59 -42.9737      60 -43.2193
      61 -43.3312      62 -43.3981      63 -43.1497      64 -54.4216      65 -54.3782
      66 -54.5291      67 -54.4933      68 -54.5141      69 -54.4503      70 -54.6302
      71 -54.4614      72 -54.6579      73 -54.7110      74 -54.6467      75 -54.4547
      76 -76.5506      77 -78.3877      78 -76.8615      79 -79.1666      80 -76.4566
      81 -76.4889      82 -76.8700      83 -76.6212      84 -93.5581      85 -93.6138
```

Au77, 4.9 Å away, lies 1.7 V from the far atoms' median. So the alignment leaves out Cl8.

The point-charge model gives +0.246 eV for the images. Beyond 6.78 Å the 37 remaining far atoms' potentials differ from the model's by −0.009 V, with a scatter of 0.096 V. So E_corr = 0.246 − (+1)(−0.009) = +0.255 eV.

E_defect − E_perfect = −1326.8543 − (−1320.6135) = −6.241 eV.

With the second sampling of k the same atoms gave this.

```
   1 F= -.13268552E+04 E0= -.13268552E+04  d E =-.231612E-32
```

There the difference is −1326.8552 − (−1320.6149) = −6.240 eV. The error bar is √(0.001² + 0.096² + 0.002²), which is rounded to 0.10 eV.

Against the pure elements, with E_F = 0, E_f = −6.241 + (0.255) − (−5.949) + (+1)(−0.590) = −0.63 ± 0.10 eV. It becomes −0.63 − (−0.49) = −0.14 eV when fixed by the rival phases.

##### Charge +1, another start

VASP printed this energy after each step of the relaxation, in eV, and then these last iterations.

```
   1 F= -.13244879E+04 E0= -.13244864E+04  d E =-.286339E-02  mag=     0.1465
   1 F= -.13253661E+04 E0= -.13253661E+04  d E =-.132537E+04  mag=     0.0002
   2 F= -.13254518E+04 E0= -.13254518E+04  d E =-.132545E+04  mag=    -0.0002
   3 F= -.13257768E+04 E0= -.13257768E+04  d E =-.132578E+04  mag=    -0.0000
   4 F= -.13258455E+04 E0= -.13258455E+04  d E =-.132585E+04  mag=     0.0000
   5 F= -.13259519E+04 E0= -.13259519E+04  d E =-.132595E+04  mag=    -0.0000
   6 F= -.13258202E+04 E0= -.13258202E+04  d E =-.132582E+04  mag=    -0.0000
   7 F= -.13259789E+04 E0= -.13259789E+04  d E =-.132598E+04  mag=    -0.0000
   8 F= -.13260078E+04 E0= -.13260078E+04  d E =-.132601E+04  mag=     0.0000
   9 F= -.13259628E+04 E0= -.13259628E+04  d E =-.132596E+04  mag=     0.0000
  10 F= -.13260211E+04 E0= -.13260211E+04  d E =-.132602E+04  mag=     0.0000
  11 F= -.13260208E+04 E0= -.13260208E+04  d E =-.132602E+04  mag=     0.0000
  12 F= -.13260425E+04 E0= -.13260425E+04  d E =-.132604E+04  mag=     0.0000
  13 F= -.13260382E+04 E0= -.13260382E+04  d E =-.132604E+04  mag=     0.0000
  14 F= -.13260316E+04 E0= -.13260316E+04  d E =-.132603E+04  mag=    -0.0000
  15 F= -.13259717E+04 E0= -.13259717E+04  d E =-.132597E+04  mag=     0.0000
  16 F= -.13260495E+04 E0= -.13260495E+04  d E =-.132605E+04  mag=     0.0000
  17 F= -.13260735E+04 E0= -.13260735E+04  d E =-.132607E+04  mag=    -0.0000
  18 F= -.13261098E+04 E0= -.13261098E+04  d E =-.132611E+04  mag=    -0.0000
  19 F= -.13261058E+04 E0= -.13261058E+04  d E =-.132611E+04  mag=    -0.0000
  20 F= -.13261506E+04 E0= -.13261506E+04  d E =-.132615E+04  mag=     0.0000
  21 F= -.13260694E+04 E0= -.13260694E+04  d E =-.132607E+04  mag=     0.0000
  22 F= -.13261873E+04 E0= -.13261873E+04  d E =-.132619E+04  mag=    -0.0000
  23 F= -.13261794E+04 E0= -.13261794E+04  d E =-.132618E+04  mag=    -0.0000
  24 F= -.13261796E+04 E0= -.13261796E+04  d E =-.132618E+04  mag=    -0.0000
  25 F= -.13261758E+04 E0= -.13261758E+04  d E =-.132618E+04  mag=     0.0000
  26 F= -.13261953E+04 E0= -.13261953E+04  d E =-.132620E+04  mag=     0.0000
  27 F= -.13260919E+04 E0= -.13260919E+04  d E =-.132609E+04  mag=    -0.0000
  28 F= -.13262074E+04 E0= -.13262074E+04  d E =-.132621E+04  mag=     0.0000
  29 F= -.13262075E+04 E0= -.13262075E+04  d E =-.132621E+04  mag=     0.0000
  30 F= -.13261948E+04 E0= -.13261948E+04  d E =-.132619E+04  mag=    -0.0000
  31 F= -.13262008E+04 E0= -.13262008E+04  d E =-.132620E+04  mag=    -0.0000
  32 F= -.13261942E+04 E0= -.13261942E+04  d E =-.132619E+04  mag=    -0.0000
  33 F= -.13261978E+04 E0= -.13261978E+04  d E =-.132620E+04  mag=     0.0000
  34 F= -.13261623E+04 E0= -.13261623E+04  d E =-.132616E+04  mag=     0.0000
  35 F= -.13262065E+04 E0= -.13262065E+04  d E =-.132621E+04  mag=    -0.0000
   1 F= -.13262069E+04 E0= -.13262069E+04  d E =-.344969E-08  mag=    -0.0000

       N       E                     dE             d eps       ncg     rms          rms(c)
DAV:   1    -0.132620693901E+04   -0.13262E+04   -0.10497E-04   840   0.110E-02    0.464E-02
DAV:   2    -0.132620693816E+04    0.84937E-06   -0.54562E-06   840   0.451E-03    0.439E-02
DAV:   3    -0.132620693763E+04    0.52797E-06   -0.10800E-06   840   0.200E-03
   1 F= -.13262069E+04 E0= -.13262069E+04  d E =-.344969E-08  mag=    -0.0000

  free  energy   TOTEN  =     -1326.20693763 eV
  energy  without entropy=    -1326.20693763  energy(sigma->0) =    -1326.20693763
```

It started from PET-MAD's structure, with the bonds round one or two ions bent to hold the extra charge, slightly shaken. In 37 steps F fell by 1.72 eV, E0 ended at −1326.2069 eV, and the largest force ended at 0.189 eV/Å. The cell's moment is 0.00 μB. The relaxation and the second sampling of k took 48 min of wall time on 60 CPU cores.

Its atoms are Cl 1 to 49, K 50 to 51, Zn 52 to 63, Cs 64 to 75, Au 76 to 83 and Tl 84 to 85. These are the relaxed atoms nearest to the defect, and any others that moved far or hold much spin, with the moments that VASP found in their spheres.

| Atom | From the defect (Å) | Offset x, y, z (Å) | Moved (Å) | Moment (μB) |
|---|---|---|---|---|
| Cl49 (the defect's) | 0.00 | 0.00 0.00 0.00 |  | 0.01 |
| Zn63 | 2.28 | 2.05 0.49 0.87 | 0.94 | 0.00 |
| Cl19 | 3.26 | −1.69 2.52 −1.18 | 0.39 | 0.00 |
| Cs68 | 3.29 | −0.07 −2.74 1.83 | 0.68 | 0.00 |
| Cl26 | 3.49 | 3.38 −0.33 −0.77 | 1.10 | 0.00 |
| Cs73 | 3.52 | 1.37 1.86 −2.66 | 0.23 | 0.00 |
| Au79 | 3.53 | −1.70 −0.86 −2.97 | 0.33 | 0.20 |
| Cl23 | 3.64 | 2.10 2.87 0.76 | 0.19 | 0.00 |
| Cl27 | 3.72 | 2.19 −0.12 3.00 | 0.28 | 0.00 |
| Cl20 | 3.75 | −3.39 −0.77 −1.42 | 0.35 | 0.03 |
| Cl1 | 3.86 | −1.75 −0.28 3.43 | 0.11 | 0.00 |
| Cs70 | 4.07 | −1.59 2.91 2.36 | 0.34 | 0.00 |
| Zn55 | 4.18 | −3.74 1.53 −1.09 | 0.26 | 0.00 |
| Cl40 | 4.45 | 0.13 −1.08 −4.32 | 0.30 | 0.03 |
| Cl30 | 5.62 | 3.49 −0.51 −4.38 | 0.64 | −0.07 |
| Au77 | 5.74 | −3.39 0.61 −4.60 | 0.31 | 0.32 |
| K50 | 5.75 | −4.58 −1.52 3.13 | 0.30 | 0.00 |
| Zn61 | 5.97 | 5.81 1.11 −0.81 | 0.36 | 0.00 |
| Cl17 | 6.06 | 4.99 2.13 −2.69 | 0.98 | −0.12 |
| K51 | 6.08 | 5.02 −1.45 3.11 | 0.35 | 0.00 |
| Cl41 | 6.19 | −5.04 2.62 −2.46 | 0.45 | 0.01 |
| Cs72 | 6.43 | 2.02 1.92 5.80 | 0.32 | 0.00 |
| Cl4 | 6.68 | 0.97 −5.31 3.93 | 0.40 | 0.00 |
| Cl12 | 6.80 | 1.60 2.00 −6.30 | 0.30 | 0.00 |
| Au81 | 7.18 | 5.73 0.38 −4.31 | 0.60 | −0.40 |
| Cl29 | 8.65 | 6.39 −1.78 −5.55 | 0.92 | −0.11 |

VASP's levels round the last filled one were these, in eV.

```
 spin component 1
 k-point     1 :       0.2300   -0.2300    0.2500
  band No.  band energies     occupation
    356      -0.4515      1.00000
    357      -0.3944      1.00000
    358      -0.3492      1.00000
    359      -0.3160      1.00000
    360      -0.2688      1.00000
    361      -0.2137      1.00000
    362       0.7821      0.00000
    363       3.2857      0.00000
    364       3.6929      0.00000
    365       3.9032      0.00000
    366       4.0808      0.00000
    367       4.1746      0.00000
 spin component 2
 k-point     1 :       0.2300   -0.2300    0.2500
  band No.  band energies     occupation
    356      -0.4620      1.00000
    357      -0.3554      1.00000
    358      -0.3342      1.00000
    359      -0.3049      1.00000
    360      -0.2220      1.00000
    361       0.0476      1.00000
    362       0.2025      0.00000
    363       3.3777      0.00000
    364       3.6570      0.00000
    365       3.8955      0.00000
    366       4.0680      0.00000
    367       4.1529      0.00000
```

The mean potential at the atoms differs from the perfect cell's so that −0.029 eV is added to each, and the perfect cell's highest filled level, −0.091 eV, is taken away. The shares are from VASP's projections on the atoms.

| Spin | Band | Level (eV) | Filling | Atoms spanned | Largest shares |
|---|---|---|---|---|---|
| up | 361 | −0.15 | 1.00 | 9.6 | Au82 21%, Au80 17%, Au76 12% |
| up | 362 | 0.84 | 0.00 | 3.3 | Au81 50%, Cl17 13%, Cl29 12% |
| up | 363 | 3.35 | 0.00 | 7.1 | Au77 28%, Au79 19%, Cl42 10% |
| down | 361 | 0.11 | 1.00 | 5.2 | Au81 37%, Cl29 13%, Cl17 12% |
| down | 362 | 0.26 | 0.00 | 4.7 | Au77 37%, Au79 24%, Cl8 9% |
| down | 363 | 3.44 | 0.00 | 10.6 | Au77 21%, Au79 17%, Cl42 8% |

The orbital that holds the hole, or part of it, spans 4.7 atoms and lies near the valence band's edge, so the hole has gone to the band. Another start for this charge left no carrier in a band, and that one counts as the defect's own state. Its cell's energy is 0.65 eV lower than this.

##### Charge 0, started as an atom caged in void 4

VASP printed this energy after each step of the relaxation, in eV, and then these last iterations.

```
   1 F= -.13248020E+04 E0= -.13248020E+04  d E =-.240161E-24  mag=     1.0000
   1 F= -.13254539E+04 E0= -.13254539E+04  d E =-.132545E+04  mag=     1.0000
   2 F= -.13260155E+04 E0= -.13260155E+04  d E =-.132602E+04  mag=     1.0000
   3 F= -.13262226E+04 E0= -.13262226E+04  d E =-.132622E+04  mag=     1.0000
   4 F= -.13263078E+04 E0= -.13263078E+04  d E =-.132631E+04  mag=     1.0000
   5 F= -.13263547E+04 E0= -.13263547E+04  d E =-.132635E+04  mag=     1.0000
   6 F= -.13263857E+04 E0= -.13263857E+04  d E =-.132639E+04  mag=     1.0000
   7 F= -.13264035E+04 E0= -.13264035E+04  d E =-.132640E+04  mag=     1.0000
   8 F= -.13264167E+04 E0= -.13264167E+04  d E =-.132642E+04  mag=     1.0000
   9 F= -.13264296E+04 E0= -.13264296E+04  d E =-.132643E+04  mag=     1.0000
  10 F= -.13264403E+04 E0= -.13264403E+04  d E =-.132644E+04  mag=     1.0000
  11 F= -.13264466E+04 E0= -.13264466E+04  d E =-.132645E+04  mag=     1.0000
  12 F= -.13264508E+04 E0= -.13264508E+04  d E =-.132645E+04  mag=     1.0000
  13 F= -.13264547E+04 E0= -.13264547E+04  d E =-.132645E+04  mag=     1.0000
  14 F= -.13264577E+04 E0= -.13264577E+04  d E =-.132646E+04  mag=     1.0000
  15 F= -.13264600E+04 E0= -.13264600E+04  d E =-.132646E+04  mag=     1.0000
  16 F= -.13264610E+04 E0= -.13264610E+04  d E =-.132646E+04  mag=     1.0000
   1 F= -.13264620E+04 E0= -.13264620E+04  d E =-.617658E-24  mag=     1.0000
   1 F= -.13264504E+04 E0= -.13264504E+04  d E =-.156721E-23  mag=     1.0000
   1 F= -.13264604E+04 E0= -.13264604E+04  d E =-.954971E-26  mag=     1.0000
   1 F= -.13264334E+04 E0= -.13264334E+04  d E =-.895270E-11  mag=     1.0000
   1 F= -.13264628E+04 E0= -.13264628E+04  d E =-.669342E-25  mag=     1.0000

       N       E                     dE             d eps       ncg     rms          rms(c)
...
DAV:   8    -0.132647374043E+04    0.46854E-02   -0.34262E-02  1875   0.443E-01    0.471E-01
DAV:   9    -0.132646945382E+04    0.42866E-02   -0.95078E-03  2160   0.500E-01    0.214E-01
DAV:  10    -0.132646437032E+04    0.50835E-02   -0.94402E-03  2355   0.521E-01    0.183E-01
DAV:  11    -0.132646295586E+04    0.14145E-02   -0.11421E-02  1920   0.303E-01    0.168E-01
DAV:  12    -0.132646289551E+04    0.60350E-04   -0.52279E-03  1710   0.156E-01    0.149E-01
DAV:  13    -0.132646276347E+04    0.13204E-03   -0.40900E-04  1080   0.112E-01
   1 F= -.13264628E+04 E0= -.13264628E+04  d E =-.669342E-25  mag=     1.0000

  free  energy   TOTEN  =     -1326.46276347 eV
  energy  without entropy=    -1326.46276347  energy(sigma->0) =    -1326.46276347
```

It has 1 hole more than the nominal charges would give. It started from the perfect crystal's positions, slightly shaken. In 22 steps F fell by 1.66 eV, E0 ended at −1326.4628 eV, and the largest force ended at 0.066 eV/Å. The cell's moment is 1.00 μB. The relaxation and the second sampling of k took 33 min of wall time on 60 CPU cores.

Its atoms are Cl 1 to 49, K 50 to 51, Zn 52 to 63, Cs 64 to 75, Au 76 to 83 and Tl 84 to 85. These are the relaxed atoms nearest to the defect, and any others that moved far or hold much spin, with the moments that VASP found in their spheres.

| Atom | From the defect (Å) | Offset x, y, z (Å) | Moved (Å) | Moment (μB) |
|---|---|---|---|---|
| Cl49 (the defect's) | 0.00 | 0.00 0.00 0.00 |  | 0.23 |
| Au79 | 2.41 | −1.58 0.15 −1.81 | 0.39 | 0.35 |
| Cl26 | 3.24 | 3.08 0.62 0.77 | 0.64 | 0.02 |
| Cs68 | 3.29 | 0.43 −1.39 2.95 | 0.45 | 0.00 |
| Cl40 | 3.35 | 0.17 −0.11 −3.34 | 0.51 | 0.07 |
| Cl20 | 3.40 | −3.38 0.27 −0.29 | 0.52 | 0.06 |
| Cs73 | 3.48 | 1.54 2.76 −1.45 | 0.34 | 0.00 |
| Cl37 | 3.66 | 0.74 −3.54 −0.55 | 0.24 | 0.00 |
| Cl19 | 3.72 | −1.44 3.41 0.30 | 0.16 | 0.00 |
| Zn53 | 4.13 | −1.48 −3.85 −0.19 | 0.13 | 0.00 |
| Cl14 | 4.15 | −2.43 −2.95 1.61 | 0.18 | 0.00 |
| Zn55 | 4.36 | −3.56 2.51 0.24 | 0.20 | 0.00 |
| Zn63 | 4.50 | 3.18 2.02 2.47 | 0.21 | 0.00 |
| Cl15 | 4.59 | −2.53 −3.22 −2.07 | 0.19 | 0.00 |

VASP's levels round the last filled one were these, in eV.

```
 spin component 1
 k-point     1 :       0.2300   -0.2300    0.2500
  band No.  band energies     occupation
    357      -0.3111      1.00000
    358      -0.2954      1.00000
    359      -0.2580      1.00000
    360      -0.2395      1.00000
    361      -0.0216      1.00000
    362       0.3323      1.00000
    363       3.3169      0.00000
    364       3.7771      0.00000
    365       4.0064      0.00000
    366       4.1437      0.00000
    367       4.2508      0.00000
    368       4.2970      0.00000
 spin component 2
 k-point     1 :       0.2300   -0.2300    0.2500
  band No.  band energies     occupation
    356      -0.3330      1.00000
    357      -0.3076      1.00000
    358      -0.2944      1.00000
    359      -0.2547      1.00000
    360      -0.2316      1.00000
    361      -0.0204      1.00000
    362       1.0660      0.00000
    363       3.4479      0.00000
    364       3.8009      0.00000
    365       4.0272      0.00000
    366       4.1486      0.00000
    367       4.2616      0.00000
```

The mean potential at the atoms differs from the perfect cell's so that −0.046 eV is added to each, and the perfect cell's highest filled level, −0.091 eV, is taken away. The shares are from VASP's projections on the atoms.

| Spin | Band | Level (eV) | Filling | Atoms spanned | Largest shares |
|---|---|---|---|---|---|
| up | 362 | 0.38 | 1.00 | 4.7 | Au79 37%, Cl49 20%, Au77 16% |
| up | 363 | 3.36 | 0.00 | 7.2 | Au79 24%, Au77 23%, Cl20 10% |
| down | 361 | 0.03 | 1.00 | 4 | Au81 40%, Au83 27%, Cl18 6% |
| down | 362 | 1.11 | 0.00 | 3.8 | Au79 43%, Cl49 23%, Au77 12% |
| down | 363 | 3.49 | 0.00 | 9.1 | Au77 22%, Au79 19%, Cl42 8% |

E_defect − E_perfect = −1326.4628 − (−1320.6135) = −5.849 eV.

With the second sampling of k the same atoms gave this.

```
   1 F= -.13264643E+04 E0= -.13264643E+04  d E =-.219399E-20  mag=     1.0000
```

There the difference is −1326.4643 − (−1320.6149) = −5.849 eV. The error bar is √(0.000² + 0.005²), which is rounded to 0.01 eV.

Against the pure elements, with E_F = 0, E_f = −5.849 − (−5.949) = 0.10 ± 0.01 eV. It becomes 0.10 − (−0.49) = 0.59 eV when fixed by the rival phases.

##### Charge 0, another start, started as an atom caged in void 3

VASP printed this energy after each step of the relaxation, in eV, and then these last iterations.

```
   1 F= -.13252643E+04 E0= -.13252643E+04  d E =-.499111E-18  mag=     0.9999
   1 F= -.13259294E+04 E0= -.13259294E+04  d E =-.132593E+04  mag=     0.9997
   2 F= -.13262662E+04 E0= -.13262662E+04  d E =-.132627E+04  mag=     1.0002
   3 F= -.13263470E+04 E0= -.13263470E+04  d E =-.132635E+04  mag=     0.9996
   4 F= -.13263794E+04 E0= -.13263794E+04  d E =-.132638E+04  mag=     1.0004
   5 F= -.13264027E+04 E0= -.13264027E+04  d E =-.132640E+04  mag=     1.0003
   6 F= -.13264161E+04 E0= -.13264161E+04  d E =-.132642E+04  mag=     0.9999
   7 F= -.13264226E+04 E0= -.13264226E+04  d E =-.132642E+04  mag=     0.9998
   8 F= -.13264263E+04 E0= -.13264263E+04  d E =-.132643E+04  mag=     1.0000
   9 F= -.13264274E+04 E0= -.13264274E+04  d E =-.132643E+04  mag=     1.0000
  10 F= -.13264304E+04 E0= -.13264304E+04  d E =-.132643E+04  mag=     1.0000
  11 F= -.13264300E+04 E0= -.13264300E+04  d E =-.132643E+04  mag=     0.9999
  12 F= -.13264319E+04 E0= -.13264319E+04  d E =-.132643E+04  mag=     1.0000
   1 F= -.13264319E+04 E0= -.13264319E+04  d E =-.853745E-11  mag=     1.0000

       N       E                     dE             d eps       ncg     rms          rms(c)
...
DAV:   3    -0.132643563496E+04    0.38363E-01   -0.18717E-01  1590   0.712E-01    0.648E-01
DAV:   4    -0.132643383687E+04    0.17981E-02   -0.65610E-02  2055   0.555E-01    0.423E-01
DAV:   5    -0.132643326652E+04    0.57035E-03   -0.87310E-03  1770   0.215E-01    0.300E-01
DAV:   6    -0.132643260926E+04    0.65726E-03   -0.10587E-03  1500   0.127E-01    0.127E-01
DAV:   7    -0.132643205263E+04    0.55663E-03   -0.72378E-04  1290   0.136E-01    0.492E-02
DAV:   8    -0.132643192881E+04    0.12382E-03   -0.82337E-04  1320   0.912E-02
   1 F= -.13264319E+04 E0= -.13264319E+04  d E =-.853745E-11  mag=     1.0000

  free  energy   TOTEN  =     -1326.43192881 eV
  energy  without entropy=    -1326.43192881  energy(sigma->0) =    -1326.43192881
```

It has 1 hole more than the nominal charges would give. It started from the perfect crystal's positions, slightly shaken. In 14 steps F fell by 1.17 eV, E0 ended at −1326.4319 eV, and the largest force ended at 0.019 eV/Å. The cell's moment is 1.00 μB. The relaxation and the second sampling of k took 20 min of wall time on 60 CPU cores.

Its atoms are Cl 1 to 49, K 50 to 51, Zn 52 to 63, Cs 64 to 75, Au 76 to 83 and Tl 84 to 85. These are the relaxed atoms nearest to the defect, and any others that moved far or hold much spin, with the moments that VASP found in their spheres.

| Atom | From the defect (Å) | Offset x, y, z (Å) | Moved (Å) | Moment (μB) |
|---|---|---|---|---|
| Cl49 (the defect's) | 0.00 | 0.00 0.00 0.00 |  | 0.26 |
| Au76 | 2.41 | −1.15 1.96 0.78 | 0.26 | 0.39 |
| Cl4 | 3.27 | 0.49 −3.19 −0.52 | 0.45 | 0.02 |
| Cs65 | 3.28 | −0.98 −1.63 2.67 | 0.33 | 0.00 |
| Cl33 | 3.35 | 2.93 −1.04 1.24 | 0.21 | 0.00 |
| Cs68 | 3.39 | −0.43 0.12 −3.36 | 0.34 | 0.00 |
| Cl1 | 3.39 | −2.27 2.18 −1.25 | 0.31 | 0.07 |
| Cl27 | 3.45 | 1.75 2.63 −1.39 | 0.27 | 0.00 |
| Cl5 | 3.47 | −0.28 1.81 2.95 | 0.15 | 0.06 |
| Cl10 | 3.59 | −3.26 −1.48 0.10 | 0.09 | 0.00 |
| Cl48 | 4.10 | 2.78 −1.18 −2.77 | 0.17 | 0.00 |
| Zn60 | 4.29 | 2.20 −3.15 −1.91 | 0.07 | 0.00 |
| K51 | 4.51 | 4.33 0.80 −0.97 | 0.11 | 0.00 |
| Cs72 | 4.90 | 1.73 4.26 1.70 | 0.11 | 0.00 |
| Cl8 | 5.22 | −1.69 4.75 1.35 | 0.31 | 0.05 |

VASP's levels round the last filled one were these, in eV.

```
 spin component 1
 k-point     1 :       0.2300   -0.2300    0.2500
  band No.  band energies     occupation
    357      -0.2932      1.00000
    358      -0.2749      1.00000
    359      -0.2243      1.00000
    360      -0.1475      1.00000
    361      -0.0116      1.00000
    362       0.5434      1.00000
    363       3.5567      0.00000
    364       3.8631      0.00000
    365       4.0382      0.00000
    366       4.1266      0.00000
    367       4.2187      0.00000
    368       4.2635      0.00000
 spin component 2
 k-point     1 :       0.2300   -0.2300    0.2500
  band No.  band energies     occupation
    356      -0.3879      1.00000
    357      -0.2914      1.00000
    358      -0.2745      1.00000
    359      -0.2231      1.00000
    360      -0.1443      1.00000
    361      -0.0109      1.00000
    362       1.4799      0.00000
    363       3.5623      0.00000
    364       3.8653      0.00000
    365       4.0532      0.00000
    366       4.1358      0.00000
    367       4.2494      0.00000
```

The mean potential at the atoms differs from the perfect cell's so that −0.051 eV is added to each, and the perfect cell's highest filled level, −0.091 eV, is taken away. The shares are from VASP's projections on the atoms.

| Spin | Band | Level (eV) | Filling | Atoms spanned | Largest shares |
|---|---|---|---|---|---|
| up | 362 | 0.58 | 1.00 | 3.6 | Au76 43%, Cl49 26%, Cl1 8% |
| up | 363 | 3.60 | 0.00 | 17.5 | Au77 14%, Au81 10%, Au79 9% |
| down | 361 | 0.03 | 1.00 | 4 | Au81 39%, Au83 29%, Cl18 6% |
| down | 362 | 1.52 | 0.00 | 3 | Au76 49%, Cl49 27%, Cl1 8% |

E_defect − E_perfect = −1326.4319 − (−1320.6135) = −5.818 eV.

With the second sampling of k the same atoms gave this.

```
   1 F= -.13264338E+04 E0= -.13264338E+04  d E =-.312294E-12  mag=     1.0000
```

There the difference is −1326.4337 − (−1320.6149) = −5.819 eV. The error bar is √(0.000² + 0.001²), which is rounded to 0.01 eV.

Against the pure elements, with E_F = 0, E_f = −5.818 − (−5.949) = 0.13 ± 0.01 eV. It becomes 0.13 − (−0.49) = 0.62 eV when fixed by the rival phases. The first start shown for this charge has a formation energy lower by 0.031 eV, and that one counts.

##### Charge 0, another start

VASP printed this energy after each step of the relaxation, in eV, and then these last iterations.

```
   1 F= -.13249447E+04 E0= -.13249405E+04  d E =-.853144E-02  mag=     0.9997
   1 F= -.13255844E+04 E0= -.13255788E+04  d E =-.132558E+04  mag=     0.0651
   2 F= -.13257423E+04 E0= -.13257367E+04  d E =-.132574E+04  mag=    -0.1943
   3 F= -.13258954E+04 E0= -.13258901E+04  d E =-.132590E+04  mag=    -0.2481
   4 F= -.13259784E+04 E0= -.13259732E+04  d E =-.132598E+04  mag=    -0.2973
   5 F= -.13260155E+04 E0= -.13260105E+04  d E =-.132602E+04  mag=    -0.3581
   6 F= -.13260378E+04 E0= -.13260331E+04  d E =-.132604E+04  mag=    -0.4433
   7 F= -.13260516E+04 E0= -.13260477E+04  d E =-.132605E+04  mag=    -0.5409
   8 F= -.13260618E+04 E0= -.13260581E+04  d E =-.132606E+04  mag=    -0.6128
   9 F= -.13260701E+04 E0= -.13260671E+04  d E =-.132607E+04  mag=    -0.6727
  10 F= -.13260746E+04 E0= -.13260730E+04  d E =-.132607E+04  mag=    -0.7765
  11 F= -.13260579E+04 E0= -.13260579E+04  d E =-.132606E+04  mag=    -1.0250
  12 F= -.13260823E+04 E0= -.13260822E+04  d E =-.132608E+04  mag=    -0.9094
  13 F= -.13260873E+04 E0= -.13260868E+04  d E =-.132609E+04  mag=    -0.8736
  14 F= -.13260844E+04 E0= -.13260843E+04  d E =-.132608E+04  mag=    -0.8388
  15 F= -.13260921E+04 E0= -.13260921E+04  d E =-.132609E+04  mag=    -0.8987
  16 F= -.13260953E+04 E0= -.13260953E+04  d E =-.132610E+04  mag=    -0.9566
  17 F= -.13260981E+04 E0= -.13260981E+04  d E =-.132610E+04  mag=    -0.9755
  18 F= -.13260979E+04 E0= -.13260979E+04  d E =-.132610E+04  mag=    -1.0487
  19 F= -.13261019E+04 E0= -.13261019E+04  d E =-.132610E+04  mag=    -1.0333
   1 F= -.13261025E+04 E0= -.13261025E+04  d E =-.528719E-04  mag=    -1.0000

       N       E                     dE             d eps       ncg     rms          rms(c)
...
DAV:   5    -0.132611049436E+04    0.14028E-02   -0.37792E-02  1575   0.457E-01    0.854E-01
DAV:   6    -0.132610707006E+04    0.34243E-02   -0.85125E-03  1710   0.310E-01    0.558E-01
DAV:   7    -0.132610381811E+04    0.32520E-02   -0.76250E-03  2100   0.310E-01    0.166E-01
DAV:   8    -0.132610289552E+04    0.92258E-03   -0.33512E-03  1845   0.180E-01    0.179E-01
DAV:   9    -0.132610263326E+04    0.26226E-03   -0.29552E-03  1905   0.123E-01    0.932E-02
DAV:  10    -0.132610252260E+04    0.11066E-03   -0.46925E-04  1125   0.114E-01
   1 F= -.13261025E+04 E0= -.13261025E+04  d E =-.528719E-04  mag=    -1.0000

  free  energy   TOTEN  =     -1326.10252260 eV
  energy  without entropy=    -1326.10246973  energy(sigma->0) =    -1326.10249616
```

It started from PET-MAD's structure, with the bonds round one or two ions bent to hold the extra charge, slightly shaken. In 21 steps F fell by 1.16 eV, E0 ended at −1326.1025 eV, and the largest force ended at 0.040 eV/Å. The cell's moment is −1.00 μB. The relaxation and the second sampling of k took 18 min of wall time on 60 CPU cores.

Its atoms are Cl 1 to 49, K 50 to 51, Zn 52 to 63, Cs 64 to 75, Au 76 to 83 and Tl 84 to 85. These are the relaxed atoms nearest to the defect, and any others that moved far or hold much spin, with the moments that VASP found in their spheres.

| Atom | From the defect (Å) | Offset x, y, z (Å) | Moved (Å) | Moment (μB) |
|---|---|---|---|---|
| Cl49 (the defect's) | 0.00 | 0.00 0.00 0.00 |  | 0.00 |
| Zn63 | 2.26 | 2.12 0.35 0.70 | 0.95 | 0.00 |
| Cl19 | 3.21 | −1.52 2.40 −1.49 | 0.46 | 0.00 |
| Cs68 | 3.28 | 0.06 −2.94 1.44 | 0.60 | 0.00 |
| Cl26 | 3.47 | 3.28 −0.67 −0.93 | 0.81 | 0.00 |
| Cl23 | 3.58 | 2.31 2.71 0.41 | 0.14 | 0.00 |
| Cs70 | 3.59 | −1.41 2.62 2.01 | 0.37 | 0.00 |
| Cs73 | 3.63 | 1.52 1.55 −2.91 | 0.31 | 0.00 |
| Cl1 | 3.68 | −1.64 −0.61 3.23 | 0.25 | 0.00 |
| Cl27 | 3.68 | 2.32 −0.19 2.86 | 0.09 | 0.00 |
| Cl20 | 3.70 | −3.05 −1.04 −1.80 | 0.24 | 0.00 |
| Au79 | 3.75 | −1.31 −1.19 −3.31 | 0.13 | −0.02 |
| Zn55 | 3.92 | −3.47 1.20 −1.39 | 0.15 | 0.00 |
| Cl21 | 4.33 | −4.17 0.80 0.81 | 0.07 | 0.00 |
| Cl45 | 5.63 | 5.44 1.05 1.00 | 0.30 | 0.00 |
| K51 | 6.01 | 5.08 −1.63 2.76 | 0.35 | 0.00 |
| Cl17 | 6.11 | 5.01 1.98 −2.89 | 0.76 | −0.11 |
| Cl30 | 6.33 | 4.19 −0.96 −4.65 | 0.36 | −0.04 |
| Cl4 | 6.68 | 1.08 −5.52 3.60 | 0.32 | 0.00 |
| Cl39 | 6.93 | −2.55 5.33 −3.63 | 0.31 | −0.01 |
| Au81 | 7.75 | 6.20 0.27 −4.65 | 0.29 | −0.33 |
| Au83 | 8.92 | 8.19 −1.31 −3.27 | 0.13 | −0.12 |
| Cl32 | 9.31 | −1.12 −7.19 5.81 | 0.31 | −0.03 |

VASP's levels round the last filled one were these, in eV.

```
 spin component 1
 k-point     1 :       0.2300   -0.2300    0.2500
  band No.  band energies     occupation
    356      -0.4083      1.00000
    357      -0.3995      1.00000
    358      -0.3005      1.00000
    359      -0.2774      1.00000
    360      -0.2309      1.00000
    361      -0.0246      0.99947
    362       0.0681      0.00053
    363       3.4261      0.00000
    364       3.7679      0.00000
    365       3.9774      0.00000
    366       4.1129      0.00000
    367       4.2285      0.00000
 spin component 2
 k-point     1 :       0.2300   -0.2300    0.2500
  band No.  band energies     occupation
    357      -0.4199      1.00000
    358      -0.3376      1.00000
    359      -0.3046      1.00000
    360      -0.2790      1.00000
    361      -0.2308      1.00000
    362      -0.0496      1.00000
    363       3.3189      0.00000
    364       3.7348      0.00000
    365       3.9684      0.00000
    366       4.1028      0.00000
    367       4.1937      0.00000
    368       4.2595      0.00000
```

The mean potential at the atoms differs from the perfect cell's so that −0.049 eV is added to each, and the perfect cell's highest filled level, −0.091 eV, is taken away. The shares are from VASP's projections on the atoms.

| Spin | Band | Level (eV) | Filling | Atoms spanned | Largest shares |
|---|---|---|---|---|---|
| up | 361 | 0.02 | 1.00 | 4.3 | Au77 34%, Au79 33%, Cl42 5% |
| up | 362 | 0.11 | 0.00 | 4.9 | Au81 40%, Au83 14%, Cl17 12% |
| up | 363 | 3.47 | 0.00 | 10.1 | Au81 23%, Au83 15%, Cl18 8% |
| down | 362 | −0.01 | 1.00 | 4 | Au77 36%, Au79 34%, Cl42 5% |
| down | 363 | 3.36 | 0.00 | 7.3 | Au81 30%, Au83 15%, Cl18 10% |

The orbital that holds the hole, or part of it, spans 4.9 atoms and lies near the valence band's edge, so the hole has gone to the band. Another start for this charge left no carrier in a band, and that one counts as the defect's own state. Its cell's energy is 0.36 eV lower than this.

##### Charge 0, another start, started as an atom caged in void 1

VASP printed this energy after each step of the relaxation, in eV, and then these last iterations.

```
   1 F= -.13252567E+04 E0= -.13252567E+04  d E =-.727474E-21  mag=     1.0009
   1 F= -.13256241E+04 E0= -.13256241E+04  d E =-.132562E+04  mag=     1.0000
   2 F= -.13257524E+04 E0= -.13257524E+04  d E =-.132575E+04  mag=     1.0000
   3 F= -.13257888E+04 E0= -.13257888E+04  d E =-.132579E+04  mag=     1.0000
   4 F= -.13258009E+04 E0= -.13258009E+04  d E =-.132580E+04  mag=     1.0000
   5 F= -.13258093E+04 E0= -.13258093E+04  d E =-.132581E+04  mag=     1.0000
   6 F= -.13258146E+04 E0= -.13258146E+04  d E =-.132581E+04  mag=     1.0000
   7 F= -.13258179E+04 E0= -.13258179E+04  d E =-.132582E+04  mag=     1.0000
   8 F= -.13258185E+04 E0= -.13258185E+04  d E =-.132582E+04  mag=     1.0000
   9 F= -.13258195E+04 E0= -.13258195E+04  d E =-.132582E+04  mag=     1.0000
  10 F= -.13258212E+04 E0= -.13258212E+04  d E =-.132582E+04  mag=     1.0000
   1 F= -.13258209E+04 E0= -.13258209E+04  d E =-.752107E-25  mag=     1.0000

       N       E                     dE             d eps       ncg     rms          rms(c)
...
DAV:   4    -0.132582431372E+04    0.29758E-02   -0.10058E-01  2070   0.736E-01    0.513E-01
DAV:   5    -0.132582337132E+04    0.94240E-03   -0.18369E-02  1770   0.320E-01    0.413E-01
DAV:   6    -0.132582232043E+04    0.10509E-02   -0.23150E-03  1635   0.155E-01    0.182E-01
DAV:   7    -0.132582134607E+04    0.97435E-03   -0.13117E-03  1860   0.185E-01    0.628E-02
DAV:   8    -0.132582096345E+04    0.38262E-03   -0.97513E-04  1425   0.141E-01    0.657E-02
DAV:   9    -0.132582091059E+04    0.52867E-04   -0.14649E-03  1590   0.966E-02
   1 F= -.13258209E+04 E0= -.13258209E+04  d E =-.752107E-25  mag=     1.0000

  free  energy   TOTEN  =     -1325.82091059 eV
  energy  without entropy=    -1325.82091059  energy(sigma->0) =    -1325.82091059
```

It has 1 hole more than the nominal charges would give. It started from the perfect crystal's positions, slightly shaken. In 12 steps F fell by 0.56 eV, E0 ended at −1325.8209 eV, and the largest force ended at 0.038 eV/Å. The cell's moment is 1.00 μB. The relaxation and the second sampling of k took 12 min of wall time on 60 CPU cores.

Its atoms are Cl 1 to 49, K 50 to 51, Zn 52 to 63, Cs 64 to 75, Au 76 to 83 and Tl 84 to 85. These are the relaxed atoms nearest to the defect, and any others that moved far or hold much spin, with the moments that VASP found in their spheres.

| Atom | From the defect (Å) | Offset x, y, z (Å) | Moved (Å) | Moment (μB) |
|---|---|---|---|---|
| Cl49 (the defect's) | 0.00 | 0.00 0.00 0.00 |  | 0.45 |
| Cl1 | 2.68 | −1.12 −0.99 2.22 | 0.16 | 0.24 |
| Cl19 | 3.13 | −0.96 2.03 −2.19 | 0.23 | 0.03 |
| Cs68 | 3.26 | 0.79 −3.16 0.13 | 0.30 | 0.00 |
| Cs70 | 3.32 | −1.35 2.72 1.34 | 0.23 | 0.00 |
| Zn63 | 3.33 | 3.32 0.31 0.03 | 0.16 | 0.00 |
| Cl27 | 3.56 | 2.86 −0.45 2.08 | 0.18 | 0.00 |
| Cl26 | 3.60 | 2.99 −1.02 −1.72 | 0.13 | 0.01 |
| Cl23 | 3.67 | 2.68 2.48 −0.37 | 0.06 | 0.00 |
| Zn55 | 3.76 | −2.95 0.88 −2.16 | 0.04 | 0.00 |
| Cl21 | 3.77 | −3.73 0.52 0.04 | 0.03 | 0.00 |
| Cl20 | 3.84 | −2.53 −1.36 −2.54 | 0.08 | 0.00 |
| Au76 | 4.33 | −0.05 −1.01 4.21 | 0.13 | 0.08 |
| Au79 | 4.41 | −0.82 −1.50 −4.07 | 0.03 | 0.00 |

VASP's levels round the last filled one were these, in eV.

```
 spin component 1
 k-point     1 :       0.2300   -0.2300    0.2500
  band No.  band energies     occupation
    357      -0.4461      1.00000
    358      -0.3089      1.00000
    359      -0.2864      1.00000
    360      -0.2483      1.00000
    361      -0.0656      1.00000
    362       0.0116      1.00000
    363       3.5979      0.00000
    364       3.8841      0.00000
    365       4.0523      0.00000
    366       4.1487      0.00000
    367       4.2498      0.00000
    368       4.2986      0.00000
 spin component 2
 k-point     1 :       0.2300   -0.2300    0.2500
  band No.  band energies     occupation
    356      -0.4576      1.00000
    357      -0.3084      1.00000
    358      -0.2881      1.00000
    359      -0.2479      1.00000
    360      -0.0655      1.00000
    361       0.0117      1.00000
    362       0.5883      0.00000
    363       3.6012      0.00000
    364       3.8853      0.00000
    365       4.0636      0.00000
    366       4.1543      0.00000
    367       4.2669      0.00000
```

The mean potential at the atoms differs from the perfect cell's so that −0.051 eV is added to each, and the perfect cell's highest filled level, −0.091 eV, is taken away. The shares are from VASP's projections on the atoms.

| Spin | Band | Level (eV) | Filling | Atoms spanned | Largest shares |
|---|---|---|---|---|---|
| up | 362 | 0.05 | 1.00 | 4.1 | Au81 38%, Au83 30%, Cl18 5% |
| up | 363 | 3.64 | 0.00 | 18.5 | Au77 13%, Au81 10%, Au79 8% |
| down | 361 | 0.05 | 1.00 | 4.1 | Au81 38%, Au83 30%, Cl18 5% |
| down | 362 | 0.63 | 0.00 | 2.8 | Cl49 52%, Cl1 27%, Au76 11% |

E_defect − E_perfect = −1325.8209 − (−1320.6135) = −5.207 eV.

With the second sampling of k the same atoms gave this.

```
   1 F= -.13258229E+04 E0= -.13258229E+04  d E =-.339821E-27  mag=     1.0000
```

There the difference is −1325.8229 − (−1320.6149) = −5.208 eV. The error bar is √(0.001² + 0.001²), which is rounded to 0.01 eV.

Against the pure elements, with E_F = 0, E_f = −5.207 − (−5.949) = 0.74 ± 0.01 eV. It becomes 0.74 − (−0.49) = 1.23 eV when fixed by the rival phases. The first start shown for this charge has a formation energy lower by 0.642 eV, and that one counts.

##### Charge 0, another start, started as an atom caged in void 2

VASP printed this energy after each step of the relaxation, in eV, and then these last iterations.

```
   1 F= -.13247294E+04 E0= -.13247294E+04  d E =-.228041E-17  mag=     0.9999
   1 F= -.13254186E+04 E0= -.13254186E+04  d E =-.132542E+04  mag=     1.0000
   2 F= -.13255708E+04 E0= -.13255708E+04  d E =-.132557E+04  mag=     1.0000
   3 F= -.13256284E+04 E0= -.13256284E+04  d E =-.132563E+04  mag=     1.0000
   4 F= -.13256504E+04 E0= -.13256504E+04  d E =-.132565E+04  mag=     1.0000
   5 F= -.13256629E+04 E0= -.13256629E+04  d E =-.132566E+04  mag=     1.0000
   6 F= -.13256725E+04 E0= -.13256725E+04  d E =-.132567E+04  mag=     1.0000
   7 F= -.13256779E+04 E0= -.13256779E+04  d E =-.132568E+04  mag=     1.0000
   8 F= -.13256841E+04 E0= -.13256841E+04  d E =-.132568E+04  mag=     1.0000
   9 F= -.13256862E+04 E0= -.13256862E+04  d E =-.132569E+04  mag=     1.0000
  10 F= -.13256878E+04 E0= -.13256878E+04  d E =-.132569E+04  mag=     1.0000
  11 F= -.13256884E+04 E0= -.13256884E+04  d E =-.132569E+04  mag=     1.0000
   1 F= -.13256890E+04 E0= -.13256890E+04  d E =-.257351E-25  mag=     1.0000

       N       E                     dE             d eps       ncg     rms          rms(c)
...
DAV:   4    -0.132569284895E+04    0.99088E-03   -0.13464E-01  2100   0.885E-01    0.734E-01
DAV:   5    -0.132569212621E+04    0.72274E-03   -0.17397E-02  1830   0.323E-01    0.453E-01
DAV:   6    -0.132569051868E+04    0.16075E-02   -0.19874E-03  1920   0.199E-01    0.198E-01
DAV:   7    -0.132568928724E+04    0.12314E-02   -0.19969E-03  2010   0.232E-01    0.885E-02
DAV:   8    -0.132568899799E+04    0.28925E-03   -0.18540E-03  1800   0.138E-01    0.922E-02
DAV:   9    -0.132568899810E+04   -0.10779E-06   -0.14518E-03  1500   0.831E-02
   1 F= -.13256890E+04 E0= -.13256890E+04  d E =-.257351E-25  mag=     1.0000

  free  energy   TOTEN  =     -1325.68899810 eV
  energy  without entropy=    -1325.68899810  energy(sigma->0) =    -1325.68899810
```

It has 1 hole more than the nominal charges would give. It started from the perfect crystal's positions, slightly shaken. In 13 steps F fell by 0.96 eV, E0 ended at −1325.6890 eV, and the largest force ended at 0.042 eV/Å. The cell's moment is 1.00 μB. The relaxation and the second sampling of k took 13 min of wall time on 60 CPU cores.

Its atoms are Cl 1 to 49, K 50 to 51, Zn 52 to 63, Cs 64 to 75, Au 76 to 83 and Tl 84 to 85. These are the relaxed atoms nearest to the defect, and any others that moved far or hold much spin, with the moments that VASP found in their spheres.

| Atom | From the defect (Å) | Offset x, y, z (Å) | Moved (Å) | Moment (μB) |
|---|---|---|---|---|
| Cl49 (the defect's) | 0.00 | 0.00 0.00 0.00 |  | 0.48 |
| Cl14 | 2.65 | 1.94 1.79 0.27 | 0.40 | 0.25 |
| Zn61 | 3.06 | 0.80 −2.70 −1.20 | 0.06 | 0.00 |
| Zn53 | 3.21 | 2.70 0.67 −1.59 | 0.08 | 0.00 |
| Cl17 | 3.21 | −0.60 −1.78 −2.60 | 0.53 | 0.04 |
| Cl23 | 3.36 | −3.15 −1.05 0.52 | 0.06 | 0.02 |
| Cl45 | 3.36 | −0.04 −3.23 0.93 | 0.21 | 0.01 |
| Zn54 | 3.39 | −2.51 0.42 2.23 | 0.10 | 0.00 |
| Cl24 | 3.40 | −1.93 2.41 1.42 | 0.24 | 0.00 |
| Cl43 | 3.48 | 2.86 −1.65 −1.09 | 0.06 | 0.00 |
| Cs69 | 3.48 | −1.40 2.44 −2.06 | 0.21 | 0.00 |
| Cs64 | 3.51 | 2.42 −1.03 2.32 | 0.04 | 0.00 |
| Cl22 | 3.72 | −0.93 −0.64 3.55 | 0.05 | 0.00 |
| Cl15 | 3.91 | 1.53 1.19 −3.40 | 0.14 | 0.00 |
| Cs68 | 5.92 | 4.63 3.43 1.38 | 0.31 | 0.01 |

These pairs are much closer than any of their kind in the perfect crystal: Cl–Cl at 2.65 Å.

VASP's levels round the last filled one were these, in eV.

```
 spin component 1
 k-point     1 :       0.2300   -0.2300    0.2500
  band No.  band energies     occupation
    357      -0.3554      1.00000
    358      -0.2874      1.00000
    359      -0.2706      1.00000
    360      -0.2102      1.00000
    361      -0.0519      1.00000
    362       0.1142      1.00000
    363       3.6023      0.00000
    364       3.8966      0.00000
    365       4.0397      0.00000
    366       4.1392      0.00000
    367       4.2387      0.00000
    368       4.3068      0.00000
 spin component 2
 k-point     1 :       0.2300   -0.2300    0.2500
  band No.  band energies     occupation
    356      -0.3554      1.00000
    357      -0.2866      1.00000
    358      -0.2707      1.00000
    359      -0.2094      1.00000
    360      -0.0517      1.00000
    361       0.1122      1.00000
    362       0.7434      0.00000
    363       3.6046      0.00000
    364       3.8995      0.00000
    365       4.0407      0.00000
    366       4.1403      0.00000
    367       4.2408      0.00000
```

The mean potential at the atoms differs from the perfect cell's so that −0.059 eV is added to each, and the perfect cell's highest filled level, −0.091 eV, is taken away. The shares are from VASP's projections on the atoms.

| Spin | Band | Level (eV) | Filling | Atoms spanned | Largest shares |
|---|---|---|---|---|---|
| up | 362 | 0.15 | 1.00 | 3.9 | Au81 44%, Au83 22%, Cl17 9% |
| up | 363 | 3.63 | 0.00 | 17.9 | Au77 13%, Au79 10%, Au81 10% |
| down | 361 | 0.14 | 1.00 | 4.1 | Au81 43%, Au83 22%, Cl17 7% |
| down | 362 | 0.77 | 0.00 | 2.4 | Cl49 57%, Cl14 30%, Cl17 5% |

E_defect − E_perfect = −1325.6890 − (−1320.6135) = −5.076 eV.

With the second sampling of k the same atoms gave this.

```
   1 F= -.13256904E+04 E0= -.13256904E+04  d E =-.846676E-24  mag=     1.0000
```

There the difference is −1325.6904 − (−1320.6149) = −5.076 eV. The error bar is √(0.000² + 0.001²), which is rounded to 0.01 eV.

Against the pure elements, with E_F = 0, E_f = −5.076 − (−5.949) = 0.87 ± 0.01 eV. It becomes 0.87 − (−0.49) = 1.36 eV when fixed by the rival phases. The first start shown for this charge has a formation energy lower by 0.774 eV, and that one counts.

##### Charge −1

VASP printed this energy after each step of the relaxation, in eV, and then these last iterations.

```
   1 F= -.13257962E+04 E0= -.13257962E+04  d E =-.611130E-31
   1 F= -.13259289E+04 E0= -.13259289E+04  d E =-.132593E+04
   2 F= -.13259907E+04 E0= -.13259907E+04  d E =-.132599E+04
   3 F= -.13260125E+04 E0= -.13260125E+04  d E =-.132601E+04
   4 F= -.13260278E+04 E0= -.13260278E+04  d E =-.132603E+04
   5 F= -.13260376E+04 E0= -.13260376E+04  d E =-.132604E+04
   6 F= -.13260443E+04 E0= -.13260443E+04  d E =-.132604E+04
   7 F= -.13260494E+04 E0= -.13260494E+04  d E =-.132605E+04
   8 F= -.13260534E+04 E0= -.13260534E+04  d E =-.132605E+04
   9 F= -.13260539E+04 E0= -.13260539E+04  d E =-.132605E+04
   1 F= -.13260547E+04 E0= -.13260547E+04  d E =-.123530E-20
   1 F= -.13259986E+04 E0= -.13259986E+04  d E =-.544792E-22
   1 F= -.13260549E+04 E0= -.13260549E+04  d E =-.145149E-23
   1 F= -.13260587E+04 E0= -.13260587E+04  d E =-.622511E-24

       N       E                     dE             d eps       ncg     rms          rms(c)
...
DAV:   5    -0.132606557773E+04   -0.65354E-03   -0.57878E-02   784   0.528E-01    0.952E-01
DAV:   6    -0.132606174665E+04    0.38311E-02   -0.59176E-03  1008   0.356E-01    0.518E-01
DAV:   7    -0.132605889409E+04    0.28526E-02   -0.98149E-03  1080   0.429E-01    0.258E-01
DAV:   8    -0.132605868150E+04    0.21259E-03   -0.52195E-03   912   0.157E-01    0.222E-01
DAV:   9    -0.132605872723E+04   -0.45733E-04   -0.21347E-03   752   0.858E-02    0.117E-01
DAV:  10    -0.132605871461E+04    0.12621E-04   -0.15037E-04   424   0.715E-02
   1 F= -.13260587E+04 E0= -.13260587E+04  d E =-.622511E-24

  free  energy   TOTEN  =     -1326.05871461 eV
  energy  without entropy=    -1326.05871461  energy(sigma->0) =    -1326.05871461
```

At this charge every ion could keep its nominal one. It started from PET-MAD's structure, slightly shaken. In 14 steps F fell by 0.26 eV, E0 ended at −1326.0587 eV, and the largest force ended at 0.045 eV/Å. Its electrons are even in number, and this run had no unpaired spins. The relaxation and the second sampling of k took 27 min of wall time on 16 CPU cores.

Its atoms are Cl 1 to 49, K 50 to 51, Zn 52 to 63, Cs 64 to 75, Au 76 to 83 and Tl 84 to 85. These are the relaxed atoms nearest to the defect, and any others that moved far.

| Atom | From the defect (Å) | Offset x, y, z (Å) | Moved (Å) |
|---|---|---|---|
| Cl49 (the defect's) | 0.00 | 0.00 0.00 0.00 |  |
| Zn63 | 2.28 | 2.15 0.32 0.66 | 0.84 |
| Cl19 | 3.18 | −1.61 2.23 −1.58 | 0.46 |
| Cs68 | 3.26 | 0.12 −3.01 1.25 | 0.46 |
| Cl26 | 3.44 | 3.20 −0.81 −0.97 | 0.78 |
| Cs70 | 3.52 | −1.50 2.53 1.93 | 0.32 |
| Cl23 | 3.55 | 2.33 2.66 0.36 | 0.18 |
| Cl1 | 3.60 | −1.68 −0.74 3.09 | 0.20 |
| Cs73 | 3.62 | 1.48 1.41 −2.99 | 0.33 |
| Cl27 | 3.65 | 2.31 −0.29 2.81 | 0.12 |
| Cl20 | 3.84 | −3.14 −1.20 −1.86 | 0.24 |
| Au79 | 3.86 | −1.38 −1.35 −3.34 | 0.12 |
| Zn55 | 3.99 | −3.56 1.04 −1.47 | 0.17 |
| Cl21 | 4.34 | −4.22 0.69 0.75 | 0.04 |
| Zn61 | 6.06 | 5.87 0.93 −1.19 | 0.31 |

VASP's levels round the last filled one were these, in eV.

```
 k-point     1 :       0.2300   -0.2300    0.2500
  band No.  band energies     occupation
    357      -0.3376      2.00000
    358      -0.3169      2.00000
    359      -0.2807      2.00000
    360      -0.2591      2.00000
    361      -0.1023      2.00000
    362       0.0622      2.00000
    363       3.5617      0.00000
    364       3.8521      0.00000
    365       3.9933      0.00000
    366       4.1183      0.00000
    367       4.2605      0.00000
    368       4.2818      0.00000
```

The mean potential at the atoms differs from the perfect cell's so that −0.072 eV is added to each, and the perfect cell's highest filled level, −0.091 eV, is taken away. The shares are from VASP's projections on the atoms.

| Band | Level (eV) | Filling | Atoms spanned | Largest shares |
|---|---|---|---|---|
| 362 | 0.08 | 1.00 | 3.8 | Au81 42%, Au83 28%, Cl17 6% |
| 363 | 3.58 | 0.00 | 16.1 | Au77 16%, Au79 10%, Au81 8% |

VASP's potentials at the atoms were these, in eV.

```
       1 -97.3855       2 -97.3114       3 -97.3062       4 -97.3452       5 -97.4820
       6 -98.5262       7 -98.7896       8 -97.5013       9 -97.4013      10 -97.3636
      11 -97.7185      12 -98.2267      13 -97.2690      14 -97.0174      15 -97.0608
      16 -97.7070      17 -96.8997      18 -97.5327      19 -97.7882      20 -98.4173
      21 -98.1007      22 -98.0917      23 -97.6876      24 -97.2339      25 -97.4193
      26 -96.8150      27 -97.0258      28 -97.2133      29 -97.4401      30 -98.4286
      31 -98.7162      32 -97.4332      33 -97.2908      34 -97.2425      35 -97.6975
      36 -98.2234      37 -97.1891      38 -97.0409      39 -97.1111      40 -97.7875
      41 -97.1449      42 -97.6044      43 -97.6382      44 -98.1437      45 -96.8429
      46 -98.1548      47 -98.0245      48 -97.2515      49 -96.5760      50 -15.3071
      51 -15.1117      52 -43.7528      53 -42.9789      54 -43.2564      55 -43.5080
      56 -43.4648      57 -43.3654      58 -43.6943      59 -43.0238      60 -43.3901
      61 -43.0144      62 -43.4272      63 -42.8386      64 -54.4989      65 -54.6163
      66 -54.6842      67 -54.6647      68 -54.6447      69 -54.6716      70 -54.5586
      71 -54.6082      72 -54.7299      73 -54.6514      74 -54.7642      75 -54.5204
      76 -76.5880      77 -76.7754      78 -77.0012      79 -76.6739      80 -76.5196
      81 -76.5372      82 -76.9507      83 -76.6284      84 -93.6279      85 -93.6854
```

The point-charge model gives +0.246 eV for the images. Beyond 6.78 Å the 41 far atoms' potentials differ from the model's by −0.119 V, with a scatter of 0.099 V. So E_corr = 0.246 − (−1)(−0.119) = +0.127 eV.

E_defect − E_perfect = −1326.0587 − (−1320.6135) = −5.445 eV.

With the second sampling of k the same atoms gave this.

```
   1 F= -.13260574E+04 E0= -.13260574E+04  d E =-.142117E-18
```

There the difference is −1326.0574 − (−1320.6149) = −5.442 eV. The error bar is √(0.003² + 0.099² + 0.004²), which is rounded to 0.10 eV.

Against the pure elements, with E_F = 0, E_f = −5.445 + (0.127) − (−5.949) + (−1)(−0.590) = 1.22 ± 0.10 eV. It becomes 1.22 − (−0.49) = 1.71 eV when fixed by the rival phases.

##### Its transition levels

Its lowest states cross where E_F = (0.10 − (−0.63))/1 = 0.73 eV, from +1 to 0 and E_F = (1.22 − (0.10))/1 = 1.12 eV, from 0 to −1.

### Self-trapping

A carrier can trap itself in the perfect crystal, if the ions' relaxation pays for its confinement. To test that, it's added to the perfect supercell and started on one ion of the kind that makes up its band's edge, which needn't be the best site.

#### An added hole

VASP printed this energy after each step of the relaxation, in eV, and then these last iterations.

```
   1 F= -.13202142E+04 E0= -.13202102E+04  d E =-.797221E-02  mag=     1.0000
   1 F= -.13203784E+04 E0= -.13203752E+04  d E =-.132038E+04  mag=     1.0000
   2 F= -.13204716E+04 E0= -.13204691E+04  d E =-.132047E+04  mag=     1.0000
   3 F= -.13204870E+04 E0= -.13204851E+04  d E =-.132049E+04  mag=     1.0000
   4 F= -.13205088E+04 E0= -.13205069E+04  d E =-.132051E+04  mag=     1.0000
   5 F= -.13205053E+04 E0= -.13205030E+04  d E =-.132051E+04  mag=     1.0000
   6 F= -.13205092E+04 E0= -.13205069E+04  d E =-.132051E+04  mag=     1.0000
   7 F= -.13205008E+04 E0= -.13204990E+04  d E =-.132050E+04  mag=     1.0000
   8 F= -.13205144E+04 E0= -.13205127E+04  d E =-.132051E+04  mag=     1.0000
   9 F= -.13204747E+04 E0= -.13204732E+04  d E =-.132047E+04  mag=     1.0000
  10 F= -.13205289E+04 E0= -.13205271E+04  d E =-.132053E+04  mag=     1.0000
  11 F= -.13205287E+04 E0= -.13205269E+04  d E =-.132053E+04  mag=     1.0000
  12 F= -.13204999E+04 E0= -.13204982E+04  d E =-.132050E+04  mag=     1.0000
  13 F= -.13205274E+04 E0= -.13205258E+04  d E =-.132053E+04  mag=     1.0000
  14 F= -.13205304E+04 E0= -.13205288E+04  d E =-.132053E+04  mag=     1.0000
  15 F= -.13205169E+04 E0= -.13205152E+04  d E =-.132052E+04  mag=     1.0000
  16 F= -.13203976E+04 E0= -.13203955E+04  d E =-.132040E+04  mag=     1.0000
  17 F= -.13202099E+04 E0= -.13202076E+04  d E =-.132021E+04  mag=     1.0000
   1 F= -.13202136E+04 E0= -.13202112E+04  d E =-.474248E-02  mag=     1.0000
   1 F= -.13205206E+04 E0= -.13205150E+04  d E =-.112837E-01  mag=     0.0008

       N       E                     dE             d eps       ncg     rms          rms(c)
...
DAV:   2    -0.132052153394E+04   -0.27721E-03   -0.74195E-04  1230   0.111E-01    0.958E-01
DAV:   3    -0.132051999286E+04    0.15411E-02   -0.11502E-03  1290   0.969E-02    0.366E-01
DAV:   4    -0.132052111358E+04   -0.11207E-02   -0.83657E-04  1230   0.101E-01    0.688E-01
DAV:   5    -0.132052017165E+04    0.94192E-03   -0.70889E-04  1320   0.150E-01    0.273E-01
DAV:   6    -0.132052064528E+04   -0.47363E-03   -0.59920E-04  1350   0.597E-02    0.230E-01
DAV:   7    -0.132052059988E+04    0.45405E-04   -0.16115E-04   870   0.313E-02
   1 F= -.13205206E+04 E0= -.13205150E+04  d E =-.112837E-01  mag=     0.0008

  free  energy   TOTEN  =     -1320.52059988 eV
  energy  without entropy=    -1320.50931614  energy(sigma->0) =    -1320.51495801
```

It started from the perfect crystal's positions, with the bonds round one or two ions bent to hold the extra charge, slightly shaken. In 20 steps F fell by 0.31 eV, E0 ended at −1320.5150 eV, and the largest force ended at 0.058 eV/Å. The cell's moment is 0.00 μB. The relaxation and the second sampling of k took 52 min of wall time on 60 CPU cores.

Its atoms are Cl 1 to 48, K 49 to 50, Zn 51 to 62, Cs 63 to 74, Au 75 to 82 and Tl 83 to 84. None ended more than 0.28 Å from its place in the perfect crystal.

VASP's levels round the last filled one were these, in eV.

```
 spin component 1
 k-point     1 :       0.2300   -0.2300    0.2500
  band No.  band energies     occupation
    352      -0.4416      1.00000
    353      -0.4157      1.00000
    354      -0.4015      1.00000
    355      -0.3791      1.00000
    356      -0.3436      1.00000
    357      -0.2933      1.00000
    358      -0.1001      0.49874
    359       3.3349      0.00000
    360       3.6428      0.00000
    361       3.9326      0.00000
    362       4.0355      0.00000
    363       4.1457      0.00000
 spin component 2
 k-point     1 :       0.2300   -0.2300    0.2500
  band No.  band energies     occupation
    353      -0.4181      1.00000
    354      -0.4000      1.00000
    355      -0.3840      1.00000
    356      -0.3404      1.00000
    357      -0.2944      1.00000
    358      -0.1002      0.50126
    359       3.3331      0.00000
    360       3.6437      0.00000
    361       3.9325      0.00000
    362       4.0350      0.00000
    363       4.1408      0.00000
    364       4.1659      0.00000
```

The mean potential at the atoms differs from the perfect cell's so that +0.023 eV is added to each, and the perfect cell's highest filled level, −0.091 eV, is taken away. The shares are from VASP's projections on the atoms.

| Spin | Band | Level (eV) | Filling | Atoms spanned | Largest shares |
|---|---|---|---|---|---|
| up | 357 | −0.18 | 1.00 | 9.9 | Au75 19%, Au76 19%, Cl5 11% |
| up | 358 | 0.01 | 0.50 | 4.6 | Au80 38%, Au82 25%, Cl18 6% |
| up | 359 | 3.45 | 0.00 | 13.2 | Au76 16%, Au78 12%, Au80 11% |
| down | 358 | 0.01 | 0.50 | 4.6 | Au76 38%, Au78 24%, Cl42 6% |
| down | 359 | 3.45 | 0.00 | 12.8 | Au80 17%, Au82 12%, Au76 11% |

The orbital that holds the hole, or part of it, spans 4.6 atoms and lies near the valence band's edge, so the hole has gone to the band. It didn't trap itself from this one start, though another start might find a trapped state.

#### An added electron

VASP printed this energy after each step of the relaxation, in eV, and then these last iterations.

```
   1 F= -.13169279E+04 E0= -.13169279E+04  d E =-.365047E-04  mag=     0.9993
   1 F= -.13172003E+04 E0= -.13172003E+04  d E =-.131720E+04  mag=     1.0000
   2 F= -.13172983E+04 E0= -.13172983E+04  d E =-.131730E+04  mag=     1.0000
   3 F= -.13173248E+04 E0= -.13173248E+04  d E =-.131732E+04  mag=     1.0000
   4 F= -.13173707E+04 E0= -.13173707E+04  d E =-.131737E+04  mag=     1.0000
   5 F= -.13174280E+04 E0= -.13174280E+04  d E =-.131743E+04  mag=     1.0000
   6 F= -.13175920E+04 E0= -.13175920E+04  d E =-.131759E+04  mag=     1.0000
   7 F= -.13177260E+04 E0= -.13177260E+04  d E =-.131773E+04  mag=     1.0000
   8 F= -.13177915E+04 E0= -.13177915E+04  d E =-.131779E+04  mag=     1.0000
   9 F= -.13178369E+04 E0= -.13178369E+04  d E =-.131784E+04  mag=     1.0000
  10 F= -.13178565E+04 E0= -.13178565E+04  d E =-.131786E+04  mag=     1.0000
  11 F= -.13178711E+04 E0= -.13178711E+04  d E =-.131787E+04  mag=     1.0000
  12 F= -.13178765E+04 E0= -.13178765E+04  d E =-.131788E+04  mag=     1.0000
  13 F= -.13178885E+04 E0= -.13178885E+04  d E =-.131789E+04  mag=     1.0000
  14 F= -.13178925E+04 E0= -.13178925E+04  d E =-.131789E+04  mag=     1.0000
  15 F= -.13178961E+04 E0= -.13178961E+04  d E =-.131790E+04  mag=     1.0000
  16 F= -.13178973E+04 E0= -.13178973E+04  d E =-.131790E+04  mag=     1.0000
  17 F= -.13179002E+04 E0= -.13179002E+04  d E =-.131790E+04  mag=     1.0000
  18 F= -.13179002E+04 E0= -.13179002E+04  d E =-.131790E+04  mag=     1.0000
  19 F= -.13179035E+04 E0= -.13179035E+04  d E =-.131790E+04  mag=     1.0000
  20 F= -.13179032E+04 E0= -.13179032E+04  d E =-.131790E+04  mag=     1.0000
   1 F= -.13179053E+04 E0= -.13179053E+04  d E =-.192550E-16  mag=     1.0000
   1 F= -.13178958E+04 E0= -.13178958E+04  d E =-.148910E-16  mag=     1.0000
   1 F= -.13179075E+04 E0= -.13179075E+04  d E =-.136666E-25  mag=     1.0000

       N       E                     dE             d eps       ncg     rms          rms(c)
...
DAV:   8    -0.131791096608E+04    0.19238E-02   -0.89778E-03  1725   0.253E-01    0.226E-01
DAV:   9    -0.131790954873E+04    0.14174E-02   -0.49816E-03  2070   0.228E-01    0.115E-01
DAV:  10    -0.131790790521E+04    0.16435E-02   -0.14448E-03  1740   0.295E-01    0.744E-02
DAV:  11    -0.131790737367E+04    0.53154E-03   -0.33588E-03  1815   0.204E-01    0.677E-02
DAV:  12    -0.131790748084E+04   -0.10717E-03   -0.21067E-03  1590   0.108E-01    0.662E-02
DAV:  13    -0.131790746269E+04    0.18157E-04   -0.87486E-05   840   0.670E-02
   1 F= -.13179075E+04 E0= -.13179075E+04  d E =-.136666E-25  mag=     1.0000

  free  energy   TOTEN  =     -1317.90746269 eV
  energy  without entropy=    -1317.90746269  energy(sigma->0) =    -1317.90746269
```

It started from the perfect crystal's positions, with the bonds round one or two ions bent to hold the extra charge, slightly shaken. In 24 steps F fell by 0.98 eV, E0 ended at −1317.9075 eV, and the largest force ended at 0.068 eV/Å. The cell's moment is 1.00 μB. The relaxation and the second sampling of k took 20 min of wall time on 60 CPU cores.

Its atoms are Cl 1 to 48, K 49 to 50, Zn 51 to 62, Cs 63 to 74, Au 75 to 82 and Tl 83 to 84. These are the relaxed atoms nearest to the carrier, which is placed at the centre of the change in the moments, and any others that moved far or hold much spin, with the moments that VASP found in their spheres.

| Atom | From the carrier (Å) | Offset x, y, z (Å) | Moved (Å) | Moment (μB) |
|---|---|---|---|---|
| Au76 | 0.19 | −0.12 −0.01 −0.15 | 0.82 | 0.29 |
| Zn54 | 2.42 | −0.72 0.25 2.30 | 0.41 | 0.07 |
| Cl42 | 2.47 | 1.55 1.36 −1.35 | 0.62 | 0.10 |
| Au78 | 2.74 | 1.51 −2.07 0.97 | 0.28 | 0.06 |
| Cl6 | 3.22 | −2.86 −1.38 −0.52 | 0.18 | 0.05 |
| Cl20 | 3.42 | 0.01 −2.03 2.75 | 0.56 | 0.06 |
| Cl19 | 3.47 | 1.28 1.39 2.91 | 0.13 | 0.01 |
| Cl41 | 3.59 | −2.32 1.79 2.07 | 0.47 | 0.04 |
| Cl40 | 3.90 | 3.19 −2.17 −0.59 | 0.09 | 0.01 |
| Cl39 | 4.18 | 0.00 4.16 0.44 | 0.07 | 0.00 |
| Cs71 | 4.24 | 1.69 −0.98 −3.76 | 0.05 | 0.00 |
| Cs70 | 4.25 | −0.83 2.93 −2.96 | 0.13 | 0.00 |
| Cl5 | 4.26 | −0.12 −3.51 −2.41 | 0.07 | 0.00 |
| Cl8 | 4.28 | −1.68 −0.22 −3.93 | 0.08 | 0.00 |

These pairs are much closer than any of their kind in the perfect crystal: Zn–Au at 2.53 Å.

VASP's levels round the last filled one were these, in eV.

```
 spin component 1
 k-point     1 :       0.2300   -0.2300    0.2500
  band No.  band energies     occupation
    354      -0.4351      1.00000
    355      -0.3586      1.00000
    356      -0.3398      1.00000
    357      -0.1462      1.00000
    358      -0.1137      1.00000
    359       1.5886      1.00000
    360       3.5810      0.00000
    361       3.8941      0.00000
    362       3.9834      0.00000
    363       4.0655      0.00000
    364       4.1723      0.00000
    365       4.3090      0.00000
 spin component 2
 k-point     1 :       0.2300   -0.2300    0.2500
  band No.  band energies     occupation
    353      -0.4344      1.00000
    354      -0.3704      1.00000
    355      -0.3457      1.00000
    356      -0.3134      1.00000
    357      -0.1397      1.00000
    358       0.1261      1.00000
    359       2.2793      0.00000
    360       3.5915      0.00000
    361       3.9030      0.00000
    362       3.9994      0.00000
    363       4.0969      0.00000
    364       4.1951      0.00000
```

The mean potential at the atoms differs from the perfect cell's so that −0.021 eV is added to each, and the perfect cell's highest filled level, −0.091 eV, is taken away. The shares are from VASP's projections on the atoms.

| Spin | Band | Level (eV) | Filling | Atoms spanned | Largest shares |
|---|---|---|---|---|---|
| up | 359 | 1.66 | 1.00 | 4.7 | Au76 40%, Au78 13%, Cl42 12% |
| up | 360 | 3.65 | 0.00 | 10.9 | Au80 23%, Au82 10%, Cl18 8% |
| down | 358 | 0.20 | 1.00 | 2.7 | Au76 54%, Au78 27%, Cl42 8% |
| down | 359 | 2.35 | 0.00 | 4.3 | Au76 43%, Cl42 13%, Au78 10% |

VASP's potentials at the atoms were these, in eV.

```
       1 -97.5148       2 -97.1561       3 -97.1338       4 -97.2606       5 -97.5113
       6 -97.3394       7 -98.6206       8 -97.3959       9 -97.3634      10 -97.3627
      11 -97.7139      12 -98.2731      13 -97.2049      14 -97.1134      15 -97.1731
      16 -97.6665      17 -97.2186      18 -97.6352      19 -97.8357      20 -98.2156
      21 -97.4495      22 -98.2206      23 -98.0175      24 -97.2941      25 -97.6204
      26 -97.3504      27 -97.3425      28 -97.3069      29 -97.5541      30 -98.6330
      31 -98.8733      32 -97.5906      33 -97.4112      34 -97.4206      35 -97.8180
      36 -98.1396      37 -97.3440      38 -97.0143      39 -97.0796      40 -97.8080
      41 -96.8778      42 -97.0784      43 -98.1072      44 -98.5810      45 -98.1775
      46 -98.2379      47 -97.9641      48 -97.3349      49 -15.2550      50 -15.4106
      51 -43.4590      52 -43.1618      53 -43.4025      54 -43.1604      55 -43.5021
      56 -43.1389      57 -43.8366      58 -43.0235      59 -43.3858      60 -43.6155
      61 -43.5125      62 -43.4021      63 -54.7280      64 -54.6803      65 -54.7710
      66 -54.6250      67 -54.8417      68 -54.6878      69 -54.6343      70 -54.5708
      71 -54.7676      72 -54.6919      73 -54.7433      74 -54.6893      75 -76.5703
      76 -76.0768      77 -76.9234      78 -76.7887      79 -76.6467      80 -76.8275
      81 -77.0878      82 -76.7666      83 -93.5565      84 -93.7200
```

The point-charge model gives +0.246 eV for the images. Beyond 6.78 Å the 39 far atoms' potentials differ from the model's by −0.026 V, with a scatter of 0.056 V. So E_corr = 0.246 − (−1)(−0.026) = +0.220 eV.

E_defect − E_perfect = −1317.9075 − (−1320.6135) = 2.706 eV.

With the second sampling of k the same atoms gave this.

```
   1 F= -.13179077E+04 E0= -.13179077E+04  d E =-.352994E-17  mag=     1.0000
```

There the difference is −1317.9077 − (−1320.6149) = 2.707 eV. The error bar is √(0.001² + 0.056² + 0.003²), which is rounded to 0.06 eV.

Against a free electron at the band's edge its energy is 2.706 + 0.220 + (−1)(3.882) = −0.96 ± 0.06 eV, or −0.55 eV with the edge of r²SCAN+rVV10. A negative value means that it traps itself.

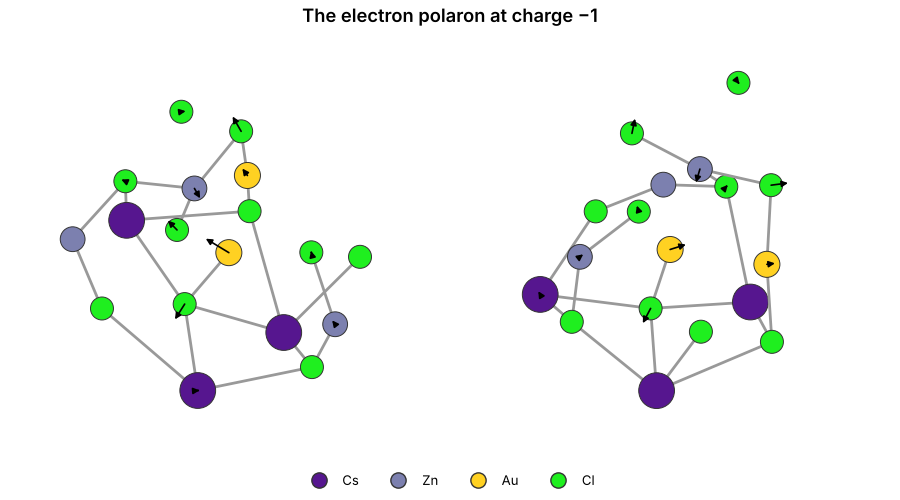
The relaxed atoms within 5.2 Å of the electron polaron at charge −1, in two views. An arrow starts at an atom's new place and shows the move that brought it there, at true scale, where that is over 0.1 Å.

### All the formation energies

| Defect | Charge | fixed by the rival phases (eV) | Error bar (eV) |
|---|---|---|---|
| Cs vacancy | −1 | 1.73 | 0.04 |
| Cs interstitial | +1 | 0.02 | 0.06 |
| Cs interstitial | 0 | 2.88 | 0.01 |
| Cs interstitial | −1 | 4.64 | 0.15 |
| Cs-on-K antisite | 0 | 0.22 | 0.01 |
| Cs-on-Tl antisite | 0 | 0.25 | 0.01 |
| Cs-on-Zn antisite | 0 | 1.31 | 0.01 |
| Cs-on-Zn antisite | −1 | 2.39 | 0.08 |
| Cs-on-Au antisite | 0 | 0.62 | 0.01 |
| K vacancy | −1 | 1.77 | 0.03 |
| K interstitial | +1 | −0.28 | 0.06 |
| K interstitial | 0 | 2.71 | 0.01 |
| K interstitial | −1 | 4.15 | 0.15 |
| K-on-Cs antisite | 0 | −0.05 | 0.01 |
| K-on-Cs antisite | −1 | 3.23 | 0.24 |
| K-on-Cs antisite | −2 | 5.74 | 0.27 |
| K-on-Tl antisite | 0 | 0.09 | 0.01 |
| K-on-Zn antisite | −1 | 2.02 | 0.08 |
| K-on-Au antisite | +2 | 0.11 | 0.25 |
| K-on-Au antisite | 0 | 0.46 | 0.01 |
| Tl vacancy | −1 | 1.67 | 0.03 |
| Tl interstitial | +1 | −0.46 | 0.06 |
| Tl interstitial | 0 | 2.55 | 0.01 |
| Tl interstitial | −1 | 4.02 | 0.11 |
| Tl-on-Cs antisite | 0 | −0.08 | 0.01 |
| Tl-on-Cs antisite | −1 | 3.22 | 0.24 |
| Tl-on-Cs antisite | −2 | 5.75 | 0.28 |
| Tl-on-K antisite | 0 | 0.07 | 0.01 |
| Tl-on-K antisite | −1 | 3.41 | 0.26 |
| Tl-on-K antisite | −2 | 6.01 | 0.37 |
| Tl-on-Zn antisite | +1 | −0.28 | 0.07 |
| Tl-on-Zn antisite | 0 | 0.69 | 0.01 |
| Tl-on-Zn antisite | −1 | 1.78 | 0.08 |
| Tl-on-Au antisite | +2 | −0.23 | 0.12 |
| Tl-on-Au antisite | 0 | 0.30 | 0.01 |
| Zn vacancy | 0 | 0.94 | 0.01 |
| Zn vacancy | −1 | 2.02 | 0.05 |
| Zn vacancy | −2 | 4.05 | 0.13 |
| Zn interstitial | +2 | −0.23 | 0.13 |
| Zn interstitial | +1 | 1.75 | 0.06 |
| Zn interstitial | 0 | 3.59 | 0.01 |
| Zn-on-Cs antisite | +1 | 0.03 | 0.07 |
| Zn-on-Cs antisite | 0 | 3.31 | 0.01 |
| Zn-on-Cs antisite | −1 | 5.89 | 0.04 |
| Zn-on-K antisite | +1 | −0.19 | 0.05 |
| Zn-on-K antisite | 0 | 2.58 | 0.01 |
| Zn-on-K antisite | −1 | 5.98 | 0.03 |
| Zn-on-Tl antisite | +1 | 0.03 | 0.05 |
| Zn-on-Tl antisite | 0 | 2.52 | 0.01 |
| Zn-on-Tl antisite | −1 | 4.46 | 0.07 |
| Zn-on-Au antisite | +1 | −0.46 | 0.04 |
| Zn-on-Au antisite | 0 | 2.20 | 0.01 |
| Zn-on-Au antisite | −1 | 4.56 | 0.11 |
| Au vacancy | +1 | −0.08 | 0.11 |
| Au vacancy | 0 | 0.58 | 0.01 |
| Au vacancy | −1 | 1.46 | 0.04 |
| Au interstitial | +1 | −0.29 | 0.04 |
| Au interstitial | 0 | 2.40 | 0.01 |
| Au interstitial | −1 | 4.23 | 0.08 |
| Au-on-Cs antisite | 0 | 0.60 | 0.01 |
| Au-on-Cs antisite | −1 | 4.19 | 0.05 |
| Au-on-Cs antisite | −2 | 5.55 | 0.22 |
| Au-on-K antisite | 0 | 0.82 | 0.01 |
| Au-on-K antisite | −1 | 4.21 | 0.11 |
| Au-on-K antisite | −2 | 6.46 | 0.45 |
| Au-on-Tl antisite | 0 | 0.55 | 0.01 |
| Au-on-Tl antisite | −1 | 3.69 | 0.05 |
| Au-on-Tl antisite | −2 | 6.23 | 0.18 |
| Au-on-Zn antisite | +1 | −0.15 | 0.08 |
| Au-on-Zn antisite | 0 | 0.38 | 0.01 |
| Au-on-Zn antisite | −1 | 1.77 | 0.04 |
| Cl vacancy | +1 | −0.28 | 0.06 |
| Cl vacancy | 0 | 2.36 | 0.01 |
| Cl vacancy | −1 | 4.01 | 0.07 |
| Cl interstitial | +1 | −0.14 | 0.10 |
| Cl interstitial | 0 | 0.59 | 0.01 |
| Cl interstitial | −1 | 1.71 | 0.10 |

These are for a Fermi level at the valence band's top, and each grows by its charge times the Fermi level.

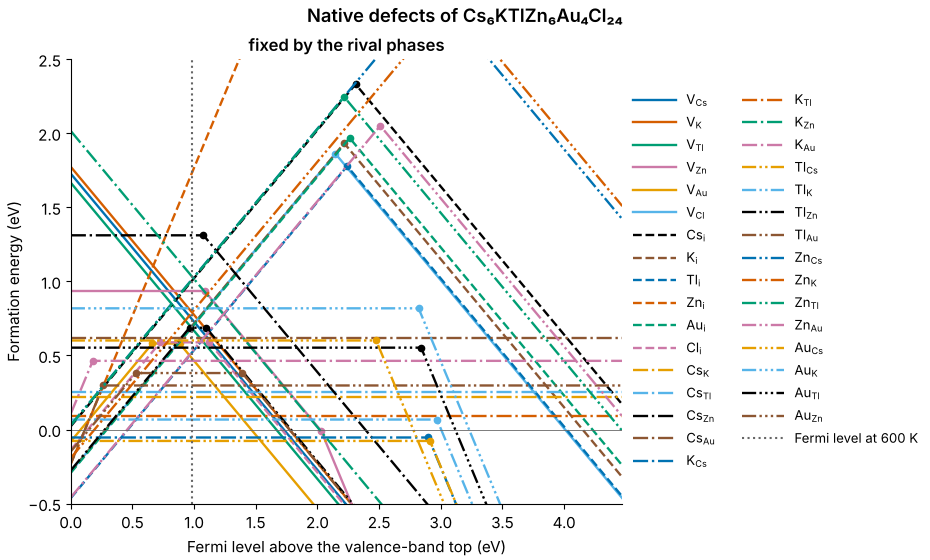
Each defect's formation energy against the Fermi level, in the lowest of the charge states that gave an energy, at the chemical potentials that the neighbouring phases fix. A line's slope is the charge, and a dot is a transition level. Vacancies (V) are solid, interstitials (i) dashed and antisites dash-dotted. The dotted line is the Fermi level at which the undoped crystal is neutral at 600 K. Lines above 2.5 eV or below −0.5 eV are cut off.

| Defect | Transition levels (eV above the valence band's top) |
|---|---|
| Cs vacancy | −1 throughout, of the charges tried |
| Cs interstitial | (+1/−1) at 2.31 ± 0.08 |
| Cs-on-K antisite | 0 throughout, of the charges tried |
| Cs-on-Tl antisite | 0 throughout, of the charges tried |
| Cs-on-Zn antisite | (0/−1) at 1.08 ± 0.07 (at 0 the hole is on a host Au 3.7 Å away) |
| Cs-on-Au antisite | 0 throughout, of the charges tried |
| K vacancy | −1 throughout, of the charges tried |
| K interstitial | (+1/−1) at 2.22 ± 0.08 |
| K-on-Cs antisite | (0/−2) at 2.90 ± 0.13 (at −2 an electron is on a host Au 4.5 Å away) |
| K-on-Tl antisite | 0 throughout, of the charges tried |
| K-on-Zn antisite | −1 throughout, of the charges tried |
| K-on-Au antisite | (+2/0) at 0.18 ± 0.12 (at +2 a hole is on a host Tl 5.9 Å away) |
| Tl vacancy | −1 throughout, of the charges tried |
| Tl interstitial | (+1/−1) at 2.24 ± 0.06 |
| Tl-on-Cs antisite | (0/−2) at 2.91 ± 0.14 (at −2 an electron is on a host Au 4.6 Å away) |
| Tl-on-K antisite | (0/−2) at 2.97 ± 0.18 |
| Tl-on-Zn antisite | (+1/0) at 0.96 ± 0.07; (0/−1) at 1.10 ± 0.08 |
| Tl-on-Au antisite | (+2/0) at 0.26 ± 0.06 |
| Zn vacancy | (0/−1) at 1.09 ± 0.05; (−1/−2) at 2.03 ± 0.14 (at 0 a hole is on a host Au 3.5 Å away) (at −1 the hole is on a host Au 3.3 Å away) |
| Zn interstitial | (+2/0) at 1.91 ± 0.07 |
| Zn-on-Cs antisite | (+1/−1) at 2.93 ± 0.04 |
| Zn-on-K antisite | (+1/0) at 2.77 ± 0.05; (0/−1) at 3.40 ± 0.03 (at 0 the electron is on a host Au 4.4 Å away) |
| Zn-on-Tl antisite | (+1/−1) at 2.22 ± 0.04 |
| Zn-on-Au antisite | (+1/−1) at 2.51 ± 0.06 |
| Au vacancy | (+1/0) at 0.66 ± 0.11; (0/−1) at 0.88 ± 0.04 |
| Au interstitial | (+1/−1) at 2.26 ± 0.04 |
| Au-on-Cs antisite | (0/−2) at 2.48 ± 0.11 |
| Au-on-K antisite | (0/−2) at 2.82 ± 0.22 |
| Au-on-Tl antisite | (0/−2) at 2.84 ± 0.09 |
| Au-on-Zn antisite | (+1/0) at 0.53 ± 0.08; (0/−1) at 1.39 ± 0.04 |
| Cl vacancy | (+1/−1) at 2.15 ± 0.04 |
| Cl interstitial | (+1/0) at 0.73 ± 0.10; (0/−1) at 1.12 ± 0.10 |

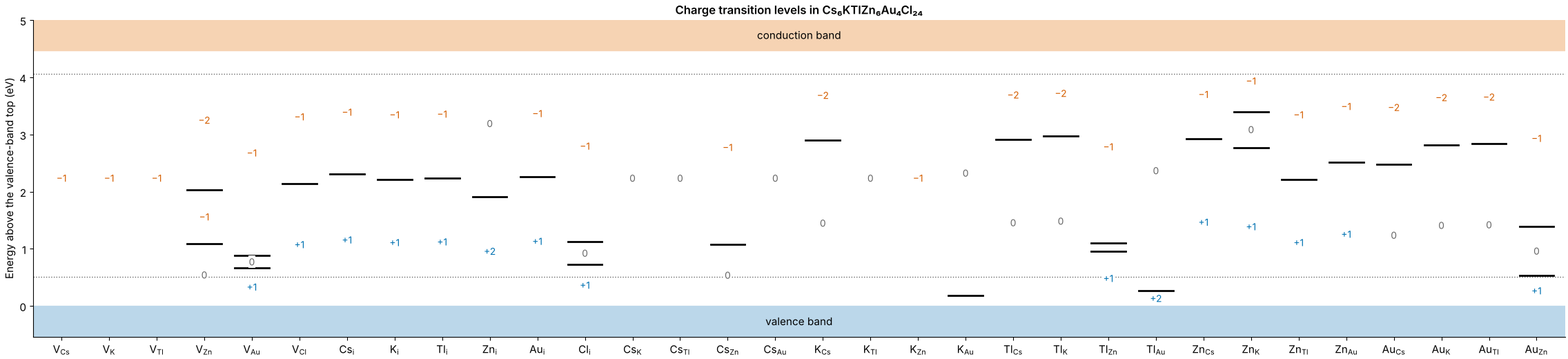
Each defect's transition levels in the gap, as black bars, with the charge that it takes for a Fermi level between them. Only some charges were tried, so a level can be missing, most of all for a dear defect. A defect without a bar keeps one of those charges across the gap, and a range too narrow for a label has none. The band edges are HSE06's, and the dotted lines are those of r²SCAN+rVV10.

### Disorder that keeps the composition

A set of defects that changes neither the composition nor the charge has an energy that depends on no chemical potential or band edge. Its members are far apart, and take the cheapest of their calculated charges that cancel, one for each kind. Where a charge gave no energy, that can force unlikely ones, and the sum is only an upper bound. In its error bar their changes with k add with their signs.

| Set | Defects | Their E_f against the pure elements (eV) | Sum (eV) | For each defect (eV) |
|---|---|---|---|---|
| K–Tl exchange | K-on-Tl antisite at 0, Tl-on-K antisite at 0 | (−2.06) + (2.21) | 0.16 ± 0.01 | 0.08 |
| Cs–K exchange | Cs-on-K antisite at 0, K-on-Cs antisite at 0 | (−0.06) + (0.22) | 0.16 ± 0.01 | 0.08 |
| Cs–Tl exchange | Cs-on-Tl antisite at 0, Tl-on-Cs antisite at 0 | (−2.17) + (2.35) | 0.18 ± 0.01 | 0.09 |
| Tl–Au exchange | Tl-on-Au antisite at 0, Au-on-Tl antisite at 0 | (−1.53) + (2.38) | 0.85 ± 0.01 | 0.42 |
| Au Frenkel pair | Au vacancy at −1, Au interstitial at +1 | (1.42) + (−0.25) | 1.17 ± 0.06 | 0.59 |
| Tl Frenkel pair | Tl vacancy at −1, Tl interstitial at +1 | (3.45) + (−2.25) | 1.20 ± 0.07 | 0.60 |
| Cs–Au exchange | Cs-on-Au antisite at 0, Au-on-Cs antisite at 0 | (−3.63) + (4.85) | 1.22 ± 0.01 | 0.61 |
| K–Au exchange | K-on-Au antisite at 0, Au-on-K antisite at 0 | (−3.51) + (4.79) | 1.28 ± 0.01 | 0.64 |
| Zn–Au exchange | Zn-on-Au antisite at +1, Au-on-Zn antisite at −1 | (−3.20) + (4.52) | 1.31 ± 0.06 | 0.66 |
| Cl Frenkel pair | Cl vacancy at +1, Cl interstitial at −1 | (0.20) + (1.22) | 1.42 ± 0.12 | 0.71 |
| K Frenkel pair | K vacancy at −1, K interstitial at +1 | (5.70) + (−4.21) | 1.49 ± 0.07 | 0.74 |
| Cs Frenkel pair | Cs vacancy at −1, Cs interstitial at +1 | (5.93) + (−4.18) | 1.75 ± 0.08 | 0.87 |
| Schottky set | 4 × Au vacancy at −1, 24 × Cl vacancy at +1, 6 × Cs vacancy at −1, K vacancy at −1, Tl vacancy at −1, 6 × Zn vacancy at −2 | 4 × (1.42) + 24 × (0.20) + 6 × (5.93) + (5.70) + (3.45) + 6 × (6.75), with 42 atoms returned to the crystal at −1.398 each | 37.12 ± 1.62 | 0.88 |
| Tl–Zn exchange | Tl-on-Zn antisite at −1, Zn-on-Tl antisite at +1 | (2.70) + (−0.89) | 1.81 ± 0.09 | 0.91 |
| K–Zn exchange | K-on-Zn antisite at −1, Zn-on-K antisite at +1 | (0.79) + (1.04) | 1.82 ± 0.10 | 0.91 |
| Cs–Zn exchange | Cs-on-Zn antisite at −1, Zn-on-Cs antisite at +1 | (0.88) + (1.54) | 2.42 ± 0.11 | 1.21 |
| Zn Frenkel pair | Zn vacancy at −1, Zn interstitial at +1 | (4.72) + (−0.95) | 3.77 ± 0.08 | 1.89 |

### A larger supercell

The error bars leave out the supercell's size, so the leading defects were relaxed again in 168 atoms, a cell with edges of 16.89, 18.23 and 19.01 Å. Only the directions in which it grew are tested. Each started from the smaller cell's displacements, with the k-point (0.230, −0.230, −0.208).

The perfect supercell's runs took 21 min of wall time on 60 CPU cores. VASP's last iterations for it, and its energy in eV, were these.

```
       N       E                     dE             d eps       ncg     rms          rms(c)
...
DAV:   8    -0.264122976348E+04    0.97170E-02   -0.28246E-02  1995   0.517E-01    0.578E-01
DAV:   9    -0.264122897263E+04    0.79085E-03   -0.43049E-02  1875   0.412E-01    0.311E-01
DAV:  10    -0.264122963778E+04   -0.66515E-03   -0.10231E-02  1905   0.207E-01    0.331E-01
DAV:  11    -0.264122927110E+04    0.36668E-03   -0.83085E-04   945   0.110E-01    0.217E-01
DAV:  12    -0.264122875844E+04    0.51266E-03   -0.34805E-03  1635   0.141E-01    0.881E-02
DAV:  13    -0.264122884293E+04   -0.84488E-04   -0.10901E-03   960   0.628E-02
   1 F= -.26412288E+04 E0= -.26412288E+04  d E =-.150570E-15

  free  energy   TOTEN  =     -2641.22884293 eV
  energy  without entropy=    -2641.22884293  energy(sigma->0) =    -2641.22884293
```

It printed this electrostatic potential at each atom, as an electron's energy in eV. Its atoms are Cl 1 to 96, K 97 to 100, Zn 101 to 124, Cs 125 to 148, Au 149 to 164 and Tl 165 to 168.

```
       1 -97.4756       2 -97.2624       3 -97.2416       4 -97.2395       5 -97.4587
       6 -98.5382       7 -98.7674       8 -97.4887       9 -97.3620      10 -97.3188
      11 -97.7017      12 -98.2630      13 -97.2855      14 -97.0575      15 -97.1046
      16 -97.7718      17 -97.1914      18 -97.5714      19 -98.0605      20 -98.5107
      21 -98.0504      22 -98.1589      23 -97.9739      24 -97.2417      25 -97.4755
      26 -97.2624      27 -97.2412      28 -97.2397      29 -97.4586      30 -98.5387
      31 -98.7675      32 -97.4889      33 -97.3623      34 -97.3190      35 -97.7014
      36 -98.2630      37 -97.2858      38 -97.0573      39 -97.1047      40 -97.7718
      41 -97.1915      42 -97.5714      43 -98.0610      44 -98.5111      45 -98.0500
      46 -98.1589      47 -97.9737      48 -97.2413      49 -97.4756      50 -97.2625
      51 -97.2420      52 -97.2402      53 -97.4588      54 -98.5385      55 -98.7672
      56 -97.4887      57 -97.3626      58 -97.3191      59 -97.7017      60 -98.2627
      61 -97.2853      62 -97.0574      63 -97.1047      64 -97.7715      65 -97.1915
      66 -97.5715      67 -98.0607      68 -98.5113      69 -98.0505      70 -98.1589
      71 -97.9737      72 -97.2416      73 -97.4758      74 -97.2627      75 -97.2419
      76 -97.2396      77 -97.4583      78 -98.5383      79 -98.7675      80 -97.4886
      81 -97.3626      82 -97.3192      83 -97.7018      84 -98.2627      85 -97.2857
      86 -97.0573      87 -97.1038      88 -97.7720      89 -97.1911      90 -97.5712
      91 -98.0610      92 -98.5110      93 -98.0504      94 -98.1592      95 -97.9738
      96 -97.2418      97 -15.2910      98 -15.2908      99 -15.2911     100 -15.2912
     101 -43.7436     102 -43.0860     103 -43.3310     104 -43.5399     105 -43.4536
     106 -43.3008     107 -43.7441     108 -43.0856     109 -43.3309     110 -43.5397
     111 -43.4539     112 -43.3014     113 -43.7437     114 -43.0858     115 -43.3321
     116 -43.5402     117 -43.4535     118 -43.3005     119 -43.7445     120 -43.0853
     121 -43.3310     122 -43.5400     123 -43.4546     124 -43.3008     125 -54.6238
     126 -54.5445     127 -54.7174     128 -54.6913     129 -54.7682     130 -54.6527
     131 -54.6240     132 -54.5441     133 -54.7176     134 -54.6914     135 -54.7680
     136 -54.6526     137 -54.6242     138 -54.5444     139 -54.7172     140 -54.6915
     141 -54.7677     142 -54.6526     143 -54.6241     144 -54.5444     145 -54.7175
     146 -54.6914     147 -54.7680     148 -54.6525     149 -76.5183     150 -76.7169
     151 -76.9739     152 -76.7485     153 -76.5179     154 -76.7172     155 -76.9737
     156 -76.7488     157 -76.5179     158 -76.7171     159 -76.9736     160 -76.7489
     161 -76.5179     162 -76.7169     163 -76.9739     164 -76.7486     165 -93.6294
     166 -93.6292     167 -93.6293     168 -93.6293
```

#### The K-on-Cs antisite at 0

VASP's energies, step by step, were these.

```
   1 F= -.26221036E+04 E0= -.26221036E+04  d E =-.514775E-22
   1 F= -.26221405E+04 E0= -.26221405E+04  d E =-.262214E+04
   2 F= -.26221540E+04 E0= -.26221540E+04  d E =-.262215E+04
   3 F= -.26221582E+04 E0= -.26221582E+04  d E =-.262216E+04
   4 F= -.26221585E+04 E0= -.26221585E+04  d E =-.262216E+04
   5 F= -.26221593E+04 E0= -.26221593E+04  d E =-.262216E+04
   6 F= -.26221623E+04 E0= -.26221623E+04  d E =-.262216E+04
   7 F= -.26221623E+04 E0= -.26221623E+04  d E =-.262216E+04
   8 F= -.26221647E+04 E0= -.26221647E+04  d E =-.262216E+04
   1 F= -.26221661E+04 E0= -.26221661E+04  d E =-.131691E-20
   1 F= -.26219168E+04 E0= -.26219168E+04  d E =-.167400E-12
   1 F= -.26221638E+04 E0= -.26221638E+04  d E =-.330479E-24
   1 F= -.26221672E+04 E0= -.26221672E+04  d E =-.198750E-21

  free  energy   TOTEN  =     -2622.16719088 eV
  energy  without entropy=    -2622.16719088  energy(sigma->0) =    -2622.16719088
```

The difference from the perfect cell is −2622.1672 − (−2641.2288) = 19.062 eV. So the formation energy changes by (19.062) − (19.074) = −0.01 eV. The relaxation took 37 min of wall time on 60 CPU cores.

#### The Tl-on-Cs antisite at 0

VASP's energies, step by step, were these.

```
   1 F= -.26670809E+04 E0= -.26670809E+04  d E =-.802809E-25
   1 F= -.26671223E+04 E0= -.26671223E+04  d E =-.266712E+04
   2 F= -.26671385E+04 E0= -.26671385E+04  d E =-.266714E+04
   3 F= -.26671422E+04 E0= -.26671422E+04  d E =-.266714E+04
   4 F= -.26671432E+04 E0= -.26671432E+04  d E =-.266714E+04
   5 F= -.26671441E+04 E0= -.26671441E+04  d E =-.266714E+04
   6 F= -.26671466E+04 E0= -.26671466E+04  d E =-.266715E+04
   7 F= -.26671463E+04 E0= -.26671463E+04  d E =-.266715E+04
   8 F= -.26671482E+04 E0= -.26671482E+04  d E =-.266715E+04
   1 F= -.26671497E+04 E0= -.26671497E+04  d E =-.239408E-21

  free  energy   TOTEN  =     -2667.14973026 eV
  energy  without entropy=    -2667.14973026  energy(sigma->0) =    -2667.14973026
```

The difference from the perfect cell is −2667.1497 − (−2641.2288) = −25.921 eV. So the formation energy changes by (−25.921) − (−25.911) = −0.01 eV. The relaxation took 25 min of wall time on 60 CPU cores.

The tables and diagrams keep the smaller cell's energies, so that all the defects are treated alike.

### Equilibrium

A charge state's concentration is its sites per cm³ times exp(−E_f/kT), held below the number of sites, which a defect's charges share, and the Fermi level is where all charges cancel. Different defects don't compete for a site. Only the chosen site and its equivalents are counted. The entropy of vibrations and of spins is left out, as are clusters of defects. Free carriers follow Boltzmann's statistics in one parabolic valley, whose mass comes from the curvatures along x, y and z at the band's very edge. Those are taken from the calculation that relaxed the crystal. In a band this undercounts the states, and so the carriers, if there are several valleys, other bands near the edge, or a heavy direction between the axes. For holes the inverse masses along x, y and z are 0.199, 0.084 and 0.016, of which any under 0.02 in size counts as that, so the mass is (1² × 5.03 × 11.90 × 50.00)^(1/3) = 14.41, where the first factor is the edge's degeneracy. For electrons the inverse masses along x, y and z are 1.333, 0.136 and 1.050, so the mass is (1² × 0.75 × 7.35 × 0.95)^(1/3) = 1.74, where the first factor is the edge's degeneracy. A band then offers 2(2πmkT/h²)^(3/2) states, which at 600 K is 3.9×10²¹ cm⁻³ for holes and 1.6×10²⁰ cm⁻³ for electrons. Self-trapped carriers count towards the neutrality too, with one site on each ion of the kind that holds them. The temperatures are chosen to show the trend, and aren't a recipe for growth. In molecular dynamics with a machine-learned potential this polymorph melts at or below 700 K, and it may decompose sooner, so any figure for that temperature or above is for a crystal that wouldn't exist.

#### fixed by the rival phases

|  | 450 K | 600 K | 750 K | 900 K | E_f at 600 K (eV) |
|---|---|---|---|---|---|
| Fermi level (eV) | 0.98 | 0.98 | 0.99 | 0.99 |  |
| Tl-on-Cs antisite at 0 (cm⁻³) | 7.0×10²⁰ | 6.5×10²⁰ | 6.1×10²⁰ | 5.8×10²⁰ | −0.08 |
| K-on-Cs antisite at 0 (cm⁻³) | 6.4×10²⁰ | 5.9×10²⁰ | 5.6×10²⁰ | 5.3×10²⁰ | −0.05 |
| Tl-on-K antisite at 0 (cm⁻³) | 1.2×10²⁰ | 1.7×10²⁰ | 2.1×10²⁰ | 2.4×10²⁰ | 0.07 |
| K-on-Tl antisite at 0 (cm⁻³) | 7.0×10¹⁹ | 1.2×10²⁰ | 1.6×10²⁰ | 1.9×10²⁰ | 0.09 |
| Cs-on-K antisite at 0 (cm⁻³) | 3.0×10¹⁸ | 1.2×10¹⁹ | 2.7×10¹⁹ | 4.6×10¹⁹ | 0.22 |
| Cs-on-Tl antisite at 0 (cm⁻³) | 1.2×10¹⁸ | 5.9×10¹⁸ | 1.6×10¹⁹ | 2.9×10¹⁹ | 0.25 |
| Tl-on-Au antisite at 0 (cm⁻³) | 3.7×10¹⁷ | 2.5×10¹⁸ | 7.9×10¹⁸ | 1.7×10¹⁹ | 0.30 |
| Au-on-Zn antisite at 0 (cm⁻³) | 4.3×10¹⁶ | 5.0×10¹⁷ | 2.2×10¹⁸ | 5.8×10¹⁸ | 0.38 |
| K-on-Au antisite at 0 (cm⁻³) | 5.1×10¹⁵ | 1.0×10¹⁷ | 6.1×10¹⁷ | 2.0×10¹⁸ | 0.46 |
| Au vacancy at −1 (cm⁻³) | 2.8×10¹⁵ | 7.1×10¹⁶ | 4.9×10¹⁷ | 1.8×10¹⁸ | 0.48 |
| Tl interstitial at +1 (cm⁻³) | 1.4×10¹⁵ | 3.6×10¹⁶ | 2.5×10¹⁷ | 8.8×10¹⁷ | 0.52 |
| Zn-on-Au antisite at +1 (cm⁻³) | 1.3×10¹⁵ | 3.3×10¹⁶ | 2.3×10¹⁷ | 8.3×10¹⁷ | 0.52 |
| Au-on-Tl antisite at 0 (cm⁻³) | 5.2×10¹⁴ | 1.8×10¹⁶ | 1.5×10¹⁷ | 6.4×10¹⁷ | 0.55 |
| Au vacancy at 0 (cm⁻³) | 2.5×10¹⁴ | 1.1×10¹⁶ | 1.0×10¹⁷ | 4.5×10¹⁷ | 0.58 |
| Free holes (cm⁻³) | 3.0×10¹⁰ | 2.2×10¹³ | 1.3×10¹⁵ | 2.0×10¹⁶ |  |
| Free electrons (cm⁻³) | under 1 | under 1 | under 1 | 9.7×10⁰ |  |
| Fermi level after cooling to 300 K (eV) | 0.95 | 0.94 | 0.93 | 0.93 |  |
| Free holes after cooling (cm⁻³) | 1.8×10⁵ | 2.6×10⁵ | 2.9×10⁵ | 2.9×10⁵ |  |
| Free electrons after cooling (cm⁻³) | under 1 | under 1 | under 1 | under 1 |  |
| Self-trapped electrons (cm⁻³) | under 1 | 1.6×10⁰ | 3.2×10⁴ | 2.3×10⁷ |  |
| Self-trapped electrons after cooling (cm⁻³) | under 1 | under 1 | under 1 | under 1 |  |

The neutrality was solved again 300 times, with each formation and trapping energy drawn independently from its error bar. The middle 68% of those put the Fermi level at 600 K at 0.96 to 1.01 eV and the Tl-on-Cs antisite at 0 at 6.3×10²⁰ to 6.7×10²⁰ cm⁻³, and after cooling gave 6.3×10⁴ to 7.7×10⁵ free holes and under 1 free electrons per cm³.

When fixed by the rival phases, the Tl-on-Cs antisite at 0 fills 82% of the sites equivalent to its own at 600 K, which is beyond the dilute limit, so the figures only show that such disorder is easy.

In cooling, each kind of defect keeps the number that it had when hot, and only its charge changes.

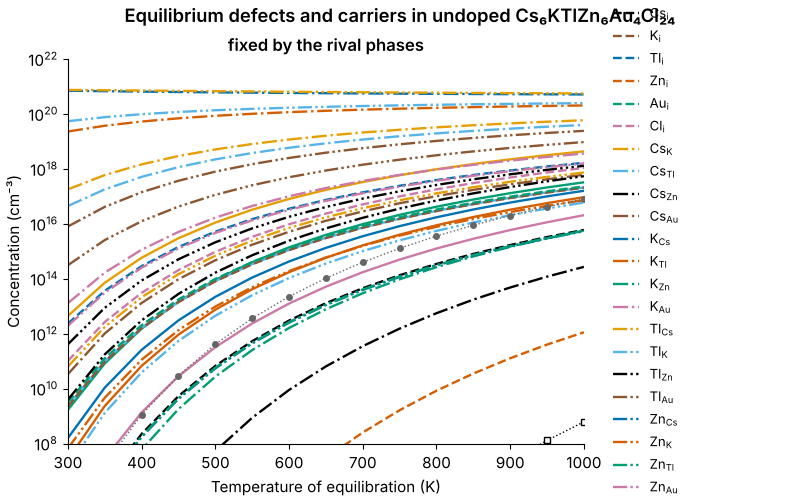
The concentrations of defects, summed over their charge states, and of carriers, if the crystal reaches equilibrium at each temperature. The formation energies and chemical potentials are those at 0 K. Two defects that compensate each other have nearly the same curve, so one can hide the other. What stays below the axis is left out.

#### With the masses of the whole bands

The calculation of the carriers' transport fitted the whole of its own r²SCAN bands, and gave density-of-states masses at 300 K of 7.82 for holes and 2.94 for electrons. Such masses change with the temperature, but held at those values they make 2(2πmkT/h²)^(3/2) at 600 K 1.6×10²¹ and 3.6×10²⁰ cm⁻³. Solving the neutrality again with them shows how much the masses matter.

| Condition | Fermi level at 600 K (eV) | Free holes (cm⁻³) | Free electrons (cm⁻³) | Holes after cooling (cm⁻³) | Electrons after cooling (cm⁻³) |
|---|---|---|---|---|---|
| fixed by the rival phases | 0.98 | 9.0×10¹² | under 1 | 1.0×10⁵ | under 1 |

Everything else here keeps the masses at the edges.

### Limits on doping

Doping moves the Fermi level towards a band, which makes the defects of opposite sign cheaper, and it stops where one of them costs nothing. Each limit is taken at the point of the chemical potentials' region that favours it most, which a linear programme finds, and which can lie between corners. For p-type doping that is Δμ = −4.21 eV for Cs, −3.93 eV for K, −1.78 eV for Tl, −2.70 eV for Zn, 0.04 eV for Au and −0.49 eV for Cl. For n-type doping that is Δμ = −4.21 eV for Cs, −3.93 eV for K, −1.78 eV for Tl, −2.70 eV for Zn, 0.04 eV for Au and −0.49 eV for Cl. Even under the best conditions for p-type doping, the Tl interstitial at +1 costs nothing once the Fermi level falls to 0.46 eV, which is 0.46 eV short of the valence band. Even under the best conditions for n-type doping, the Au vacancy at −1 costs nothing once the Fermi level rises to 1.46 eV, which is 3.01 eV short of the conduction band. This says nothing of whether a suitable dopant exists.

### Limits

The supercell has 84 atoms. In 168 atoms the energy changed by −0.01 eV for the K-on-Cs antisite at 0 and −0.01 eV for the Tl-on-Cs antisite at 0. Each kind was calculated on one site, from one start for each charge, except for the few that were started again, where the lowest corrected formation energy counts. Clusters and impurities are left out, so the commonest defect is only that among defects of single atoms. In 2 of the states that count the energy had nearly stopped falling, but a force of over 0.1 eV/Å was left. The error bars cover the k-points, the charge correction and the unfinished relaxation, and leave out the cell's size, the functional and any lower minimum that no start found. The two functionals put the valence and conduction edges 0.51 and 0.41 eV apart. A level's distance from an edge depends on the functional by at least that much, and by more for any that gives a wider gap than HSE06. A level outside the semilocal gap is in the gap only by that shift, and may really be shallow. Charges beyond those listed weren't tried. Semilocal DFT tends to bind holes too weakly.

## Dopants and hydrogen in polymorph F1 of Cs₆KTlZn₆Au₄Cl₂₄

### The set-up

A dopant is useful if it takes a site as an ion of another charge, and leaves its spare electron or hole in a band. For each of the crystal's ions, the ion of one charge more or less that is nearest to it in tabulated radius, from a list of common dopants, was tried where one was near enough. Hydrogen, which gets into most crystals, was put between the sites.

The supercell of 84 atoms, the settings of VASP's r²SCAN+rVV10, the formation energy and the crystal's chemical potentials are those of the native point defects. There the perfect cell's energy was −1320.6135 eV, and HSE06's band edges gave E_v = −0.590 eV and a gap of 4.47 eV.

### The dopants' chemical potentials

Each dopant is as rich as it can be without forming its pure element, or one of a few of its binaries with the crystal's elements. Unlike the crystal's own competing phases, these keep their calculated energies. Its other compounds weren't calculated, and any that form first would raise its formation energy, so these values favour dissolving it. The transition levels don't depend on that. A substitute was tried ionised and neutral, and with one more carrier if the neutral one kept its first, since two carriers together can be cheaper than one.

VASP's last line for each pure dopant is this, with the cell that it's for.

```
Sc2     1 F= -.22179520E+02 E0= -.22170399E+02  d E =-.182421E-01
Ba2     1 F= -.52396859E+02 E0= -.52392054E+02  d E =-.960953E-02
Li1     1 F= -.23163638E+01 E0= -.23147652E+01  d E =-.319722E-02
S32     1 F= -.25202777E+03 E0= -.25202777E+03  d E =-.457657E-12
H2      1 F= -.67942095E+01 E0= -.67942095E+01  d E =-.125739E-33
```

So for each atom they have −11.0852 eV for Sc, −26.1960 eV for Ba, −2.3148 eV for Li, −7.8759 eV for S and −3.3971 eV for H.

For the binaries it printed these.

```
Cl6Sc2      1 F= -.76599341E+02 E0= -.76599341E+02  d E =-.304624E-22
Sc5Cl8      1 F= -.12887132E+03 E0= -.12886255E+03  d E =-.175405E-01
Sc2Cl2      1 F= -.40395996E+02 E0= -.40376271E+02  d E =-.394495E-01
Ba1Cl2      1 F= -.46567462E+02 E0= -.46567462E+02  d E =-.522380E-30
Li1Cl1      1 F= -.12297065E+02 E0= -.12297065E+02  d E =-.566791E-35
Cs2S1       1 F= -.60740011E+02 E0= -.60740011E+02  d E =-.258846E-11
Cs2S2       1 F= -.69410758E+02 E0= -.69410758E+02  d E =-.231664E-21
Cs4S6       1 F= -.15558755E+03 E0= -.15558755E+03  d E =-.844362E-24
K2S1        1 F= -.23009863E+02 E0= -.23009863E+02  d E =-.381749E-27
K6S6        1 F= -.94598692E+02 E0= -.94598692E+02  d E =-.288732E-15
K4S6        1 F= -.79604125E+02 E0= -.79604125E+02  d E =-.179093E-23
Tl2S1       1 F= -.11469175E+03 E0= -.11469113E+03  d E =-.124085E-02
Tl4S4       1 F= -.24528941E+03 E0= -.24528941E+03  d E =-.140996E-12
Zn1S1       1 F= -.18346047E+02 E0= -.18346047E+02  d E =-.471772E-21
S2Au4       1 F= -.21761738E+03 E0= -.21761738E+03  d E =-.119569E-26
Cs1H1       1 F= -.28545741E+02 E0= -.28545741E+02  d E =-.569579E-26
K1H1        1 F= -.97151381E+01 E0= -.97151381E+01  d E =-.719768E-12
H2Cl2       1 F= -.20805412E+02 E0= -.20805412E+02  d E =-.170802E-24
```

A binary D_m X_n with a formation energy ΔH from the pure elements allows at most Δμ(D) = (ΔH − n Δμ(X))/m.

| Binary | ΔH (eV for its formula) | Most Δμ of the dopant, fixed by the rival phases (eV) |
|---|---|---|
| ScCl₃ | −9.37 | −7.90 |
| Sc₅Cl₈ | −25.85 | −4.39 |
| ScCl | −3.15 | −2.66 |
| BaCl₂ | −8.47 | −7.50 |
| LiCl | −4.03 | −3.54 |
| Cs₂S | −3.74 | 4.67 |
| CsS | −2.27 | 1.94 |
| Cs₂S₃ | −5.04 | 1.12 |
| K₂S | −3.72 | 4.15 |
| KS | −2.18 | 1.75 |
| K₂S₃ | −4.76 | 1.03 |
| Tl₂S | −1.18 | 2.39 |
| TlS | −0.63 | 1.15 |
| ZnS | −1.91 | 0.79 |
| Au₂S | −0.16 | −0.24 |
| CsH | −0.59 | 3.62 |
| KH | −0.61 | 3.32 |
| HCl | −1.06 | −0.57 |

The lowest limit counts, and the pure element's is 0.

| Dopant | Δμ, fixed by the rival phases (eV) |
|---|---|
| Sc | −7.90, by ScCl₃ |
| Ba | −7.50, by BaCl₂ |
| Li | −3.54, by LiCl |
| S | −0.24, by Au₂S |
| H | −0.57, by HCl |

### Choosing each dopant's site

Each was first relaxed on every distinct site, neutral, in the potential PET-MAD, which returned these energies in eV. A star marks a relaxation that hadn't ended. An element's distinct sites are numbered, and so are the voids between the atoms, the widest first.

| Dopant | Sites |
|---|---|
| Sc-on-Zn substitute | Zn1 −290.026; Zn2 −290.516; Zn3 −289.932; Zn4 −289.904; Zn5 −290.266; Zn6 −289.978 |
| Ba-on-Au substitute | Au1 −286.262*; Au2 −286.944*; Au3 −286.323; Au4 −286.865 |
| Li-on-Zn substitute | Zn1 −284.913; Zn2 −284.214; Zn3 −284.445; Zn4 −284.678; Zn5 −284.569; Zn6 −284.383 |
| Ba-on-K substitute | K1 −286.410 |
| S-on-Cl substitute | Cl1 −283.303; Cl2 −282.883; Cl3 −283.104; Cl4 −282.894; Cl5 −283.561; Cl6 −284.352; Cl7 −284.524; Cl8 −283.440; Cl9 −284.009*; Cl10 −283.972*; Cl11 −283.680; Cl12 −284.002; Cl13 −283.245; Cl14 −282.786; Cl15 −283.210*; Cl16 −283.786; Cl17 −284.060; Cl18 −284.151*; Cl19 −283.793; Cl20 −284.655*; Cl21 −283.816; Cl22 −283.840; Cl23 −283.764; Cl24 −282.828 |
| Ba-on-Tl substitute | Tl1 −287.038 |
| H interstitial | void 1 −283.911*; void 2 −283.750*; void 3 −283.598*; void 4 −283.957*; void 5 −283.884; void 6 −284.533*; void 7 −283.785*; void 8 −285.234* |

Together these 50 relaxations took 3 min of wall time on 60 CPU cores.

### The dopants, one by one

Each cell's orbitals, correction and error bar are found as for the native defects.

#### The Sc-on-Zn substitute, on site Zn2

##### Charge +1

VASP printed this energy after each step of the relaxation, in eV, and then these last iterations.

```
   1 F= -.13272575E+04 E0= -.13272575E+04  d E =-.161524E-47
   1 F= -.13276146E+04 E0= -.13276146E+04  d E =-.132761E+04
   2 F= -.13278405E+04 E0= -.13278405E+04  d E =-.132784E+04
   3 F= -.13279363E+04 E0= -.13279363E+04  d E =-.132794E+04
   4 F= -.13280889E+04 E0= -.13280889E+04  d E =-.132809E+04
   5 F= -.13279644E+04 E0= -.13279644E+04  d E =-.132796E+04
   6 F= -.13282080E+04 E0= -.13282080E+04  d E =-.132821E+04
   7 F= -.13283280E+04 E0= -.13283280E+04  d E =-.132833E+04
   8 F= -.13283618E+04 E0= -.13283618E+04  d E =-.132836E+04
   9 F= -.13284138E+04 E0= -.13284138E+04  d E =-.132841E+04
  10 F= -.13284319E+04 E0= -.13284319E+04  d E =-.132843E+04
  11 F= -.13284436E+04 E0= -.13284436E+04  d E =-.132844E+04
  12 F= -.13284488E+04 E0= -.13284488E+04  d E =-.132845E+04
  13 F= -.13284525E+04 E0= -.13284525E+04  d E =-.132845E+04
  14 F= -.13284550E+04 E0= -.13284550E+04  d E =-.132846E+04
  15 F= -.13284564E+04 E0= -.13284564E+04  d E =-.132846E+04
  16 F= -.13284568E+04 E0= -.13284568E+04  d E =-.132846E+04
   1 F= -.13284566E+04 E0= -.13284566E+04  d E =-.159849E-28

       N       E                     dE             d eps       ncg     rms          rms(c)
...
DAV:   3    -0.132845462247E+04    0.57039E-01   -0.21845E-01   808   0.961E-01    0.610E-01
DAV:   4    -0.132845730809E+04   -0.26856E-02   -0.84249E-02  1144   0.754E-01    0.547E-01
DAV:   5    -0.132845755505E+04   -0.24696E-03   -0.81904E-03   960   0.279E-01    0.390E-01
DAV:   6    -0.132845692890E+04    0.62615E-03   -0.14772E-03   768   0.159E-01    0.169E-01
DAV:   7    -0.132845667466E+04    0.25423E-03   -0.16228E-03   832   0.115E-01    0.108E-01
DAV:   8    -0.132845663028E+04    0.44388E-04   -0.51411E-04   496   0.682E-02
   1 F= -.13284566E+04 E0= -.13284566E+04  d E =-.159849E-28

  free  energy   TOTEN  =     -1328.45663028 eV
  energy  without entropy=    -1328.45663028  energy(sigma->0) =    -1328.45663028
```

At this charge every ion could keep its nominal one. It started from the perfect crystal's positions, slightly shaken. In 18 steps F fell by 1.20 eV, E0 ended at −1328.4566 eV, and the largest force ended at 0.025 eV/Å. Its electrons are even in number, and this run had no unpaired spins. The relaxation and the second sampling of k took 39 min of wall time on 16 CPU cores.

Its atoms are Cl 1 to 48, K 49 to 50, Sc 51, Zn 52 to 62, Cs 63 to 74, Au 75 to 82 and Tl 83 to 84. These are the relaxed atoms nearest to the defect, and any others that moved far.

| Atom | From the defect (Å) | Offset x, y, z (Å) | Moved (Å) |
|---|---|---|---|
| Sc51 (the defect's) | 0.00 | 0.00 0.00 0.00 | 0.96 |
| Cl15 | 2.37 | −0.81 1.59 −1.56 | 0.45 |
| Cl14 | 2.38 | −0.61 1.18 1.98 | 0.50 |
| Cl37 | 2.43 | 2.29 0.82 −0.08 | 0.65 |
| Cl43 | 2.61 | 0.77 −2.15 1.26 | 0.57 |
| Cl17 | 2.65 | −2.34 −1.25 0.07 | 0.55 |
| Cl18 | 2.77 | 0.46 −1.59 −2.23 | 0.69 |
| Zn60 | 3.50 | −1.37 −2.99 1.17 | 0.43 |
| Au80 | 4.11 | −1.29 −3.12 −2.34 | 0.19 |
| Tl84 | 4.15 | 2.03 1.84 −3.12 | 0.30 |
| Cs66 | 4.39 | 3.66 −2.22 −0.99 | 0.25 |
| Cs68 | 4.43 | −3.64 2.53 0.10 | 0.28 |
| Cs63 | 4.65 | 0.25 −1.03 4.53 | 0.10 |
| Cl20 | 4.92 | −0.85 4.81 0.65 | 0.08 |
| Cl44 | 5.30 | −1.17 −5.15 0.50 | 0.31 |

VASP's levels round the last filled one were these, in eV.

```
 k-point     1 :       0.2300   -0.2300    0.2500
  band No.  band energies     occupation
    352      -0.2642      2.00000
    353      -0.2330      2.00000
    354      -0.2104      2.00000
    355      -0.1798      2.00000
    356      -0.1465      2.00000
    357      -0.0088      2.00000
    358       3.1623      0.00000
    359       3.2617      0.00000
    360       3.3704      0.00000
    361       3.4901      0.00000
    362       3.7855      0.00000
    363       3.9817      0.00000
```

The mean potential at the atoms differs from the perfect cell's so that −0.034 eV is added to each, and the perfect cell's highest filled level, −0.091 eV, is taken away. The shares are from VASP's projections on the atoms.

| Band | Level (eV) | Filling | Atoms spanned | Largest shares |
|---|---|---|---|---|
| 357 | 0.05 | 1.00 | 4.3 | Au76 39%, Au78 27%, Cl42 6% |
| 358 | 3.22 | 0.00 | 1.9 | Sc51 71%, Au80 10%, Cl30 3% |
| 359 | 3.32 | 0.00 | 1.3 | Sc51 89%, Cl15 3% |
| 360 | 3.43 | 0.00 | 1.2 | Sc51 90%, Cl14 3% |

VASP's potentials at the atoms were these, in eV.

```
       1 -97.3187       2 -97.1777       3 -97.1256       4 -97.0838       5 -97.3432
       6 -98.4629       7 -98.6901       8 -97.3487       9 -97.2350      10 -97.2246
      11 -97.6486      12 -98.1193      13 -97.1563      14 -97.3617      15 -97.3708
      16 -97.8114      17 -98.1738      18 -98.3831      19 -97.8780      20 -98.4218
      21 -97.9281      22 -98.0359      23 -97.9218      24 -97.1476      25 -97.3485
      26 -97.2092      27 -97.1597      28 -97.1359      29 -97.3539      30 -98.5653
      31 -98.7215      32 -97.4532      33 -97.3325      34 -97.1893      35 -97.6175
      36 -98.1973      37 -97.5512      38 -96.8818      39 -96.9803      40 -97.7016
      41 -97.1052      42 -97.4226      43 -98.1683      44 -98.6265      45 -98.2052
      46 -98.0515      47 -97.8718      48 -97.1159      49 -15.1264      50 -15.1256
      51 -55.1231      52 -43.6337      53 -43.2138      54 -43.4120      55 -43.3246
      56 -43.1754      57 -43.6679      58 -42.9200      59 -43.1825      60 -43.8719
      61 -43.3528      62 -43.2471      63 -54.5500      64 -54.5888      65 -54.7668
      66 -54.5738      67 -54.8752      68 -54.6778      69 -54.4074      70 -54.4323
      71 -54.5453      72 -54.7485      73 -54.6131      74 -54.6541      75 -76.2912
      76 -76.5971      77 -76.9174      78 -76.6779      79 -76.4270      80 -76.9589
      81 -76.9772      82 -76.7876      83 -93.5548      84 -93.6528
```

The point-charge model gives +0.246 eV for the images. Beyond 6.78 Å the 41 far atoms' potentials differ from the model's by −0.030 V, with a scatter of 0.046 V. So E_corr = 0.246 − (+1)(−0.030) = +0.276 eV.

E_defect − E_perfect = −1328.4566 − (−1320.6135) = −7.843 eV.

With the second sampling of k the same atoms gave this.

```
   1 F= -.13284593E+04 E0= -.13284593E+04  d E =-.642801E-12
```

There the difference is −1328.4593 − (−1320.6149) = −7.844 eV. The error bar is √(0.001² + 0.046² + 0.001²), which is rounded to 0.05 eV.

Against the pure elements, with E_F = 0, E_f = −7.843 + (0.276) + (−8.558) − (−11.085) + (+1)(−0.590) = −5.63 ± 0.05 eV. It becomes −5.63 + (−2.70) − (−7.90) = −0.43 eV when fixed by the rival phases.

##### Charge 0

VASP printed this energy after each step of the relaxation, in eV, and then these last iterations.

```
   1 F= -.13248702E+04 E0= -.13248702E+04  d E =-.964480E-10  mag=     1.0000
   1 F= -.13253147E+04 E0= -.13253147E+04  d E =-.132531E+04  mag=     1.0000
   2 F= -.13255265E+04 E0= -.13255265E+04  d E =-.132553E+04  mag=     1.0000
   3 F= -.13257135E+04 E0= -.13257135E+04  d E =-.132571E+04  mag=     1.0000
   4 F= -.13257854E+04 E0= -.13257854E+04  d E =-.132579E+04  mag=     1.0000
   5 F= -.13258281E+04 E0= -.13258281E+04  d E =-.132583E+04  mag=     1.0000
   6 F= -.13258626E+04 E0= -.13258626E+04  d E =-.132586E+04  mag=     1.0000
   7 F= -.13259072E+04 E0= -.13259072E+04  d E =-.132591E+04  mag=     1.0000
   8 F= -.13259199E+04 E0= -.13259199E+04  d E =-.132592E+04  mag=     1.0000
   9 F= -.13259671E+04 E0= -.13259671E+04  d E =-.132597E+04  mag=     1.0000
  10 F= -.13260014E+04 E0= -.13260014E+04  d E =-.132600E+04  mag=     1.0000
  11 F= -.13260217E+04 E0= -.13260217E+04  d E =-.132602E+04  mag=     1.0000
  12 F= -.13260705E+04 E0= -.13260705E+04  d E =-.132607E+04  mag=     1.0000
  13 F= -.13260992E+04 E0= -.13260992E+04  d E =-.132610E+04  mag=     1.0000
  14 F= -.13261429E+04 E0= -.13261429E+04  d E =-.132614E+04  mag=     1.0000
  15 F= -.13261773E+04 E0= -.13261773E+04  d E =-.132618E+04  mag=     1.0000
  16 F= -.13262120E+04 E0= -.13262120E+04  d E =-.132621E+04  mag=     1.0000
  17 F= -.13262408E+04 E0= -.13262408E+04  d E =-.132624E+04  mag=     1.0000
  18 F= -.13262614E+04 E0= -.13262614E+04  d E =-.132626E+04  mag=     1.0000
  19 F= -.13262677E+04 E0= -.13262677E+04  d E =-.132627E+04  mag=     1.0000
  20 F= -.13262754E+04 E0= -.13262754E+04  d E =-.132628E+04  mag=     1.0000
  21 F= -.13262796E+04 E0= -.13262796E+04  d E =-.132628E+04  mag=     1.0000
  22 F= -.13262844E+04 E0= -.13262844E+04  d E =-.132628E+04  mag=     1.0000
  23 F= -.13262875E+04 E0= -.13262875E+04  d E =-.132629E+04  mag=     1.0000
  24 F= -.13262852E+04 E0= -.13262852E+04  d E =-.132629E+04  mag=     1.0000
  25 F= -.13262894E+04 E0= -.13262894E+04  d E =-.132629E+04  mag=     1.0000
  26 F= -.13262878E+04 E0= -.13262878E+04  d E =-.132629E+04  mag=     1.0000
  27 F= -.13262907E+04 E0= -.13262907E+04  d E =-.132629E+04  mag=     1.0000
   1 F= -.13262911E+04 E0= -.13262911E+04  d E =-.153109E-27  mag=     1.0000

       N       E                     dE             d eps       ncg     rms          rms(c)
...
DAV:   4    -0.132629535210E+04    0.19669E-02   -0.12099E-01  2100   0.961E-01    0.585E-01
DAV:   5    -0.132629487924E+04    0.47286E-03   -0.16905E-02  1890   0.322E-01    0.458E-01
DAV:   6    -0.132629305314E+04    0.18261E-02   -0.20466E-03  1965   0.214E-01    0.195E-01
DAV:   7    -0.132629129014E+04    0.17630E-02   -0.32585E-03  2130   0.298E-01    0.163E-01
DAV:   8    -0.132629101456E+04    0.27557E-03   -0.30425E-03  1980   0.146E-01    0.138E-01
DAV:   9    -0.132629109721E+04   -0.82649E-04   -0.16112E-03  1500   0.709E-02
   1 F= -.13262911E+04 E0= -.13262911E+04  d E =-.153109E-27  mag=     1.0000

  free  energy   TOTEN  =     -1326.29109721 eV
  energy  without entropy=    -1326.29109721  energy(sigma->0) =    -1326.29109721
```

It has 1 electron more than the nominal charges would give. It started from PET-MAD's structure, with the bonds round one or two ions bent to hold the extra charge, slightly shaken. In 29 steps F fell by 1.42 eV, E0 ended at −1326.2911 eV, and the largest force ended at 0.044 eV/Å. The cell's moment is 1.00 μB. The relaxation and the second sampling of k took 18 min of wall time on 60 CPU cores.

Its atoms are Cl 1 to 48, K 49 to 50, Sc 51, Zn 52 to 62, Cs 63 to 74, Au 75 to 82 and Tl 83 to 84. These are the relaxed atoms nearest to the defect, and any others that moved far or hold much spin, with the moments that VASP found in their spheres.

| Atom | From the defect (Å) | Offset x, y, z (Å) | Moved (Å) | Moment (μB) |
|---|---|---|---|---|
| Sc51 (the defect's) | 0.00 | 0.00 0.00 0.00 | 1.12 | 0.00 |
| Cl15 | 2.41 | −0.85 1.79 −1.38 | 0.66 | 0.00 |
| Cl14 | 2.45 | −0.72 1.07 2.08 | 0.71 | 0.00 |
| Cl37 | 2.49 | 2.28 1.00 0.17 | 0.55 | 0.00 |
| Cl18 | 2.54 | 0.70 −1.25 −2.10 | 0.84 | 0.00 |
| Cl17 | 2.58 | −2.24 −1.27 −0.09 | 0.64 | 0.02 |
| Cl43 | 2.58 | 0.80 −2.07 1.32 | 0.47 | 0.00 |
| Zn60 | 3.54 | −1.15 −3.27 0.74 | 0.80 | 0.05 |
| Tl84 | 3.92 | 2.00 1.76 −2.87 | 0.27 | 0.00 |
| Cs66 | 4.29 | 3.69 −2.08 −0.68 | 0.22 | 0.00 |
| Cs68 | 4.42 | −3.64 2.46 0.46 | 0.23 | 0.00 |
| Cs64 | 4.69 | −1.44 −0.01 −4.47 | 0.13 | 0.00 |
| Cs63 | 4.75 | 0.23 −1.09 4.61 | 0.15 | 0.00 |
| Cs67 | 4.78 | 2.03 3.03 3.08 | 0.60 | 0.00 |
| Au80 | 4.92 | −1.29 −4.53 −1.43 | 1.50 | 0.23 |
| Cl45 | 4.93 | −2.25 −3.29 2.90 | 0.54 | 0.00 |
| Au82 | 5.37 | 1.08 −5.24 −0.42 | 0.56 | 0.21 |
| Cl5 | 5.52 | −0.76 3.26 −4.39 | 0.46 | 0.00 |
| Cl44 | 5.70 | −0.11 −5.48 1.58 | 1.28 | 0.10 |
| Cl23 | 5.86 | −5.09 −0.99 2.72 | 0.40 | 0.00 |
| Cl30 | 6.16 | −3.71 −4.44 −2.13 | 0.37 | 0.08 |
| Cs65 | 6.36 | 1.03 −3.70 −5.07 | 0.36 | 0.00 |
| Cl1 | 7.25 | 0.38 5.15 5.08 | 0.52 | 0.00 |
| Au75 | 7.41 | −1.72 3.22 −6.44 | 0.48 | 0.00 |

These pairs are much closer than any of their kind in the perfect crystal: Zn–Au at 2.51 Å.

VASP's levels round the last filled one were these, in eV.

```
 spin component 1
 k-point     1 :       0.2300   -0.2300    0.2500
  band No.  band energies     occupation
    353      -0.3837      1.00000
    354      -0.3521      1.00000
    355      -0.2602      1.00000
    356      -0.1756      1.00000
    357       0.0266      1.00000
    358       1.2851      1.00000
    359       3.4764      0.00000
    360       3.6508      0.00000
    361       3.6863      0.00000
    362       3.7260      0.00000
    363       3.8138      0.00000
    364       3.9558      0.00000
 spin component 2
 k-point     1 :       0.2300   -0.2300    0.2500
  band No.  band energies     occupation
    352      -0.4483      1.00000
    353      -0.3612      1.00000
    354      -0.3165      1.00000
    355      -0.2593      1.00000
    356      -0.1738      1.00000
    357       0.0278      1.00000
    358       1.8529      0.00000
    359       3.5129      0.00000
    360       3.6600      0.00000
    361       3.6925      0.00000
    362       3.7318      0.00000
    363       3.8550      0.00000
```

The mean potential at the atoms differs from the perfect cell's so that −0.053 eV is added to each, and the perfect cell's highest filled level, −0.091 eV, is taken away. The shares are from VASP's projections on the atoms.

| Spin | Band | Level (eV) | Filling | Atoms spanned | Largest shares |
|---|---|---|---|---|---|
| up | 358 | 1.32 | 1.00 | 4.9 | Au80 31%, Au82 27%, Cl44 11% |
| up | 359 | 3.51 | 0.00 | 3.1 | Sc51 55%, Zn60 10%, Au80 6% |
| down | 357 | 0.07 | 1.00 | 3.6 | Au76 37%, Au78 35%, Cl42 6% |
| down | 358 | 1.89 | 0.00 | 4.7 | Au80 32%, Au82 29%, Cl44 11% |

E_defect − E_perfect = −1326.2911 − (−1320.6135) = −5.678 eV.

With the second sampling of k the same atoms gave this.

```
   1 F= -.13262905E+04 E0= -.13262905E+04  d E =-.368796E-35  mag=     1.0000
```

There the difference is −1326.2905 − (−1320.6149) = −5.676 eV. The error bar is √(0.002² + 0.001²), which is rounded to 0.01 eV.

Against the pure elements, with E_F = 0, E_f = −5.678 + (−8.558) − (−11.085) = −3.15 ± 0.01 eV. It becomes −3.15 + (−2.70) − (−7.90) = 2.05 eV when fixed by the rival phases.

##### Charge −1

VASP printed this energy after each step of the relaxation, in eV, and then these last iterations.

```
   1 F= -.13240171E+04 E0= -.13240171E+04  d E =-.112463E-13
   1 F= -.13244359E+04 E0= -.13244359E+04  d E =-.132444E+04
   2 F= -.13245353E+04 E0= -.13245353E+04  d E =-.132454E+04
   3 F= -.13245776E+04 E0= -.13245776E+04  d E =-.132458E+04
   4 F= -.13246072E+04 E0= -.13246072E+04  d E =-.132461E+04
   5 F= -.13246448E+04 E0= -.13246448E+04  d E =-.132464E+04
   6 F= -.13247328E+04 E0= -.13247328E+04  d E =-.132473E+04
   7 F= -.13247345E+04 E0= -.13247345E+04  d E =-.132473E+04
   8 F= -.13248232E+04 E0= -.13248232E+04  d E =-.132482E+04
   9 F= -.13249368E+04 E0= -.13249368E+04  d E =-.132494E+04
  10 F= -.13251361E+04 E0= -.13251361E+04  d E =-.132514E+04
  11 F= -.13252233E+04 E0= -.13252233E+04  d E =-.132522E+04
  12 F= -.13252650E+04 E0= -.13252650E+04  d E =-.132526E+04
  13 F= -.13253275E+04 E0= -.13253275E+04  d E =-.132533E+04
  14 F= -.13253746E+04 E0= -.13253746E+04  d E =-.132537E+04
  15 F= -.13254040E+04 E0= -.13254040E+04  d E =-.132540E+04
  16 F= -.13254214E+04 E0= -.13254214E+04  d E =-.132542E+04
  17 F= -.13254383E+04 E0= -.13254383E+04  d E =-.132544E+04
  18 F= -.13254492E+04 E0= -.13254492E+04  d E =-.132545E+04
  19 F= -.13254570E+04 E0= -.13254570E+04  d E =-.132546E+04
  20 F= -.13254654E+04 E0= -.13254654E+04  d E =-.132547E+04
  21 F= -.13254728E+04 E0= -.13254728E+04  d E =-.132547E+04
  22 F= -.13254665E+04 E0= -.13254665E+04  d E =-.132547E+04
  23 F= -.13254848E+04 E0= -.13254848E+04  d E =-.132548E+04
  24 F= -.13254923E+04 E0= -.13254923E+04  d E =-.132549E+04
  25 F= -.13254967E+04 E0= -.13254967E+04  d E =-.132550E+04
  26 F= -.13255042E+04 E0= -.13255042E+04  d E =-.132550E+04
  27 F= -.13255110E+04 E0= -.13255110E+04  d E =-.132551E+04
  28 F= -.13255131E+04 E0= -.13255131E+04  d E =-.132551E+04
  29 F= -.13255195E+04 E0= -.13255195E+04  d E =-.132552E+04
  30 F= -.13255218E+04 E0= -.13255218E+04  d E =-.132552E+04
   1 F= -.13255232E+04 E0= -.13255232E+04  d E =-.199974E-56
   1 F= -.13254917E+04 E0= -.13254917E+04  d E =-.596364E-64
   1 F= -.13255245E+04 E0= -.13255245E+04  d E =-.149785E-57

       N       E                     dE             d eps       ncg     rms          rms(c)
...
DAV:   7    -0.132552797172E+04    0.23874E-01   -0.14235E-01   984   0.103E+00    0.568E-01
DAV:   8    -0.132552625493E+04    0.17168E-02   -0.20375E-02   872   0.634E-01    0.548E-01
DAV:   9    -0.132552517993E+04    0.10750E-02   -0.17559E-02  1056   0.295E-01    0.176E-01
DAV:  10    -0.132552499805E+04    0.18188E-03   -0.33390E-03   784   0.145E-01    0.123E-01
DAV:  11    -0.132552467195E+04    0.32611E-03   -0.57414E-04   576   0.126E-01    0.804E-02
DAV:  12    -0.132552452137E+04    0.15058E-03   -0.12042E-03   736   0.103E-01
   1 F= -.13255245E+04 E0= -.13255245E+04  d E =-.149785E-57

  free  energy   TOTEN  =     -1325.52452137 eV
  energy  without entropy=    -1325.52452137  energy(sigma->0) =    -1325.52452137
```

It has 2 electrons more than the nominal charges would give. It started from the neutral state's atoms. In 34 steps F fell by 1.51 eV, E0 ended at −1325.5245 eV, and the largest force ended at 0.054 eV/Å. Its electrons are even in number, and this run had no unpaired spins. The relaxation and the second sampling of k took 75 min of wall time on 16 CPU cores.

Its atoms are Cl 1 to 48, K 49 to 50, Sc 51, Zn 52 to 62, Cs 63 to 74, Au 75 to 82 and Tl 83 to 84. These are the relaxed atoms nearest to the defect, and any others that moved far.

| Atom | From the defect (Å) | Offset x, y, z (Å) | Moved (Å) |
|---|---|---|---|
| Sc51 (the defect's) | 0.00 | 0.00 0.00 0.00 | 1.26 |
| Cl15 | 2.44 | −0.67 1.93 −1.34 | 0.74 |
| Cl17 | 2.44 | −2.18 −1.04 −0.35 | 0.79 |
| Cl14 | 2.45 | −0.65 1.10 2.09 | 0.78 |
| Cl37 | 2.56 | 2.34 1.01 0.22 | 0.63 |
| Cl18 | 2.56 | 0.90 −1.16 −2.10 | 0.86 |
| Cl43 | 2.62 | 0.88 −2.03 1.40 | 0.45 |
| Tl84 | 3.95 | 2.13 1.76 −2.82 | 0.27 |
| Zn60 | 3.98 | −0.50 −3.84 0.91 | 1.51 |
| Cs66 | 4.33 | 3.81 −2.00 −0.52 | 0.19 |
| Cs68 | 4.37 | −3.55 2.50 0.46 | 0.27 |
| Cs64 | 4.46 | −1.53 −0.02 −4.19 | 0.43 |
| Cl45 | 4.60 | −2.14 −2.86 2.89 | 0.55 |
| Au80 | 4.77 | −1.57 −4.31 −1.28 | 1.47 |
| Cs67 | 4.78 | 2.13 3.04 3.01 | 0.75 |
| Au82 | 4.89 | 0.93 −4.67 −1.12 | 0.55 |
| Cl11 | 5.09 | −4.34 0.91 −2.51 | 0.40 |
| Cl5 | 5.50 | −0.68 3.21 −4.41 | 0.57 |
| Cl44 | 6.08 | −0.39 −5.64 2.23 | 1.60 |
| Cs65 | 6.20 | 1.19 −3.65 −4.86 | 0.46 |
| Cl30 | 6.25 | −3.84 −4.47 −2.09 | 0.66 |
| Cl16 | 6.27 | 3.15 −5.14 −1.75 | 0.59 |
| Cl2 | 6.47 | 4.37 −4.37 1.91 | 0.32 |
| Cl33 | 6.48 | 2.55 0.81 −5.90 | 0.32 |

These pairs are much closer than any of their kind in the perfect crystal: Zn–Au at 2.49 Å, Au–Au at 2.53 Å and Zn–Au at 2.62 Å.

VASP's levels round the last filled one were these, in eV.

```
 k-point     1 :       0.2300   -0.2300    0.2500
  band No.  band energies     occupation
    353      -0.3557      2.00000
    354      -0.3404      2.00000
    355      -0.3266      2.00000
    356      -0.2398      2.00000
    357      -0.1508      2.00000
    358       0.0284      2.00000
    359       3.5483      0.00000
    360       3.6830      0.00000
    361       3.7303      0.00000
    362       3.7962      0.00000
    363       3.8253      0.00000
    364       3.9269      0.00000
```

The mean potential at the atoms differs from the perfect cell's so that −0.070 eV is added to each, and the perfect cell's highest filled level, −0.091 eV, is taken away. The shares are from VASP's projections on the atoms.

| Band | Level (eV) | Filling | Atoms spanned | Largest shares |
|---|---|---|---|---|
| 358 | 0.05 | 1.00 | 4.2 | Au78 35%, Au76 33%, Cl40 6% |
| 359 | 3.57 | 0.00 | 8.4 | Sc51 29%, Au82 10%, Zn60 9% |

VASP's potentials at the atoms were these, in eV.

```
       1 -97.5814       2 -97.2467       3 -97.2661       4 -97.1833       5 -97.4105
       6 -98.5942       7 -98.8589       8 -97.4893       9 -97.3707      10 -97.3515
      11 -97.8595      12 -98.2093      13 -97.2592      14 -96.9104      15 -97.0572
      16 -97.5971      17 -96.8493      18 -97.0629      19 -97.9274      20 -98.4657
      21 -98.0252      22 -98.2157      23 -97.9323      24 -97.3433      25 -97.4841
      26 -97.1399      27 -96.9659      28 -97.3254      29 -97.6823      30 -98.2648
      31 -98.6868      32 -97.5559      33 -97.2282      34 -97.3215      35 -97.6323
      36 -98.3322      37 -97.0200      38 -96.8775      39 -97.0867      40 -97.5757
      41 -97.1259      42 -97.5035      43 -97.7402      44 -96.8620      45 -97.1882
      46 -98.1187      47 -97.9809      48 -97.2188      49 -15.3701      50 -15.1800
      51 -54.6748      52 -43.8193      53 -43.4105      54 -43.4828      55 -43.4918
      56 -43.3339      57 -43.7210      58 -43.0409      59 -43.3136      60 -43.0091
      61 -43.4373      62 -43.0253      63 -54.7111      64 -54.6328      65 -55.1190
      66 -54.5002      67 -54.8554      68 -54.7777      69 -54.6497      70 -54.6957
      71 -54.6726      72 -54.8356      73 -54.6973      74 -54.6912      75 -76.4481
      76 -76.7166      77 -76.9924      78 -76.6396      79 -76.5971      80 -76.5509
      81 -76.9155      82 -76.4745      83 -93.6592      84 -93.4770
```

The point-charge model gives +0.246 eV for the images. Beyond 6.78 Å the 43 far atoms' potentials differ from the model's by −0.098 V, with a scatter of 0.083 V. So E_corr = 0.246 − (−1)(−0.098) = +0.148 eV.

E_defect − E_perfect = −1325.5245 − (−1320.6135) = −4.911 eV.

With the second sampling of k the same atoms gave this.

```
   1 F= -.13255226E+04 E0= -.13255226E+04  d E =-.162293E-13
```

There the difference is −1325.5226 − (−1320.6149) = −4.908 eV. The error bar is √(0.003² + 0.083² + 0.002²), which is rounded to 0.09 eV.

Against the pure elements, with E_F = 0, E_f = −4.911 + (0.148) + (−8.558) − (−11.085) + (−1)(−0.590) = −1.65 ± 0.09 eV. It becomes −1.65 + (−2.70) − (−7.90) = 3.55 eV when fixed by the rival phases.

##### Charge −1, another start, with two parallel spins

VASP printed this energy after each step of the relaxation, in eV, and then these last iterations.

```
   1 F= -.13227153E+04 E0= -.13227153E+04  d E =-.123709E-07  mag=     2.0000
   1 F= -.13228336E+04 E0= -.13228336E+04  d E =-.132283E+04  mag=     2.0000
   2 F= -.13228923E+04 E0= -.13228923E+04  d E =-.132289E+04  mag=     2.0000
   3 F= -.13229489E+04 E0= -.13229489E+04  d E =-.132295E+04  mag=     2.0000
   4 F= -.13229252E+04 E0= -.13229252E+04  d E =-.132293E+04  mag=     2.0000
   5 F= -.13230155E+04 E0= -.13230155E+04  d E =-.132302E+04  mag=     2.0000
   6 F= -.13230006E+04 E0= -.13230006E+04  d E =-.132300E+04  mag=     2.0000
   7 F= -.13230575E+04 E0= -.13230575E+04  d E =-.132306E+04  mag=     2.0000
   8 F= -.13230687E+04 E0= -.13230687E+04  d E =-.132307E+04  mag=     2.0000
   9 F= -.13230813E+04 E0= -.13230813E+04  d E =-.132308E+04  mag=     2.0000
  10 F= -.13230910E+04 E0= -.13230910E+04  d E =-.132309E+04  mag=     2.0000
  11 F= -.13230948E+04 E0= -.13230948E+04  d E =-.132309E+04  mag=     2.0000
  12 F= -.13231060E+04 E0= -.13231060E+04  d E =-.132311E+04  mag=     2.0000
  13 F= -.13231128E+04 E0= -.13231128E+04  d E =-.132311E+04  mag=     2.0000
  14 F= -.13231185E+04 E0= -.13231185E+04  d E =-.132312E+04  mag=     2.0000
  15 F= -.13231282E+04 E0= -.13231282E+04  d E =-.132313E+04  mag=     2.0000
  16 F= -.13231335E+04 E0= -.13231335E+04  d E =-.132313E+04  mag=     2.0000
  17 F= -.13231382E+04 E0= -.13231382E+04  d E =-.132314E+04  mag=     2.0000
  18 F= -.13231427E+04 E0= -.13231427E+04  d E =-.132314E+04  mag=     2.0000
  19 F= -.13231472E+04 E0= -.13231472E+04  d E =-.132315E+04  mag=     2.0000
  20 F= -.13231481E+04 E0= -.13231481E+04  d E =-.132315E+04  mag=     2.0000
  21 F= -.13231575E+04 E0= -.13231575E+04  d E =-.132316E+04  mag=     2.0000
  22 F= -.13231544E+04 E0= -.13231544E+04  d E =-.132315E+04  mag=     2.0000
  23 F= -.13231934E+04 E0= -.13231934E+04  d E =-.132319E+04  mag=     2.0000
  24 F= -.13232081E+04 E0= -.13232081E+04  d E =-.132321E+04  mag=     2.0000
  25 F= -.13232308E+04 E0= -.13232308E+04  d E =-.132323E+04  mag=     2.0000
  26 F= -.13232412E+04 E0= -.13232412E+04  d E =-.132324E+04  mag=     2.0000
  27 F= -.13232503E+04 E0= -.13232503E+04  d E =-.132325E+04  mag=     2.0000
  28 F= -.13232471E+04 E0= -.13232471E+04  d E =-.132325E+04  mag=     2.0000
  29 F= -.13232586E+04 E0= -.13232586E+04  d E =-.132326E+04  mag=     2.0000
  30 F= -.13232609E+04 E0= -.13232609E+04  d E =-.132326E+04  mag=     2.0000
  31 F= -.13232654E+04 E0= -.13232654E+04  d E =-.132327E+04  mag=     2.0000
  32 F= -.13232666E+04 E0= -.13232666E+04  d E =-.132327E+04  mag=     2.0000
  33 F= -.13232703E+04 E0= -.13232703E+04  d E =-.132327E+04  mag=     2.0000
   1 F= -.13232714E+04 E0= -.13232714E+04  d E =-.327779E-28  mag=     2.0000

       N       E                     dE             d eps       ncg     rms          rms(c)
...
DAV:   4    -0.132327399649E+04   -0.40438E-02   -0.25874E-01  2392   0.150E+00    0.927E-01
DAV:   5    -0.132327471897E+04   -0.72248E-03   -0.30846E-02  2016   0.545E-01    0.682E-01
DAV:   6    -0.132327275438E+04    0.19646E-02   -0.44143E-03  1880   0.269E-01    0.340E-01
DAV:   7    -0.132327159269E+04    0.11617E-02   -0.48848E-03  1856   0.214E-01    0.163E-01
DAV:   8    -0.132327144113E+04    0.15157E-03   -0.19552E-03  1736   0.144E-01    0.160E-01
DAV:   9    -0.132327143210E+04    0.90244E-05   -0.99171E-04  1376   0.651E-02
   1 F= -.13232714E+04 E0= -.13232714E+04  d E =-.327779E-28  mag=     2.0000

  free  energy   TOTEN  =     -1323.27143210 eV
  energy  without entropy=    -1323.27143210  energy(sigma->0) =    -1323.27143210
```

It has 2 electrons more than the nominal charges would give. It started from the neutral state's atoms. In 35 steps F fell by 0.56 eV, E0 ended at −1323.2714 eV, and the largest force ended at 0.034 eV/Å. The cell's moment was held at 2.00 μB. The relaxation and the second sampling of k took 116 min of wall time on 16 CPU cores.

Its atoms are Cl 1 to 48, K 49 to 50, Sc 51, Zn 52 to 62, Cs 63 to 74, Au 75 to 82 and Tl 83 to 84. These are the relaxed atoms nearest to the defect, and any others that moved far or hold much spin, with the moments that VASP found in their spheres.

| Atom | From the defect (Å) | Offset x, y, z (Å) | Moved (Å) | Moment (μB) |
|---|---|---|---|---|
| Sc51 (the defect's) | 0.00 | 0.00 0.00 0.00 | 1.14 | 0.00 |
| Cl15 | 2.41 | −0.81 1.79 −1.39 | 0.70 | 0.00 |
| Cl14 | 2.45 | −0.72 1.08 2.08 | 0.72 | 0.00 |
| Cl37 | 2.49 | 2.28 0.99 0.19 | 0.56 | 0.00 |
| Cl18 | 2.54 | 0.72 −1.28 −2.08 | 0.84 | 0.01 |
| Cl17 | 2.56 | −2.23 −1.25 −0.11 | 0.68 | 0.03 |
| Cl43 | 2.58 | 0.80 −2.07 1.32 | 0.44 | 0.00 |
| Zn60 | 3.57 | −1.09 −3.33 0.70 | 0.89 | 0.07 |
| Tl84 | 3.94 | 2.06 1.66 −2.92 | 0.33 | 0.00 |
| Cs66 | 4.30 | 3.74 −2.04 −0.58 | 0.26 | 0.00 |
| Cs68 | 4.48 | −3.63 2.60 0.35 | 0.37 | 0.00 |
| Cs64 | 4.62 | −1.57 −0.12 −4.34 | 0.29 | 0.00 |
| Cs63 | 4.74 | 0.24 −1.07 4.61 | 0.16 | 0.00 |
| Cs67 | 4.75 | 2.05 3.03 3.03 | 0.66 | 0.00 |
| Au80 | 4.94 | −1.36 −4.52 −1.46 | 1.43 | 0.24 |
| Cl45 | 4.94 | −2.20 −3.38 2.86 | 0.66 | 0.01 |
| Cl11 | 5.18 | −4.35 0.94 −2.66 | 0.39 | 0.01 |
| Cl5 | 5.48 | −0.56 3.06 −4.51 | 0.65 | 0.00 |
| Au82 | 5.57 | 1.03 −5.42 −0.76 | 0.51 | 0.50 |
| Cl44 | 5.69 | 0.02 −5.49 1.47 | 1.29 | 0.22 |
| Cl23 | 5.78 | −5.01 −1.06 2.67 | 0.51 | 0.00 |
| Cl36 | 6.02 | 3.98 −1.90 −4.09 | 0.33 | 0.00 |
| Cl30 | 6.24 | −3.77 −4.47 −2.18 | 0.45 | 0.08 |
| Cl2 | 6.34 | 4.13 −4.45 1.83 | 0.33 | 0.00 |

These pairs are much closer than any of their kind in the perfect crystal: Zn–Au at 2.48 Å.

VASP's levels round the last filled one were these, in eV.

```
 spin component 1
 k-point     1 :       0.2300   -0.2300    0.2500
  band No.  band energies     occupation
    354      -0.2973      1.00000
    355      -0.2740      1.00000
    356      -0.1589      1.00000
    357       0.1156      1.00000
    358       0.5024      1.00000
    359       1.9099      1.00000
    360       3.5030      0.00000
    361       3.6385      0.00000
    362       3.6618      0.00000
    363       3.7423      0.00000
    364       3.8514      0.00000
    365       3.9786      0.00000
 spin component 2
 k-point     1 :       0.2300   -0.2300    0.2500
  band No.  band energies     occupation
    352      -0.3821      1.00000
    353      -0.3352      1.00000
    354      -0.2736      1.00000
    355      -0.2646      1.00000
    356      -0.1548      1.00000
    357       0.1216      1.00000
    358       1.3695      0.00000
    359       2.6714      0.00000
    360       3.5520      0.00000
    361       3.6455      0.00000
    362       3.6690      0.00000
    363       3.8044      0.00000
```

The mean potential at the atoms differs from the perfect cell's so that −0.073 eV is added to each, and the perfect cell's highest filled level, −0.091 eV, is taken away. The shares are from VASP's projections on the atoms.

| Spin | Band | Level (eV) | Filling | Atoms spanned | Largest shares |
|---|---|---|---|---|---|
| up | 357 | 0.13 | 1.00 | 3.4 | Au76 39%, Au78 36%, Cl40 5% |
| up | 358 | 0.52 | 1.00 | 5.4 | Au82 33%, Cl44 20%, Au80 16% |
| up | 359 | 1.93 | 1.00 | 5.9 | Au82 30%, Au80 22%, Tl83 11% |
| up | 360 | 3.52 | 0.00 | 1.8 | Sc51 74%, Zn60 6%, Au80 4% |
| down | 357 | 0.14 | 1.00 | 3.4 | Au76 39%, Au78 36%, Cl40 5% |
| down | 358 | 1.39 | 0.00 | 4 | Au82 41%, Cl44 20%, Au80 19% |
| down | 359 | 2.69 | 0.00 | 6.3 | Au82 30%, Au80 20%, Tl83 11% |

VASP's potentials at the atoms were these, in eV.

```
       1 -97.4504       2 -97.2272       3 -97.2323       4 -97.1901       5 -97.3564
       6 -97.9623       7 -98.1964       8 -97.0553       9 -97.2627      10 -97.3153
      11 -97.6835      12 -98.1828      13 -97.2499      14 -96.9997      15 -97.1566
      16 -97.2371      17 -97.4523      18 -97.0639      19 -97.9527      20 -98.4799
      21 -97.9913      22 -98.1717      23 -97.9801      24 -97.3200      25 -97.5849
      26 -97.2570      27 -97.1260      28 -97.3924      29 -97.8493      30 -98.1073
      31 -98.7256      32 -97.5609      33 -97.2686      34 -97.3673      35 -97.6370
      36 -97.8605      37 -97.2095      38 -96.9723      39 -97.0683      40 -97.5536
      41 -97.0941      42 -97.4111      43 -97.7608      44 -97.6760      45 -97.8745
      46 -98.1024      47 -97.9606      48 -97.3018      49 -15.1870      50 -15.2795
      51 -54.7826      52 -43.4043      53 -43.4159      54 -43.5220      55 -43.4244
      56 -43.3048      57 -43.6868      58 -43.0478      59 -43.3202      60 -43.2225
      61 -43.3536      62 -43.2346      63 -54.7727      64 -54.6567      65 -55.0539
      66 -54.4858      67 -54.8138      68 -54.7899      69 -54.5812      70 -54.7331
      71 -54.7024      72 -54.8265      73 -54.6743      74 -54.7979      75 -76.3567
      76 -76.6003      77 -76.7521      78 -76.6109      79 -76.7198      80 -76.6349
      81 -76.9900      82 -76.7761      83 -93.4773      84 -93.5265
```

The point-charge model gives +0.246 eV for the images. Beyond 6.78 Å the 42 far atoms' potentials differ from the model's by −0.130 V, with a scatter of 0.157 V. So E_corr = 0.246 − (−1)(−0.130) = +0.116 eV.

E_defect − E_perfect = −1323.2714 − (−1320.6135) = −2.658 eV.

With the second sampling of k the same atoms gave this.

```
   1 F= -.13232747E+04 E0= -.13232747E+04  d E =-.398521E-37  mag=     1.9999
```

There the difference is −1323.2747 − (−1320.6149) = −2.660 eV. The error bar is √(0.002² + 0.157² + 0.002²), which is rounded to 0.16 eV.

Against the pure elements, with E_F = 0, E_f = −2.658 + (0.116) + (−8.558) − (−11.085) + (−1)(−0.590) = 0.57 ± 0.16 eV. It becomes 0.57 + (−2.70) − (−7.90) = 5.77 eV when fixed by the rival phases. The first start shown for this charge has a formation energy lower by 2.221 eV, and that one counts.

##### Its transition levels

Its lowest states cross where E_F = (−1.65 − (−5.63))/2 = 1.99 eV, from +1 to −1.

#### The Ba-on-Au substitute, on site Au2

##### Charge +1

VASP printed this energy after each step of the relaxation, in eV, and then these last iterations.

```
   1 F= -.12978093E+04 E0= -.12978093E+04  d E =-.795621E-20
   1 F= -.13012932E+04 E0= -.13012932E+04  d E =-.130129E+04
   2 F= -.13025873E+04 E0= -.13025873E+04  d E =-.130259E+04
   3 F= -.13031264E+04 E0= -.13031264E+04  d E =-.130313E+04
   4 F= -.13032938E+04 E0= -.13032938E+04  d E =-.130329E+04
   5 F= -.13033681E+04 E0= -.13033681E+04  d E =-.130337E+04
   6 F= -.13033970E+04 E0= -.13033970E+04  d E =-.130340E+04
   7 F= -.13034152E+04 E0= -.13034152E+04  d E =-.130342E+04
   8 F= -.13034249E+04 E0= -.13034249E+04  d E =-.130342E+04
   9 F= -.13034309E+04 E0= -.13034309E+04  d E =-.130343E+04
  10 F= -.13034363E+04 E0= -.13034363E+04  d E =-.130344E+04
  11 F= -.13034396E+04 E0= -.13034396E+04  d E =-.130344E+04
  12 F= -.13034428E+04 E0= -.13034428E+04  d E =-.130344E+04
  13 F= -.13034422E+04 E0= -.13034422E+04  d E =-.130344E+04
  14 F= -.13034448E+04 E0= -.13034448E+04  d E =-.130344E+04
   1 F= -.13034458E+04 E0= -.13034458E+04  d E =-.693027E-16
   1 F= -.13033066E+04 E0= -.13033066E+04  d E =-.106623E-33
   1 F= -.13034462E+04 E0= -.13034462E+04  d E =-.171150E-17

       N       E                     dE             d eps       ncg     rms          rms(c)
...
DAV:  10    -0.130344721038E+04    0.16074E-02   -0.22267E-02  1048   0.579E-01    0.282E-01
DAV:  11    -0.130344697506E+04    0.23532E-03   -0.12966E-02   776   0.250E-01    0.311E-01
DAV:  12    -0.130344657595E+04    0.39911E-03   -0.33467E-03   776   0.118E-01    0.222E-01
DAV:  13    -0.130344630390E+04    0.27205E-03   -0.85895E-04   688   0.239E-01    0.103E-01
DAV:  14    -0.130344614595E+04    0.15795E-03   -0.18537E-03   816   0.192E-01    0.833E-02
DAV:  15    -0.130344622487E+04   -0.78916E-04   -0.11062E-03   664   0.857E-02
   1 F= -.13034462E+04 E0= -.13034462E+04  d E =-.171150E-17

  free  energy   TOTEN  =     -1303.44622487 eV
  energy  without entropy=    -1303.44622487  energy(sigma->0) =    -1303.44622487
```

At this charge every ion could keep its nominal one. It started from the perfect crystal's positions, slightly shaken. In 18 steps F fell by 5.64 eV, E0 ended at −1303.4462 eV, and the largest force ended at 0.053 eV/Å. Its electrons are even in number, and this run had no unpaired spins. The relaxation and the second sampling of k took 40 min of wall time on 16 CPU cores.

Its atoms are Cl 1 to 48, K 49 to 50, Zn 51 to 62, Cs 63 to 74, Ba 75, Au 76 to 82 and Tl 83 to 84. These are the relaxed atoms nearest to the defect, and any others that moved far.

| Atom | From the defect (Å) | Offset x, y, z (Å) | Moved (Å) |
|---|---|---|---|
| Ba75 (the defect's) | 0.00 | 0.00 0.00 0.00 | 0.58 |
| Cl42 | 2.91 | 2.06 1.92 −0.74 | 0.41 |
| Cl6 | 3.00 | −2.85 −0.94 −0.07 | 0.79 |
| Cl41 | 3.11 | −1.44 1.91 1.99 | 0.61 |
| Cl8 | 3.18 | −1.13 0.64 −2.91 | 0.55 |
| Cl5 | 3.18 | 0.58 −2.56 −1.81 | 0.24 |
| Au78 | 3.28 | 2.34 −1.48 1.75 | 0.67 |
| Cl20 | 3.31 | 0.45 −1.20 3.05 | 0.29 |
| Zn54 | 3.73 | −0.12 1.10 3.57 | 0.36 |
| Zn51 | 3.79 | −3.11 −0.16 −2.17 | 0.32 |
| Cs71 | 4.23 | 2.43 −0.16 −3.46 | 0.30 |
| Cl40 | 4.33 | 4.01 −1.63 0.23 | 0.48 |
| Cl19 | 4.48 | 1.90 2.09 3.47 | 0.16 |
| Au76 | 4.60 | −0.57 −2.54 −3.80 | 0.19 |
| Cl16 | 6.31 | −6.13 −1.46 −0.18 | 0.35 |

VASP's levels round the last filled one were these, in eV.

```
 k-point     1 :       0.2300   -0.2300    0.2500
  band No.  band energies     occupation
    352      -0.4581      2.00000
    353      -0.3586      2.00000
    354      -0.2998      2.00000
    355      -0.2218      2.00000
    356      -0.2047      2.00000
    357       0.0928      2.00000
    358       3.5249      0.00000
    359       3.8314      0.00000
    360       3.9106      0.00000
    361       4.0588      0.00000
    362       4.2215      0.00000
    363       4.3307      0.00000
```

The mean potential at the atoms differs from the perfect cell's so that −0.043 eV is added to each, and the perfect cell's highest filled level, −0.091 eV, is taken away. The shares are from VASP's projections on the atoms.

| Band | Level (eV) | Filling | Atoms spanned | Largest shares |
|---|---|---|---|---|
| 357 | 0.14 | 1.00 | 3.6 | Au80 41%, Au82 32%, Cl18 5% |
| 358 | 3.57 | 0.00 | 9.1 | Au78 28%, Cl40 10%, Cl20 9% |

VASP's potentials at the atoms were these, in eV.

```
       1 -97.5760       2 -97.2243       3 -97.2095       4 -97.1552       5 -98.0340
       6 -97.7527       7 -98.7436       8 -97.9656       9 -97.1868      10 -97.1792
      11 -97.5858      12 -98.0356      13 -97.2497      14 -96.9766      15 -97.1181
      16 -97.5253      17 -97.1129      18 -97.4359      19 -98.1714      20 -98.9087
      21 -98.3704      22 -98.0124      23 -97.8376      24 -97.1379      25 -97.3658
      26 -97.1614      27 -97.1489      28 -97.2244      29 -97.2766      30 -98.3919
      31 -98.6691      32 -97.3322      33 -97.3454      34 -97.2930      35 -97.6410
      36 -98.2323      37 -97.2568      38 -97.0311      39 -97.0102      40 -98.0001
      41 -97.7725      42 -96.5854      43 -97.9548      44 -98.4328      45 -97.9331
      46 -98.0952      47 -97.9806      48 -97.1519      49 -15.1605      50 -15.1746
      51 -43.7909      52 -43.0379      53 -43.2216      54 -43.9089      55 -43.2906
      56 -43.3215      57 -43.5672      58 -43.0465      59 -43.2427      60 -43.4375
      61 -43.4058      62 -43.1594      63 -54.4322      64 -54.5392      65 -54.4786
      66 -54.6922      67 -54.6761      68 -54.5952      69 -54.7160      70 -54.4272
      71 -54.8531      72 -54.5533      73 -54.6841      74 -54.6317      75 -43.6598
      76 -76.7712      77 -76.7987      78 -77.3888      79 -76.4096      80 -76.5739
      81 -76.9041      82 -76.6335      83 -93.4735      84 -93.7194
```

The point-charge model gives +0.246 eV for the images. Beyond 6.78 Å the 40 far atoms' potentials differ from the model's by −0.012 V, with a scatter of 0.054 V. So E_corr = 0.246 − (+1)(−0.012) = +0.258 eV.

E_defect − E_perfect = −1303.4462 − (−1320.6135) = 17.167 eV.

With the second sampling of k the same atoms gave this.

```
   1 F= -.13034487E+04 E0= -.13034487E+04  d E =-.264541E-26
```

There the difference is −1303.4487 − (−1320.6149) = 17.166 eV. The error bar is √(0.001² + 0.054² + 0.002²), which is rounded to 0.06 eV.

Against the pure elements, with E_F = 0, E_f = 17.167 + (0.258) + (−50.386) − (−26.196) + (+1)(−0.590) = −7.35 ± 0.06 eV. It becomes −7.35 + (0.04) − (−7.50) = 0.18 eV when fixed by the rival phases.

##### Charge 0

VASP printed this energy after each step of the relaxation, in eV, and then these last iterations.

```
   1 F= -.12997761E+04 E0= -.12997761E+04  d E =-.107727E-11  mag=     1.0000
   1 F= -.13003237E+04 E0= -.13003237E+04  d E =-.130032E+04  mag=     1.0000
   2 F= -.13005463E+04 E0= -.13005463E+04  d E =-.130055E+04  mag=     1.0000
   3 F= -.13006754E+04 E0= -.13006754E+04  d E =-.130068E+04  mag=     1.0000
   4 F= -.13007311E+04 E0= -.13007311E+04  d E =-.130073E+04  mag=     1.0000
   5 F= -.13007851E+04 E0= -.13007851E+04  d E =-.130079E+04  mag=     1.0000
   6 F= -.13008187E+04 E0= -.13008187E+04  d E =-.130082E+04  mag=     1.0000
   7 F= -.13008410E+04 E0= -.13008410E+04  d E =-.130084E+04  mag=     1.0000
   8 F= -.13008636E+04 E0= -.13008636E+04  d E =-.130086E+04  mag=     1.0000
   9 F= -.13008804E+04 E0= -.13008804E+04  d E =-.130088E+04  mag=     1.0000
  10 F= -.13008898E+04 E0= -.13008898E+04  d E =-.130089E+04  mag=     1.0000
  11 F= -.13008943E+04 E0= -.13008943E+04  d E =-.130089E+04  mag=     1.0000
  12 F= -.13008960E+04 E0= -.13008960E+04  d E =-.130090E+04  mag=     1.0000
  13 F= -.13009001E+04 E0= -.13009001E+04  d E =-.130090E+04  mag=     1.0000
  14 F= -.13009023E+04 E0= -.13009023E+04  d E =-.130090E+04  mag=     1.0000
  15 F= -.13009049E+04 E0= -.13009049E+04  d E =-.130090E+04  mag=     1.0000
  16 F= -.13009077E+04 E0= -.13009077E+04  d E =-.130091E+04  mag=     1.0000
  17 F= -.13009064E+04 E0= -.13009064E+04  d E =-.130091E+04  mag=     1.0000
  18 F= -.13009104E+04 E0= -.13009104E+04  d E =-.130091E+04  mag=     1.0000
  19 F= -.13009077E+04 E0= -.13009077E+04  d E =-.130091E+04  mag=     1.0000
  20 F= -.13009115E+04 E0= -.13009115E+04  d E =-.130091E+04  mag=     1.0000
   1 F= -.13009120E+04 E0= -.13009120E+04  d E =-.126751E-32  mag=     1.0000

       N       E                     dE             d eps       ncg     rms          rms(c)
...
DAV:   4    -0.130091876788E+04   -0.53465E-02   -0.27523E-01  2010   0.115E+00    0.117E+00
DAV:   5    -0.130091796192E+04    0.80596E-03   -0.30084E-02  1785   0.415E-01    0.718E-01
DAV:   6    -0.130091438151E+04    0.35804E-02   -0.49332E-03  2025   0.306E-01    0.272E-01
DAV:   7    -0.130091250232E+04    0.18792E-02   -0.41020E-03  2115   0.261E-01    0.136E-01
DAV:   8    -0.130091208547E+04    0.41686E-03   -0.30673E-03  1890   0.150E-01    0.119E-01
DAV:   9    -0.130091201160E+04    0.73867E-04   -0.13210E-03  1560   0.971E-02
   1 F= -.13009120E+04 E0= -.13009120E+04  d E =-.126751E-32  mag=     1.0000

  free  energy   TOTEN  =     -1300.91201160 eV
  energy  without entropy=    -1300.91201160  energy(sigma->0) =    -1300.91201160
```

It has 1 electron more than the nominal charges would give. It started from PET-MAD's structure, with the bonds round one or two ions bent to hold the extra charge, slightly shaken. In 22 steps F fell by 1.14 eV, E0 ended at −1300.9120 eV, and the largest force ended at 0.074 eV/Å. The cell's moment is 1.00 μB. The relaxation and the second sampling of k took 19 min of wall time on 60 CPU cores.

Its atoms are Cl 1 to 48, K 49 to 50, Zn 51 to 62, Cs 63 to 74, Ba 75, Au 76 to 82 and Tl 83 to 84. These are the relaxed atoms nearest to the defect, and any others that moved far or hold much spin, with the moments that VASP found in their spheres.

| Atom | From the defect (Å) | Offset x, y, z (Å) | Moved (Å) | Moment (μB) |
|---|---|---|---|---|
| Ba75 (the defect's) | 0.00 | 0.00 0.00 0.00 | 1.28 | 0.01 |
| Cl42 | 2.98 | 1.45 2.47 −0.80 | 0.29 | 0.00 |
| Cl20 | 3.09 | −0.44 −0.72 2.97 | 0.30 | 0.02 |
| Cl6 | 3.13 | −3.08 −0.53 −0.20 | 0.62 | 0.00 |
| Cl5 | 3.20 | 0.16 −2.19 −2.33 | 0.34 | 0.00 |
| Cl40 | 3.31 | 3.15 −0.68 −0.75 | 0.55 | 0.15 |
| Cl41 | 3.38 | −1.85 2.39 1.52 | 0.82 | 0.00 |
| Au78 | 3.41 | 2.64 −1.52 1.54 | 1.57 | 0.36 |
| Cl8 | 3.55 | −1.47 1.04 −3.06 | 0.62 | 0.00 |
| Zn54 | 3.68 | −0.85 1.47 3.27 | 0.28 | 0.00 |
| Cl15 | 4.05 | 0.01 −3.99 0.69 | 0.21 | 0.01 |
| Zn51 | 4.09 | −3.41 0.31 −2.24 | 0.20 | 0.00 |
| Cs71 | 4.19 | 1.89 0.52 −3.70 | 0.38 | 0.00 |
| Cl19 | 4.33 | 1.24 2.52 3.30 | 0.19 | 0.00 |
| Cl21 | 5.86 | −1.73 1.58 5.37 | 0.32 | 0.00 |

VASP's levels round the last filled one were these, in eV.

```
 spin component 1
 k-point     1 :       0.2300   -0.2300    0.2500
  band No.  band energies     occupation
    353      -0.4367      1.00000
    354      -0.3424      1.00000
    355      -0.2831      1.00000
    356      -0.2693      1.00000
    357      -0.0247      1.00000
    358       1.4262      1.00000
    359       3.6833      0.00000
    360       3.9126      0.00000
    361       4.0263      0.00000
    362       4.1857      0.00000
    363       4.2715      0.00000
    364       4.3829      0.00000
 spin component 2
 k-point     1 :       0.2300   -0.2300    0.2500
  band No.  band energies     occupation
    352      -0.4364      1.00000
    353      -0.3429      1.00000
    354      -0.2943      1.00000
    355      -0.2777      1.00000
    356      -0.2394      1.00000
    357      -0.0233      1.00000
    358       2.4565      0.00000
    359       3.6904      0.00000
    360       3.9173      0.00000
    361       4.0313      0.00000
    362       4.2013      0.00000
    363       4.2860      0.00000
```

The mean potential at the atoms differs from the perfect cell's so that −0.063 eV is added to each, and the perfect cell's highest filled level, −0.091 eV, is taken away. The shares are from VASP's projections on the atoms.

| Spin | Band | Level (eV) | Filling | Atoms spanned | Largest shares |
|---|---|---|---|---|---|
| up | 358 | 1.45 | 1.00 | 2.7 | Au78 57%, Cl40 20%, Cl37 9% |
| up | 359 | 3.71 | 0.00 | 11.8 | Au80 22%, Au82 11%, Cl18 7% |
| down | 357 | 0.01 | 1.00 | 4 | Au80 38%, Au82 31%, Cl18 5% |
| down | 358 | 2.48 | 0.00 | 2.4 | Au78 60%, Cl40 22%, Cl37 6% |

E_defect − E_perfect = −1300.9120 − (−1320.6135) = 19.701 eV.

With the second sampling of k the same atoms gave this.

```
   1 F= -.13009153E+04 E0= -.13009153E+04  d E =-.424160E-38  mag=     1.0000
```

There the difference is −1300.9153 − (−1320.6149) = 19.700 eV. The error bar is √(0.002² + 0.001²), which is rounded to 0.01 eV.

Against the pure elements, with E_F = 0, E_f = 19.701 + (−50.386) − (−26.196) = −4.49 ± 0.01 eV. It becomes −4.49 + (0.04) − (−7.50) = 3.05 eV when fixed by the rival phases.

##### Charge −1

VASP printed this energy after each step of the relaxation, in eV, and then these last iterations.

```
   1 F= -.12980207E+04 E0= -.12980207E+04  d E =-.517989E-14
   1 F= -.12988977E+04 E0= -.12988977E+04  d E =-.129890E+04
   2 F= -.12990850E+04 E0= -.12990850E+04  d E =-.129908E+04
   3 F= -.12991565E+04 E0= -.12991565E+04  d E =-.129916E+04
   4 F= -.12991802E+04 E0= -.12991802E+04  d E =-.129918E+04
   5 F= -.12991934E+04 E0= -.12991934E+04  d E =-.129919E+04
   6 F= -.12992018E+04 E0= -.12992018E+04  d E =-.129920E+04
   7 F= -.12992113E+04 E0= -.12992113E+04  d E =-.129921E+04
   8 F= -.12992203E+04 E0= -.12992203E+04  d E =-.129922E+04
   9 F= -.12992275E+04 E0= -.12992275E+04  d E =-.129923E+04
  10 F= -.12992346E+04 E0= -.12992346E+04  d E =-.129923E+04
  11 F= -.12992397E+04 E0= -.12992397E+04  d E =-.129924E+04
  12 F= -.12992486E+04 E0= -.12992486E+04  d E =-.129925E+04
  13 F= -.12992551E+04 E0= -.12992551E+04  d E =-.129926E+04
  14 F= -.12992602E+04 E0= -.12992602E+04  d E =-.129926E+04
  15 F= -.12992641E+04 E0= -.12992641E+04  d E =-.129926E+04
  16 F= -.12992708E+04 E0= -.12992708E+04  d E =-.129927E+04
  17 F= -.12992838E+04 E0= -.12992838E+04  d E =-.129928E+04
  18 F= -.12993010E+04 E0= -.12993010E+04  d E =-.129930E+04
  19 F= -.12993101E+04 E0= -.12993101E+04  d E =-.129931E+04
  20 F= -.12993416E+04 E0= -.12993416E+04  d E =-.129934E+04
  21 F= -.12993857E+04 E0= -.12993857E+04  d E =-.129939E+04
  22 F= -.12994035E+04 E0= -.12994035E+04  d E =-.129940E+04
  23 F= -.12994793E+04 E0= -.12994793E+04  d E =-.129948E+04
  24 F= -.12995383E+04 E0= -.12995383E+04  d E =-.129954E+04
  25 F= -.12995816E+04 E0= -.12995816E+04  d E =-.129958E+04
  26 F= -.12996099E+04 E0= -.12996099E+04  d E =-.129961E+04
  27 F= -.12996608E+04 E0= -.12996608E+04  d E =-.129966E+04
  28 F= -.12996955E+04 E0= -.12996955E+04  d E =-.129970E+04
  29 F= -.12997320E+04 E0= -.12997320E+04  d E =-.129973E+04
  30 F= -.12997684E+04 E0= -.12997684E+04  d E =-.129977E+04
  31 F= -.12998033E+04 E0= -.12998033E+04  d E =-.129980E+04
  32 F= -.12998364E+04 E0= -.12998364E+04  d E =-.129984E+04
  33 F= -.12998568E+04 E0= -.12998568E+04  d E =-.129986E+04
  34 F= -.12998709E+04 E0= -.12998709E+04  d E =-.129987E+04
  35 F= -.12998872E+04 E0= -.12998872E+04  d E =-.129989E+04
  36 F= -.12998994E+04 E0= -.12998994E+04  d E =-.129990E+04
  37 F= -.12999074E+04 E0= -.12999074E+04  d E =-.129991E+04
  38 F= -.12999107E+04 E0= -.12999107E+04  d E =-.129991E+04
  39 F= -.12999129E+04 E0= -.12999129E+04  d E =-.129991E+04
  40 F= -.12999121E+04 E0= -.12999121E+04  d E =-.129991E+04
  41 F= -.12999153E+04 E0= -.12999153E+04  d E =-.129992E+04
   1 F= -.12999167E+04 E0= -.12999167E+04  d E =-.435547E-38
   1 F= -.12998535E+04 E0= -.12998535E+04  d E =-.116090E-32
   1 F= -.12999173E+04 E0= -.12999173E+04  d E =-.120124E-36

       N       E                     dE             d eps       ncg     rms          rms(c)
...
DAV:   7    -0.129992033975E+04    0.39891E-01   -0.25520E-01   960   0.114E+00    0.102E+00
DAV:   8    -0.129992000839E+04    0.33136E-03   -0.44695E-02   800   0.639E-01    0.617E-01
DAV:   9    -0.129991852592E+04    0.14825E-02   -0.19535E-02  1000   0.342E-01    0.287E-01
DAV:  10    -0.129991752084E+04    0.10051E-02   -0.38255E-03  1088   0.396E-01    0.127E-01
DAV:  11    -0.129991742229E+04    0.98556E-04   -0.47010E-03   920   0.182E-01    0.149E-01
DAV:  12    -0.129991731747E+04    0.10482E-03   -0.13613E-03   696   0.103E-01
   1 F= -.12999173E+04 E0= -.12999173E+04  d E =-.120124E-36

  free  energy   TOTEN  =     -1299.91731747 eV
  energy  without entropy=    -1299.91731747  energy(sigma->0) =    -1299.91731747
```

It has 2 electrons more than the nominal charges would give. It started from the neutral state's atoms. In 45 steps F fell by 1.90 eV, E0 ended at −1299.9173 eV, and the largest force ended at 0.055 eV/Å. Its electrons are even in number, and this run had no unpaired spins. The relaxation and the second sampling of k took 69 min of wall time on 16 CPU cores.

Its atoms are Cl 1 to 48, K 49 to 50, Zn 51 to 62, Cs 63 to 74, Ba 75, Au 76 to 82 and Tl 83 to 84. These are the relaxed atoms nearest to the defect, and any others that moved far.

| Atom | From the defect (Å) | Offset x, y, z (Å) | Moved (Å) |
|---|---|---|---|
| Ba75 (the defect's) | 0.00 | 0.00 0.00 0.00 | 1.86 |
| Cl20 | 3.04 | −1.33 −0.15 2.73 | 0.61 |
| Cl42 | 3.04 | 0.95 2.76 −0.87 | 0.15 |
| Cl40 | 3.07 | 2.88 −0.44 −0.97 | 0.57 |
| Cl15 | 3.16 | −0.43 −3.10 0.42 | 0.74 |
| Cl6 | 3.24 | −3.21 0.03 −0.45 | 0.27 |
| Cl5 | 3.26 | −0.14 −1.76 −2.74 | 0.60 |
| Au78 | 3.33 | 2.28 −0.85 2.28 | 1.97 |
| Zn52 | 3.80 | 0.94 −2.87 2.29 | 1.55 |
| Zn54 | 3.97 | −1.57 2.05 3.02 | 0.37 |
| Cl19 | 4.14 | 0.63 2.89 2.90 | 0.25 |
| Cs71 | 4.22 | 1.45 1.04 −3.83 | 0.44 |
| Tl84 | 4.33 | 2.45 −3.41 −1.04 | 0.28 |
| Cl8 | 4.46 | −2.01 1.45 −3.71 | 0.16 |
| Au76 | 5.09 | −1.46 −1.62 −4.60 | 0.33 |
| Cl37 | 5.49 | 2.68 −4.39 1.93 | 0.65 |
| Cl21 | 6.04 | −2.20 2.04 5.24 | 0.44 |
| Cl31 | 6.14 | 4.53 −0.61 −4.10 | 0.53 |
| Au81 | 6.36 | 5.22 −2.36 −2.75 | 0.54 |
| Cs66 | 6.41 | −5.91 2.26 1.02 | 0.40 |
| Cs67 | 6.41 | 2.42 −1.75 5.67 | 0.51 |
| Cs74 | 6.89 | 5.88 −2.96 2.04 | 0.38 |
| Cl35 | 6.97 | −3.84 5.68 −1.25 | 0.48 |
| Cl16 | 7.05 | −7.00 −0.74 −0.40 | 0.32 |

These pairs are much closer than any of their kind in the perfect crystal: Zn–Au at 2.43 Å.

VASP's levels round the last filled one were these, in eV.

```
 k-point     1 :       0.2300   -0.2300    0.2500
  band No.  band energies     occupation
    353      -0.4072      2.00000
    354      -0.3443      2.00000
    355      -0.2865      2.00000
    356      -0.1538      2.00000
    357       0.0089      2.00000
    358       0.6493      2.00000
    359       3.6931      0.00000
    360       3.8748      0.00000
    361       4.0274      0.00000
    362       4.1436      0.00000
    363       4.2503      0.00000
    364       4.3761      0.00000
```

The mean potential at the atoms differs from the perfect cell's so that −0.070 eV is added to each, and the perfect cell's highest filled level, −0.091 eV, is taken away. The shares are from VASP's projections on the atoms.

| Band | Level (eV) | Filling | Atoms spanned | Largest shares |
|---|---|---|---|---|
| 358 | 0.67 | 1.00 | 3.5 | Au78 51%, Zn52 9%, Cl40 9% |
| 359 | 3.71 | 0.00 | 16.3 | Au80 15%, Au82 10%, Au77 9% |

VASP's potentials at the atoms were these, in eV.

```
       1 -97.7179       2 -97.2294       3 -97.2672       4 -97.3383       5 -97.9459
       6 -97.5885       7 -98.7588       8 -97.5897       9 -97.4361      10 -97.4763
      11 -97.8496      12 -98.2349      13 -97.3286      14 -96.8216      15 -97.2374
      16 -97.6991      17 -97.1098      18 -97.5479      19 -97.9584      20 -97.2930
      21 -98.0521      22 -98.2755      23 -98.1639      24 -97.3485      25 -97.4071
      26 -97.5005      27 -97.4146      28 -97.3932      29 -97.4326      30 -98.4693
      31 -98.6270      32 -97.3654      33 -97.4410      34 -97.4442      35 -97.7143
      36 -98.2888      37 -96.8261      38 -97.0643      39 -97.0825      40 -96.5879
      41 -97.0760      42 -96.4358      43 -97.0807      44 -98.2208      45 -97.9623
      46 -98.2344      47 -97.9968      48 -97.3578      49 -15.3842      50 -15.3445
      51 -43.6519      52 -42.5408      53 -43.4802      54 -43.2937      55 -43.5736
      56 -43.3327      57 -43.6843      58 -43.0749      59 -43.4368      60 -43.2283
      61 -43.5455      62 -43.4169      63 -54.6291      64 -54.7957      65 -54.7358
      66 -54.3717      67 -54.7671      68 -54.6532      69 -54.7349      70 -54.5752
      71 -54.7627      72 -54.8442      73 -54.8347      74 -54.6531      75 -43.2198
      76 -76.7331      77 -76.9864      78 -75.6545      79 -76.5570      80 -76.6492
      81 -76.8868      82 -76.6187      83 -93.6272      84 -93.5275
```

The point-charge model gives +0.246 eV for the images. Beyond 6.78 Å the 42 far atoms' potentials differ from the model's by −0.075 V, with a scatter of 0.199 V. So E_corr = 0.246 − (−1)(−0.075) = +0.171 eV.

E_defect − E_perfect = −1299.9173 − (−1320.6135) = 20.696 eV.

With the second sampling of k the same atoms gave this.

```
   1 F= -.12999205E+04 E0= -.12999205E+04  d E =-.375071E-23
```

There the difference is −1299.9205 − (−1320.6149) = 20.694 eV. The error bar is √(0.002² + 0.199² + 0.002²), which is rounded to 0.20 eV.

Against the pure elements, with E_F = 0, E_f = 20.696 + (0.171) + (−50.386) − (−26.196) + (−1)(−0.590) = −2.73 ± 0.20 eV. It becomes −2.73 + (0.04) − (−7.50) = 4.80 eV when fixed by the rival phases.

##### Charge −1, another start, with two parallel spins

VASP printed this energy after each step of the relaxation, in eV, and then these last iterations.

```
   1 F= -.12971443E+04 E0= -.12971443E+04  d E =-.614095E-08  mag=     2.0000
   1 F= -.12973772E+04 E0= -.12973772E+04  d E =-.129738E+04  mag=     2.0000
   2 F= -.12976479E+04 E0= -.12976479E+04  d E =-.129765E+04  mag=     2.0000
   3 F= -.12977852E+04 E0= -.12977852E+04  d E =-.129779E+04  mag=     2.0000
   4 F= -.12979304E+04 E0= -.12979304E+04  d E =-.129793E+04  mag=     2.0000
   5 F= -.12980147E+04 E0= -.12980147E+04  d E =-.129801E+04  mag=     2.0000
   6 F= -.12980692E+04 E0= -.12980692E+04  d E =-.129807E+04  mag=     2.0000
   7 F= -.12980783E+04 E0= -.12980783E+04  d E =-.129808E+04  mag=     2.0000
   8 F= -.12981081E+04 E0= -.12981081E+04  d E =-.129811E+04  mag=     2.0000
   9 F= -.12981192E+04 E0= -.12981192E+04  d E =-.129812E+04  mag=     2.0000
  10 F= -.12981270E+04 E0= -.12981270E+04  d E =-.129813E+04  mag=     2.0000
  11 F= -.12981315E+04 E0= -.12981315E+04  d E =-.129813E+04  mag=     2.0000
  12 F= -.12981356E+04 E0= -.12981356E+04  d E =-.129814E+04  mag=     2.0000
  13 F= -.12981389E+04 E0= -.12981389E+04  d E =-.129814E+04  mag=     2.0000
  14 F= -.12981408E+04 E0= -.12981408E+04  d E =-.129814E+04  mag=     2.0000
  15 F= -.12981426E+04 E0= -.12981426E+04  d E =-.129814E+04  mag=     2.0000
  16 F= -.12981430E+04 E0= -.12981430E+04  d E =-.129814E+04  mag=     2.0000
  17 F= -.12981452E+04 E0= -.12981452E+04  d E =-.129815E+04  mag=     2.0000
  18 F= -.12981469E+04 E0= -.12981469E+04  d E =-.129815E+04  mag=     2.0000
   1 F= -.12981469E+04 E0= -.12981469E+04  d E =-.263726E-11  mag=     2.0000

       N       E                     dE             d eps       ncg     rms          rms(c)
...
DAV:   7    -0.129814841251E+04    0.37509E-02   -0.12472E-02  1984   0.328E-01    0.237E-01
DAV:   8    -0.129814794520E+04    0.46732E-03   -0.56090E-03  1736   0.157E-01    0.213E-01
DAV:   9    -0.129814769490E+04    0.25030E-03   -0.14875E-03  1656   0.113E-01    0.870E-02
DAV:  10    -0.129814706520E+04    0.62970E-03   -0.37413E-04  1008   0.181E-01    0.586E-02
DAV:  11    -0.129814681958E+04    0.24561E-03   -0.22363E-03  1576   0.172E-01    0.758E-02
DAV:  12    -0.129814687213E+04   -0.52548E-04   -0.11708E-03  1440   0.653E-02
   1 F= -.12981469E+04 E0= -.12981469E+04  d E =-.263726E-11  mag=     2.0000

  free  energy   TOTEN  =     -1298.14687213 eV
  energy  without entropy=    -1298.14687213  energy(sigma->0) =    -1298.14687213
```

It has 2 electrons more than the nominal charges would give. It started from the neutral state's atoms. In 20 steps F fell by 1.00 eV, E0 ended at −1298.1469 eV, and the largest force ended at 0.128 eV/Å. The cell's moment was held at 2.00 μB. The relaxation and the second sampling of k took 56 min of wall time on 16 CPU cores.

Its atoms are Cl 1 to 48, K 49 to 50, Zn 51 to 62, Cs 63 to 74, Ba 75, Au 76 to 82 and Tl 83 to 84. These are the relaxed atoms nearest to the defect, and any others that moved far or hold much spin, with the moments that VASP found in their spheres.

| Atom | From the defect (Å) | Offset x, y, z (Å) | Moved (Å) | Moment (μB) |
|---|---|---|---|---|
| Ba75 (the defect's) | 0.00 | 0.00 0.00 0.00 | 1.35 | 0.01 |
| Cl42 | 2.99 | 1.40 2.50 −0.85 | 0.27 | 0.00 |
| Cl20 | 3.10 | −0.52 −0.67 2.99 | 0.37 | 0.02 |
| Cl6 | 3.14 | −3.09 −0.50 −0.23 | 0.66 | 0.00 |
| Cl40 | 3.20 | 3.02 −0.71 −0.80 | 0.59 | 0.14 |
| Cl5 | 3.24 | 0.08 −2.20 −2.37 | 0.32 | 0.00 |
| Au78 | 3.34 | 2.61 −1.36 1.57 | 1.51 | 0.35 |
| Cl41 | 3.39 | −1.89 2.41 1.46 | 0.89 | 0.00 |
| Cl8 | 3.58 | −1.44 1.03 −3.11 | 0.60 | 0.00 |
| Zn54 | 3.69 | −0.89 1.54 3.23 | 0.28 | 0.00 |
| Cl15 | 3.98 | 0.00 −3.91 0.76 | 0.22 | 0.01 |
| Zn51 | 4.09 | −3.39 0.35 −2.27 | 0.20 | 0.00 |
| Cs71 | 4.22 | 1.88 0.51 −3.74 | 0.37 | 0.00 |
| Cl19 | 4.28 | 1.22 2.53 3.22 | 0.23 | 0.00 |
| Cl21 | 5.87 | −1.78 1.69 5.33 | 0.37 | 0.00 |
| Tl83 | 6.34 | 2.53 5.76 −0.78 | 0.31 | 0.00 |
| Cl18 | 7.14 | 1.52 −6.91 −0.98 | 0.61 | 0.10 |
| Cl17 | 7.34 | −2.40 −6.57 2.23 | 0.35 | 0.04 |
| Cs74 | 7.48 | 6.63 −2.77 2.07 | 0.33 | 0.00 |
| Au80 | 8.39 | −0.15 −8.39 0.15 | 0.79 | 0.28 |
| Zn60 | 8.57 | −0.84 −8.13 2.58 | 0.43 | 0.06 |
| Cl44 | 9.62 | −0.09 9.07 3.19 | 0.47 | 0.06 |

VASP's levels round the last filled one were these, in eV.

```
 spin component 1
 k-point     1 :       0.2300   -0.2300    0.2500
  band No.  band energies     occupation
    354      -0.3850      1.00000
    355      -0.3037      1.00000
    356      -0.2582      1.00000
    357      -0.0867      1.00000
    358       1.4541      1.00000
    359       1.6465      1.00000
    360       3.8203      0.00000
    361       3.9725      0.00000
    362       4.0777      0.00000
    363       4.1962      0.00000
    364       4.3106      0.00000
    365       4.4513      0.00000
 spin component 2
 k-point     1 :       0.2300   -0.2300    0.2500
  band No.  band energies     occupation
    352      -0.3847      1.00000
    353      -0.3141      1.00000
    354      -0.2980      1.00000
    355      -0.2323      1.00000
    356      -0.1698      1.00000
    357       0.1749      1.00000
    358       2.3030      0.00000
    359       2.5137      0.00000
    360       3.8314      0.00000
    361       3.9815      0.00000
    362       4.1183      0.00000
    363       4.2580      0.00000
```

The mean potential at the atoms differs from the perfect cell's so that −0.085 eV is added to each, and the perfect cell's highest filled level, −0.091 eV, is taken away. The shares are from VASP's projections on the atoms.

| Spin | Band | Level (eV) | Filling | Atoms spanned | Largest shares |
|---|---|---|---|---|---|
| up | 358 | 1.46 | 1.00 | 2.7 | Au78 57%, Cl40 19%, Cl37 8% |
| up | 359 | 1.65 | 1.00 | 4.8 | Au80 39%, Au82 15%, Cl18 11% |
| up | 360 | 3.83 | 0.00 | 8.8 | Au77 27%, Au76 13%, Cl7 10% |
| down | 357 | 0.18 | 1.00 | 2.7 | Au80 54%, Au82 26%, Cl18 9% |
| down | 358 | 2.31 | 0.00 | 4.4 | Au80 42%, Cl18 12%, Au82 12% |
| down | 359 | 2.52 | 0.00 | 2.4 | Au78 60%, Cl40 21%, Cl37 5% |

An extra carrier sits on Au80, 8.4 Å away, so this state is a polaron at a distance from the defect, and a nearer ion might bind it more strongly.

VASP's potentials at the atoms were these, in eV.

```
       1 -97.7570       2 -97.3979       3 -97.3583       4 -97.1906       5 -98.0266
       6 -97.7412       7 -98.8277       8 -97.8093       9 -97.3375      10 -97.3270
      11 -97.7726      12 -98.0232      13 -97.2870      14 -96.9803      15 -97.2459
      16 -97.6555      17 -96.8992      18 -97.0293      19 -97.9957      20 -97.4509
      21 -98.2877      22 -98.1623      23 -97.9714      24 -97.3669      25 -97.4726
      26 -97.1650      27 -97.1734      28 -97.3770      29 -97.4181      30 -97.2358
      31 -98.5054      32 -97.3336      33 -97.3548      34 -97.4402      35 -97.7266
      36 -98.3290      37 -97.3575      38 -97.0747      39 -97.1045      40 -97.3057
      41 -97.3445      42 -96.4381      43 -97.7755      44 -98.2267      45 -97.4304
      46 -98.2218      47 -98.0717      48 -97.2858      49 -15.4191      50 -15.3169
      51 -43.8103      52 -43.1032      53 -43.4302      54 -43.4767      55 -43.4302
      56 -43.4603      57 -43.3736      58 -43.0986      59 -43.3916      60 -43.1449
      61 -43.5353      62 -43.1372      63 -54.5823      64 -54.5947      65 -54.7093
      66 -54.7364      67 -54.6421      68 -54.5988      69 -54.8784      70 -54.5460
      71 -54.8110      72 -54.4780      73 -54.8603      74 -54.7113      75 -43.5262
      76 -76.7752      77 -76.9228      78 -75.8096      79 -76.5327      80 -76.0100
      81 -76.8141      82 -76.7526      83 -93.5606      84 -93.5027
```

The point-charge model gives +0.246 eV for the images. Beyond 6.78 Å the 41 far atoms' potentials differ from the model's by −0.129 V, with a scatter of 0.220 V. So E_corr = 0.246 − (−1)(−0.129) = +0.117 eV.

E_defect − E_perfect = −1298.1469 − (−1320.6135) = 22.467 eV.

With the second sampling of k the same atoms gave this.

```
   1 F= -.12981488E+04 E0= -.12981488E+04  d E =-.993378E-13  mag=     1.9999
```

There the difference is −1298.1488 − (−1320.6149) = 22.466 eV. The error bar is √(0.000² + 0.220² + 0.004²), which is rounded to 0.22 eV.

Against the pure elements, with E_F = 0, E_f = 22.467 + (0.117) + (−50.386) − (−26.196) + (−1)(−0.590) = −1.02 ± 0.22 eV. It becomes −1.02 + (0.04) − (−7.50) = 6.52 eV when fixed by the rival phases. The first start shown for this charge has a formation energy lower by 1.716 eV, and that one counts.

##### Its transition levels

Its lowest states cross where E_F = (−2.73 − (−7.35))/2 = 2.31 eV, from +1 to −1.

#### The Li-on-Zn substitute, on site Zn1

##### Charge +1, with two parallel spins

VASP printed this energy after each step of the relaxation, in eV, and then these last iterations.

```
   1 F= -.13144319E+04 E0= -.13144290E+04  d E =-.586601E-02  mag=     2.0000
   1 F= -.13145021E+04 E0= -.13145000E+04  d E =-.131450E+04  mag=     2.0000
   2 F= -.13145495E+04 E0= -.13145478E+04  d E =-.131455E+04  mag=     2.0000
   3 F= -.13145759E+04 E0= -.13145750E+04  d E =-.131458E+04  mag=     2.0000
   4 F= -.13145945E+04 E0= -.13145940E+04  d E =-.131459E+04  mag=     2.0000
   5 F= -.13146113E+04 E0= -.13146113E+04  d E =-.131461E+04  mag=     2.0000
   6 F= -.13146227E+04 E0= -.13146227E+04  d E =-.131462E+04  mag=     2.0000
   7 F= -.13146325E+04 E0= -.13146325E+04  d E =-.131463E+04  mag=     2.0000
   8 F= -.13146366E+04 E0= -.13146366E+04  d E =-.131464E+04  mag=     2.0000
   9 F= -.13146401E+04 E0= -.13146401E+04  d E =-.131464E+04  mag=     2.0000
  10 F= -.13146460E+04 E0= -.13146460E+04  d E =-.131465E+04  mag=     2.0000
  11 F= -.13146505E+04 E0= -.13146505E+04  d E =-.131465E+04  mag=     2.0000
  12 F= -.13146571E+04 E0= -.13146571E+04  d E =-.131466E+04  mag=     2.0000
  13 F= -.13146659E+04 E0= -.13146659E+04  d E =-.131467E+04  mag=     2.0000
  14 F= -.13146849E+04 E0= -.13146849E+04  d E =-.131468E+04  mag=     2.0000
  15 F= -.13146462E+04 E0= -.13146462E+04  d E =-.131465E+04  mag=     2.0000
  16 F= -.13147155E+04 E0= -.13147155E+04  d E =-.131472E+04  mag=     2.0000
  17 F= -.13147483E+04 E0= -.13147483E+04  d E =-.131475E+04  mag=     2.0000
  18 F= -.13147553E+04 E0= -.13147553E+04  d E =-.131476E+04  mag=     2.0000
  19 F= -.13147674E+04 E0= -.13147674E+04  d E =-.131477E+04  mag=     2.0000
  20 F= -.13147741E+04 E0= -.13147741E+04  d E =-.131477E+04  mag=     2.0000
  21 F= -.13147765E+04 E0= -.13147765E+04  d E =-.131478E+04  mag=     2.0000
  22 F= -.13147791E+04 E0= -.13147791E+04  d E =-.131478E+04  mag=     2.0000
  23 F= -.13147794E+04 E0= -.13147794E+04  d E =-.131478E+04  mag=     2.0000
  24 F= -.13147830E+04 E0= -.13147830E+04  d E =-.131478E+04  mag=     2.0000
   1 F= -.13147843E+04 E0= -.13147843E+04  d E =-.141258E-18  mag=     2.0000

       N       E                     dE             d eps       ncg     rms          rms(c)
...
DAV:   4    -0.131479033210E+04    0.26336E-02   -0.18327E-01  1760   0.890E-01    0.918E-01
DAV:   5    -0.131478893087E+04    0.14012E-02   -0.20892E-02  1696   0.360E-01    0.530E-01
DAV:   6    -0.131478658728E+04    0.23436E-02   -0.27294E-03  1880   0.241E-01    0.258E-01
DAV:   7    -0.131478463087E+04    0.19564E-02   -0.30056E-03  1936   0.280E-01    0.133E-01
DAV:   8    -0.131478432028E+04    0.31060E-03   -0.32225E-03  1816   0.153E-01    0.139E-01
DAV:   9    -0.131478434024E+04   -0.19962E-04   -0.16709E-03  1440   0.854E-02
   1 F= -.13147843E+04 E0= -.13147843E+04  d E =-.141258E-18  mag=     2.0000

  free  energy   TOTEN  =     -1314.78434024 eV
  energy  without entropy=    -1314.78434024  energy(sigma->0) =    -1314.78434024
```

It has 2 holes more than the nominal charges would give. It started from the neutral state's atoms. In 26 steps F fell by 0.35 eV, E0 ended at −1314.7843 eV, and the largest force ended at 0.038 eV/Å. The cell's moment was held at 2.00 μB. The relaxation and the second sampling of k took 85 min of wall time on 16 CPU cores.

Its atoms are Li 1, Cl 2 to 49, K 50 to 51, Zn 52 to 62, Cs 63 to 74, Au 75 to 82 and Tl 83 to 84. These are the relaxed atoms nearest to the defect, and any others that moved far or hold much spin, with the moments that VASP found in their spheres.

| Atom | From the defect (Å) | Offset x, y, z (Å) | Moved (Å) | Moment (μB) |
|---|---|---|---|---|
| Li1 (the defect's) | 0.00 | 0.00 0.00 0.00 | 0.35 | 0.00 |
| Cl9 | 2.34 | 2.01 1.01 −0.67 | 0.87 | 0.17 |
| Cl8 | 2.35 | −0.95 −1.61 −1.43 | 0.15 | 0.00 |
| Cl37 | 2.38 | −1.58 1.77 −0.07 | 0.30 | 0.00 |
| Cl7 | 2.39 | 0.97 −0.73 2.06 | 0.26 | 0.06 |
| Au77 | 3.39 | −0.26 −3.37 −0.12 | 0.21 | 0.00 |
| Au76 | 3.39 | 2.93 0.46 1.64 | 0.25 | 0.37 |
| Cl17 | 3.49 | −2.46 −1.44 2.01 | 0.33 | 0.00 |
| Zn61 | 3.89 | −1.45 3.06 −1.92 | 0.15 | 0.00 |
| Au75 | 4.01 | 2.44 −2.54 −1.93 | 0.07 | 0.00 |
| Cs66 | 4.17 | −1.71 1.87 3.32 | 0.09 | 0.00 |
| Cl47 | 4.35 | −2.00 1.44 −3.59 | 0.16 | 0.00 |
| Cs65 | 4.37 | −4.14 −0.14 −1.40 | 0.15 | 0.00 |
| Cl6 | 4.38 | 3.52 −2.61 0.08 | 0.05 | 0.00 |
| Cs69 | 4.76 | 1.32 0.96 −4.47 | 0.35 | 0.00 |
| Cs70 | 5.27 | 3.17 4.18 −0.53 | 0.42 | 0.00 |
| Cl19 | 5.36 | −4.94 1.34 1.58 | 0.63 | 0.08 |
| Tl83 | 5.42 | −2.97 −4.32 1.40 | 0.35 | 0.00 |
| Au82 | 5.61 | −4.21 −1.34 3.46 | 0.44 | 0.00 |
| Au78 | 5.78 | 4.68 −1.02 3.25 | 0.30 | 0.14 |
| Cl30 | 6.61 | −6.26 −2.02 0.61 | 0.88 | 0.13 |
| Cl41 | 6.79 | 6.43 −1.22 1.81 | 0.35 | 0.02 |
| Au80 | 7.20 | −6.95 0.19 1.84 | 0.60 | 0.42 |
| Au79 | 7.72 | −7.23 −2.25 −1.47 | 0.65 | 0.03 |
| Cl45 | 7.84 | −5.94 −1.22 4.97 | 0.37 | 0.00 |
| Cl18 | 8.75 | −7.76 1.87 3.60 | 0.92 | 0.14 |

VASP's levels round the last filled one were these, in eV.

```
 spin component 1
 k-point     1 :       0.2300   -0.2300    0.2500
  band No.  band energies     occupation
    348      -0.4145      1.00000
    349      -0.3125      1.00000
    350      -0.2499      1.00000
    351      -0.2191      1.00000
    352      -0.1844      1.00000
    353      -0.0070      1.00000
    354       3.3601      0.00000
    355       3.6055      0.00000
    356       3.8755      0.00000
    357       4.0413      0.00000
    358       4.1467      0.00000
    359       4.2061      0.00000
 spin component 2
 k-point     1 :       0.2300   -0.2300    0.2500
  band No.  band energies     occupation
    346      -0.5513      1.00000
    347      -0.5040      1.00000
    348      -0.4052      1.00000
    349      -0.3066      1.00000
    350      -0.2272      1.00000
    351      -0.2135      1.00000
    352       0.5626      0.00000
    353       0.6606      0.00000
    354       3.4705      0.00000
    355       3.6998      0.00000
    356       3.9225      0.00000
    357       4.0947      0.00000
```

The mean potential at the atoms differs from the perfect cell's so that +0.040 eV is added to each, and the perfect cell's highest filled level, −0.091 eV, is taken away. The shares are from VASP's projections on the atoms.

| Spin | Band | Level (eV) | Filling | Atoms spanned | Largest shares |
|---|---|---|---|---|---|
| up | 353 | 0.12 | 1.00 | 5.8 | Au76 34%, Au78 17%, Cl9 14% |
| up | 354 | 3.49 | 0.00 | 13.7 | Au78 15%, Au76 14%, Au80 10% |
| down | 351 | −0.08 | 1.00 | 4.1 | Au75 35%, Au77 34%, Cl8 5% |
| down | 352 | 0.69 | 0.00 | 4.7 | Au80 41%, Cl18 11%, Cl30 10% |
| down | 353 | 0.79 | 0.00 | 5.4 | Au76 36%, Cl9 14%, Au78 14% |

An extra carrier sits on Au80, 7.2 Å away, so this state is a polaron at a distance from the defect, and a nearer ion might bind it more strongly.

VASP's potentials at the atoms were these, in eV.

```
       1 -29.9309       2 -97.4043       3 -97.1288       4 -97.1906       5 -97.1654
       6 -97.3956       7 -97.7002       8 -97.8158       9 -97.5556      10 -97.3252
      11 -97.2072      12 -97.6030      13 -98.3306      14 -97.2940      15 -97.0761
      16 -97.1176      17 -97.7726      18 -98.3998      19 -97.7059      20 -98.0016
      21 -98.6126      22 -98.1071      23 -98.0948      24 -97.9859      25 -97.1740
      26 -97.6745      27 -97.2515      28 -97.2392      29 -97.2623      30 -98.6036
      31 -98.6977      32 -98.8057      33 -97.7136      34 -97.1876      35 -97.1793
      36 -97.6049      37 -97.4142      38 -97.2853      39 -97.0581      40 -97.0508
      41 -97.9580      42 -97.1897      43 -97.6394      44 -98.1390      45 -98.6602
      46 -98.2326      47 -97.9251      48 -97.8653      49 -97.1490      50 -15.0843
      51 -15.2525      52 -43.0860      53 -43.2915      54 -43.4943      55 -43.4038
      56 -43.2213      57 -43.8823      58 -43.0868      59 -43.1894      60 -43.8452
      61 -43.1421      62 -43.3071      63 -54.6737      64 -54.5450      65 -54.7298
      66 -54.6529      67 -54.6668      68 -54.6136      69 -54.6468      70 -54.6755
      71 -54.6351      72 -54.9429      73 -54.7578      74 -54.6351      75 -76.4894
      76 -77.8457      77 -76.6598      78 -77.5094      79 -77.1093      80 -78.2008
      81 -76.9991      82 -76.7212      83 -93.7302      84 -93.6809
```

The point-charge model gives +0.246 eV for the images. Beyond 6.78 Å the 40 far atoms' potentials differ from the model's by +0.204 V, with a scatter of 0.318 V. So E_corr = 0.246 − (+1)(0.204) = +0.042 eV.

E_defect − E_perfect = −1314.7843 − (−1320.6135) = 5.829 eV.

With the second sampling of k the same atoms gave this.

```
   1 F= -.13147897E+04 E0= -.13147897E+04  d E =-.352680E-27  mag=     2.0000
```

There the difference is −1314.7897 − (−1320.6149) = 5.825 eV. The error bar is √(0.004² + 0.318² + 0.001²), which is rounded to 0.32 eV.

Against the pure elements, with E_F = 0, E_f = 5.829 + (0.042) + (−8.558) − (−2.315) + (+1)(−0.590) = −0.96 ± 0.32 eV. It becomes −0.96 + (−2.70) − (−3.54) = −0.12 eV when fixed by the rival phases.

##### Charge +1, another start, started with one Tl oxidised by two

VASP printed this energy after each step of the relaxation, in eV, and then these last iterations.

```
   1 F= -.13128846E+04 E0= -.13128804E+04  d E =-.839665E-02
   1 F= -.13143143E+04 E0= -.13143082E+04  d E =-.131431E+04
   2 F= -.13145238E+04 E0= -.13145234E+04  d E =-.131452E+04
   3 F= -.13145673E+04 E0= -.13145673E+04  d E =-.131457E+04
   4 F= -.13146347E+04 E0= -.13146345E+04  d E =-.131463E+04
   5 F= -.13146065E+04 E0= -.13146062E+04  d E =-.131461E+04
   6 F= -.13146720E+04 E0= -.13146718E+04  d E =-.131467E+04
   7 F= -.13146794E+04 E0= -.13146793E+04  d E =-.131468E+04
   8 F= -.13146852E+04 E0= -.13146851E+04  d E =-.131469E+04
   9 F= -.13146907E+04 E0= -.13146907E+04  d E =-.131469E+04
  10 F= -.13146948E+04 E0= -.13146947E+04  d E =-.131469E+04
  11 F= -.13146964E+04 E0= -.13146964E+04  d E =-.131470E+04
  12 F= -.13146947E+04 E0= -.13146947E+04  d E =-.131469E+04
  13 F= -.13146994E+04 E0= -.13146994E+04  d E =-.131470E+04
  14 F= -.13146992E+04 E0= -.13146992E+04  d E =-.131470E+04
  15 F= -.13147020E+04 E0= -.13147019E+04  d E =-.131470E+04
  16 F= -.13147033E+04 E0= -.13147033E+04  d E =-.131470E+04
   1 F= -.13147047E+04 E0= -.13147047E+04  d E =-.231390E-05

       N       E                     dE             d eps       ncg     rms          rms(c)
...
DAV:   4    -0.131470760108E+04    0.12457E-01   -0.30799E-01   784   0.104E+00    0.157E+00
DAV:   5    -0.131471041762E+04   -0.28165E-02   -0.61609E-02   800   0.885E-01    0.106E+00
DAV:   6    -0.131470632349E+04    0.40941E-02   -0.98252E-03   776   0.404E-01    0.558E-01
DAV:   7    -0.131470481109E+04    0.15124E-02   -0.50594E-03   840   0.292E-01    0.273E-01
DAV:   8    -0.131470467318E+04    0.13791E-03   -0.25991E-03   744   0.124E-01    0.107E-01
DAV:   9    -0.131470466462E+04    0.85587E-05   -0.28240E-04   424   0.445E-02
   1 F= -.13147047E+04 E0= -.13147047E+04  d E =-.231390E-05

  free  energy   TOTEN  =     -1314.70466462 eV
  energy  without entropy=    -1314.70466230  energy(sigma->0) =    -1314.70466346
```

It started from the atoms of charge 0, with that cation's neighbours drawn in. In 18 steps F fell by 1.82 eV, E0 ended at −1314.7047 eV, and the largest force ended at 0.035 eV/Å. Its electrons are even in number, and this run had no unpaired spins. The relaxation and the second sampling of k took 33 min of wall time on 16 CPU cores.

Its atoms are Li 1, Cl 2 to 49, K 50 to 51, Zn 52 to 62, Cs 63 to 74, Au 75 to 82 and Tl 83 to 84. These are the relaxed atoms nearest to the defect, and any others that moved far.

| Atom | From the defect (Å) | Offset x, y, z (Å) | Moved (Å) |
|---|---|---|---|
| Li1 (the defect's) | 0.00 | 0.00 0.00 0.00 | 0.60 |
| Cl8 | 2.33 | −0.84 −1.46 −1.61 | 0.15 |
| Cl37 | 2.35 | −1.33 1.94 −0.19 | 0.23 |
| Cl9 | 2.41 | 2.15 0.98 −0.51 | 1.15 |
| Cl7 | 2.47 | 1.30 −1.12 1.78 | 0.78 |
| Cl17 | 3.18 | −2.45 −1.01 1.76 | 0.21 |
| Au77 | 3.26 | −0.25 −3.24 −0.27 | 0.14 |
| Au76 | 3.50 | 3.16 0.22 1.50 | 0.59 |
| Zn61 | 4.00 | −1.29 3.16 −2.09 | 0.13 |
| Au75 | 4.20 | 2.62 −2.39 −2.25 | 0.10 |
| Cs66 | 4.20 | −1.58 2.11 3.27 | 0.14 |
| Cs65 | 4.30 | −4.05 0.10 −1.45 | 0.06 |
| Cl47 | 4.44 | −1.85 1.53 −3.73 | 0.10 |
| Cl42 | 4.50 | 1.78 2.22 3.48 | 0.72 |
| Cl43 | 5.35 | 4.90 1.71 1.30 | 0.36 |
| Au78 | 5.81 | 4.79 −1.18 3.07 | 0.36 |
| Tl84 | 6.17 | −2.91 5.33 1.11 | 0.37 |
| Cl41 | 6.89 | 6.55 −1.34 1.64 | 0.41 |

VASP's levels round the last filled one were these, in eV.

```
 k-point     1 :       0.2300   -0.2300    0.2500
  band No.  band energies     occupation
    347      -0.4710      2.00000
    348      -0.4060      2.00000
    349      -0.3688      2.00000
    350      -0.3464      2.00000
    351      -0.2857      2.00000
    352      -0.1087      1.99998
    353       0.0125      0.00002
    354       3.1052      0.00000
    355       3.6385      0.00000
    356       3.9449      0.00000
    357       4.1105      0.00000
    358       4.1579      0.00000
```

The mean potential at the atoms differs from the perfect cell's so that +0.048 eV is added to each, and the perfect cell's highest filled level, −0.091 eV, is taken away. The shares are from VASP's projections on the atoms.

| Band | Level (eV) | Filling | Atoms spanned | Largest shares |
|---|---|---|---|---|
| 352 | 0.03 | 1.00 | 4.8 | Au80 39%, Au82 20%, Au79 7% |
| 353 | 0.15 | 0.00 | 5.6 | Au76 34%, Au78 18%, Cl9 14% |
| 354 | 3.24 | 0.00 | 6.2 | Au76 26%, Au78 25%, Cl43 10% |

The orbital that holds the hole, or part of it, spans 5.6 atoms and lies near the valence band's edge, so the hole has gone to the band. Another start for this charge left no carrier in a band, and that one counts as the defect's own state. Its cell's energy is 0.08 eV lower than this.

##### Charge 0

VASP printed this energy after each step of the relaxation, in eV, and then these last iterations.

```
   1 F= -.13141942E+04 E0= -.13141912E+04  d E =-.587371E-02  mag=     0.9965
   1 F= -.13143696E+04 E0= -.13143681E+04  d E =-.131437E+04  mag=    -1.0055
   2 F= -.13144951E+04 E0= -.13144941E+04  d E =-.131450E+04  mag=    -1.0033
   3 F= -.13146004E+04 E0= -.13146004E+04  d E =-.131460E+04  mag=    -0.9975
   4 F= -.13146470E+04 E0= -.13146470E+04  d E =-.131465E+04  mag=    -1.0014
   5 F= -.13147184E+04 E0= -.13147184E+04  d E =-.131472E+04  mag=    -0.9993
   6 F= -.13147427E+04 E0= -.13147427E+04  d E =-.131474E+04  mag=    -1.0000
   7 F= -.13147508E+04 E0= -.13147508E+04  d E =-.131475E+04  mag=    -0.9991
   8 F= -.13147568E+04 E0= -.13147568E+04  d E =-.131476E+04  mag=    -1.0000
   9 F= -.13147600E+04 E0= -.13147600E+04  d E =-.131476E+04  mag=    -1.0001
  10 F= -.13147621E+04 E0= -.13147621E+04  d E =-.131476E+04  mag=    -1.0002
  11 F= -.13147638E+04 E0= -.13147638E+04  d E =-.131476E+04  mag=    -1.0005
   1 F= -.13147656E+04 E0= -.13147656E+04  d E =-.214076E-30  mag=    -1.0000

       N       E                     dE             d eps       ncg     rms          rms(c)
...
DAV:   4    -0.131477123480E+04    0.36809E-03   -0.14906E-01  1755   0.813E-01    0.906E-01
DAV:   5    -0.131476993184E+04    0.13030E-02   -0.15550E-02  1950   0.322E-01    0.467E-01
DAV:   6    -0.131476766674E+04    0.22651E-02   -0.23774E-03  1995   0.275E-01    0.213E-01
DAV:   7    -0.131476593711E+04    0.17296E-02   -0.26114E-03  1965   0.218E-01    0.128E-01
DAV:   8    -0.131476559069E+04    0.34642E-03   -0.27209E-03  1890   0.129E-01    0.135E-01
DAV:   9    -0.131476561807E+04   -0.27378E-04   -0.15111E-03  1545   0.762E-02
   1 F= -.13147656E+04 E0= -.13147656E+04  d E =-.214076E-30  mag=    -1.0000

  free  energy   TOTEN  =     -1314.76561807 eV
  energy  without entropy=    -1314.76561807  energy(sigma->0) =    -1314.76561807
```

It has 1 hole more than the nominal charges would give. It started from PET-MAD's structure, with the bonds round one or two ions bent to hold the extra charge, slightly shaken. In 13 steps F fell by 0.57 eV, E0 ended at −1314.7656 eV, and the largest force ended at 0.043 eV/Å. The cell's moment is −1.00 μB. The relaxation and the second sampling of k took 14 min of wall time on 60 CPU cores.

Its atoms are Li 1, Cl 2 to 49, K 50 to 51, Zn 52 to 62, Cs 63 to 74, Au 75 to 82 and Tl 83 to 84. These are the relaxed atoms nearest to the defect, and any others that moved far or hold much spin, with the moments that VASP found in their spheres.

| Atom | From the defect (Å) | Offset x, y, z (Å) | Moved (Å) | Moment (μB) |
|---|---|---|---|---|
| Li1 (the defect's) | 0.00 | 0.00 0.00 0.00 | 0.36 | 0.00 |
| Cl9 | 2.33 | 2.04 0.86 −0.73 | 0.78 | −0.17 |
| Cl8 | 2.35 | −1.04 −1.54 −1.44 | 0.13 | 0.00 |
| Cl37 | 2.36 | −1.45 1.86 −0.06 | 0.16 | 0.00 |
| Cl7 | 2.39 | 0.96 −0.82 2.03 | 0.43 | −0.06 |
| Au77 | 3.32 | −0.42 −3.29 −0.09 | 0.12 | 0.00 |
| Au76 | 3.36 | 2.92 0.38 1.62 | 0.41 | −0.37 |
| Cl17 | 3.55 | −2.74 −1.16 1.93 | 0.07 | 0.00 |
| Zn61 | 3.95 | −1.46 3.12 −1.93 | 0.13 | 0.00 |
| Au75 | 4.02 | 2.45 −2.46 −2.03 | 0.04 | 0.00 |
| Cs66 | 4.25 | −1.74 1.94 3.36 | 0.04 | 0.00 |
| Cl47 | 4.36 | −2.03 1.48 −3.57 | 0.10 | 0.00 |
| Cs65 | 4.39 | −4.20 0.05 −1.27 | 0.07 | 0.00 |
| Cl6 | 4.41 | 3.59 −2.56 −0.06 | 0.15 | 0.00 |
| Cs69 | 4.82 | 1.30 1.04 −4.52 | 0.32 | 0.00 |
| Cl42 | 4.88 | 1.53 2.48 3.91 | 0.31 | −0.01 |
| Au78 | 5.81 | 4.71 −1.04 3.24 | 0.22 | −0.15 |

VASP's levels round the last filled one were these, in eV.

```
 spin component 1
 k-point     1 :       0.2300   -0.2300    0.2500
  band No.  band energies     occupation
    347      -0.4307      1.00000
    348      -0.4142      1.00000
    349      -0.3999      1.00000
    350      -0.3301      1.00000
    351      -0.2865      1.00000
    352      -0.1301      1.00000
    353       0.5100      0.00000
    354       3.4226      0.00000
    355       3.7378      0.00000
    356       3.9665      0.00000
    357       4.1239      0.00000
    358       4.1772      0.00000
 spin component 2
 k-point     1 :       0.2300   -0.2300    0.2500
  band No.  band energies     occupation
    348      -0.4162      1.00000
    349      -0.4010      1.00000
    350      -0.3490      1.00000
    351      -0.2914      1.00000
    352      -0.1538      1.00000
    353      -0.1090      1.00000
    354       3.3138      0.00000
    355       3.7034      0.00000
    356       3.9594      0.00000
    357       4.1129      0.00000
    358       4.1569      0.00000
    359       4.2089      0.00000
```

The mean potential at the atoms differs from the perfect cell's so that +0.020 eV is added to each, and the perfect cell's highest filled level, −0.091 eV, is taken away. The shares are from VASP's projections on the atoms.

| Spin | Band | Level (eV) | Filling | Atoms spanned | Largest shares |
|---|---|---|---|---|---|
| up | 352 | −0.02 | 1.00 | 4.2 | Au80 40%, Au82 26%, Cl19 6% |
| up | 353 | 0.62 | 0.00 | 3.8 | Au76 44%, Au78 18%, Cl9 17% |
| down | 353 | 0.00 | 1.00 | 9.1 | Au80 21%, Au76 16%, Au82 14% |
| down | 354 | 3.42 | 0.00 | 7.7 | Au76 23%, Au78 22%, Cl43 9% |

E_defect − E_perfect = −1314.7656 − (−1320.6135) = 5.848 eV.

With the second sampling of k the same atoms gave this.

```
   1 F= -.13147680E+04 E0= -.13147680E+04  d E =-.644176E-32  mag=    -1.0000
```

There the difference is −1314.7680 − (−1320.6149) = 5.847 eV. The error bar is √(0.001² + 0.001²), which is rounded to 0.01 eV.

Against the pure elements, with E_F = 0, E_f = 5.848 + (−8.558) − (−2.315) = −0.40 ± 0.01 eV. It becomes −0.40 + (−2.70) − (−3.54) = 0.45 eV when fixed by the rival phases.

##### Charge −1

VASP printed this energy after each step of the relaxation, in eV, and then these last iterations.

```
   1 F= -.13142250E+04 E0= -.13142250E+04  d E =-.330231E-22
   1 F= -.13143610E+04 E0= -.13143610E+04  d E =-.131436E+04
   2 F= -.13144579E+04 E0= -.13144579E+04  d E =-.131446E+04
   3 F= -.13144713E+04 E0= -.13144713E+04  d E =-.131447E+04
   4 F= -.13144807E+04 E0= -.13144807E+04  d E =-.131448E+04
   5 F= -.13144837E+04 E0= -.13144837E+04  d E =-.131448E+04
   6 F= -.13144883E+04 E0= -.13144883E+04  d E =-.131449E+04
   7 F= -.13144880E+04 E0= -.13144880E+04  d E =-.131449E+04
   8 F= -.13144899E+04 E0= -.13144899E+04  d E =-.131449E+04
   9 F= -.13144917E+04 E0= -.13144917E+04  d E =-.131449E+04
  10 F= -.13144932E+04 E0= -.13144932E+04  d E =-.131449E+04
  11 F= -.13144925E+04 E0= -.13144925E+04  d E =-.131449E+04
   1 F= -.13144935E+04 E0= -.13144935E+04  d E =-.215062E-17
   1 F= -.13144279E+04 E0= -.13144279E+04  d E =-.224572E-24
   1 F= -.13144934E+04 E0= -.13144934E+04  d E =-.546369E-18

       N       E                     dE             d eps       ncg     rms          rms(c)
...
DAV:  10    -0.131449493750E+04    0.23444E-02   -0.19971E-02  1040   0.629E-01    0.255E-01
DAV:  11    -0.131449449291E+04    0.44459E-03   -0.13852E-02   872   0.291E-01    0.303E-01
DAV:  12    -0.131449393293E+04    0.55998E-03   -0.35753E-03   848   0.132E-01    0.207E-01
DAV:  13    -0.131449358726E+04    0.34567E-03   -0.13508E-03   848   0.257E-01    0.119E-01
DAV:  14    -0.131449338684E+04    0.20043E-03   -0.13491E-03   768   0.200E-01    0.969E-02
DAV:  15    -0.131449344896E+04   -0.62122E-04   -0.14184E-03   752   0.972E-02
   1 F= -.13144934E+04 E0= -.13144934E+04  d E =-.546369E-18

  free  energy   TOTEN  =     -1314.49344896 eV
  energy  without entropy=    -1314.49344896  energy(sigma->0) =    -1314.49344896
```

At this charge every ion could keep its nominal one. It started from the perfect crystal's positions, slightly shaken. In 15 steps F fell by 0.27 eV, E0 ended at −1314.4934 eV, and the largest force ended at 0.030 eV/Å. Its electrons are even in number, and this run had no unpaired spins. The relaxation and the second sampling of k took 32 min of wall time on 16 CPU cores.

Its atoms are Li 1, Cl 2 to 49, K 50 to 51, Zn 52 to 62, Cs 63 to 74, Au 75 to 82 and Tl 83 to 84. These are the relaxed atoms nearest to the defect, and any others that moved far.

| Atom | From the defect (Å) | Offset x, y, z (Å) | Moved (Å) |
|---|---|---|---|
| Li1 (the defect's) | 0.00 | 0.00 0.00 0.00 | 0.10 |
| Cl9 | 2.24 | 1.70 0.72 −1.26 | 0.11 |
| Cl7 | 2.39 | 0.66 −0.45 2.25 | 0.20 |
| Cl37 | 2.40 | −1.62 1.78 0.05 | 0.03 |
| Cl8 | 2.42 | −1.33 −1.64 −1.17 | 0.08 |
| Au76 | 3.44 | 2.66 0.70 2.06 | 0.08 |
| Au77 | 3.46 | −0.72 −3.38 0.17 | 0.04 |
| Au75 | 3.78 | 2.17 −2.49 −1.83 | 0.02 |
| Zn61 | 3.92 | −1.69 3.05 −1.78 | 0.09 |
| Cl17 | 3.94 | −3.08 −1.27 2.10 | 0.06 |
| Cl6 | 4.15 | 3.24 −2.58 0.19 | 0.06 |
| Cl47 | 4.36 | −2.31 1.41 −3.42 | 0.07 |
| Cs66 | 4.39 | −1.98 1.89 3.44 | 0.12 |
| Cs65 | 4.57 | −4.44 −0.04 −1.08 | 0.09 |

VASP's levels round the last filled one were these, in eV.

```
 k-point     1 :       0.2300   -0.2300    0.2500
  band No.  band energies     occupation
    348      -0.3549      2.00000
    349      -0.3179      2.00000
    350      -0.2589      2.00000
    351      -0.2042      2.00000
    352      -0.1173      2.00000
    353       0.0439      2.00000
    354       3.5196      0.00000
    355       3.8422      0.00000
    356       3.9459      0.00000
    357       4.1180      0.00000
    358       4.1769      0.00000
    359       4.2391      0.00000
```

The mean potential at the atoms differs from the perfect cell's so that 0.000 eV is added to each, and the perfect cell's highest filled level, −0.091 eV, is taken away. The shares are from VASP's projections on the atoms.

| Band | Level (eV) | Filling | Atoms spanned | Largest shares |
|---|---|---|---|---|
| 353 | 0.13 | 1.00 | 4.1 | Au76 42%, Au78 23%, Cl9 10% |
| 354 | 3.61 | 0.00 | 14.2 | Au80 18%, Au82 10%, Au78 7% |

VASP's potentials at the atoms were these, in eV.

```
       1 -29.5548       2 -97.4284       3 -97.3052       4 -97.2909       5 -97.3168
       6 -97.3997       7 -97.5175       8 -97.8553       9 -96.1482      10 -97.4472
      11 -97.4213      12 -97.6700      13 -98.3826      14 -97.3367      15 -97.1813
      16 -97.1853      17 -97.8127      18 -97.2902      19 -97.6428      20 -98.0834
      21 -98.5901      22 -98.0506      23 -98.2623      24 -98.0423      25 -97.3329
      26 -97.6005      27 -97.4090      28 -97.3544      29 -97.2572      30 -97.5522
      31 -98.6829      32 -98.8840      33 -97.6134      34 -97.2829      35 -97.2617
      36 -97.7708      37 -97.3951      38 -97.3605      39 -97.1275      40 -97.1503
      41 -97.8366      42 -97.2088      43 -97.4881      44 -98.1632      45 -98.6554
      46 -98.1976      47 -98.0693      48 -98.0141      49 -97.3320      50 -15.2623
      51 -15.3542      52 -43.1977      53 -43.4158      54 -43.6174      55 -43.5697
      56 -43.3504      57 -43.8926      58 -43.1608      59 -43.3708      60 -43.6771
      61 -43.2456      62 -43.4326      63 -54.7782      64 -54.6394      65 -54.7113
      66 -54.6793      67 -54.8790      68 -54.7248      69 -54.5418      70 -54.5018
      71 -54.6663      72 -54.8267      73 -54.8399      74 -54.7732      75 -76.3766
      76 -76.5190      77 -76.8184      78 -76.7879      79 -76.6144      80 -76.8375
      81 -77.0813      82 -76.8418      83 -93.7001      84 -93.7202
```

The point-charge model gives +0.246 eV for the images. Beyond 6.78 Å the 41 far atoms' potentials differ from the model's by +0.014 V, with a scatter of 0.023 V. So E_corr = 0.246 − (−1)(0.014) = +0.260 eV.

E_defect − E_perfect = −1314.4934 − (−1320.6135) = 6.120 eV.

With the second sampling of k the same atoms gave this.

```
   1 F= -.13144950E+04 E0= -.13144950E+04  d E =-.750115E-32
```

There the difference is −1314.4950 − (−1320.6149) = 6.120 eV. The error bar is √(0.000² + 0.023² + 0.001²), which is rounded to 0.02 eV.

Against the pure elements, with E_F = 0, E_f = 6.120 + (0.260) + (−8.558) − (−2.315) + (−1)(−0.590) = 0.73 ± 0.02 eV. It becomes 0.73 + (−2.70) − (−3.54) = 1.57 eV when fixed by the rival phases.

##### Its transition levels

Its lowest states cross where E_F = (−0.40 − (−0.96))/1 = 0.57 eV, from +1 to 0 and E_F = (0.73 − (−0.40))/1 = 1.12 eV, from 0 to −1.

#### The Ba-on-K substitute, on site K1

##### Charge +1

VASP printed this energy after each step of the relaxation, in eV, and then these last iterations.

```
   1 F= -.13446198E+04 E0= -.13446198E+04  d E =-.100114E-13
   1 F= -.13446752E+04 E0= -.13446752E+04  d E =-.134468E+04
   2 F= -.13447835E+04 E0= -.13447835E+04  d E =-.134478E+04
   3 F= -.13447898E+04 E0= -.13447898E+04  d E =-.134479E+04
   4 F= -.13447968E+04 E0= -.13447968E+04  d E =-.134480E+04
   5 F= -.13447979E+04 E0= -.13447979E+04  d E =-.134480E+04
   6 F= -.13447994E+04 E0= -.13447994E+04  d E =-.134480E+04
   7 F= -.13448001E+04 E0= -.13448001E+04  d E =-.134480E+04
   8 F= -.13448016E+04 E0= -.13448016E+04  d E =-.134480E+04
   9 F= -.13448013E+04 E0= -.13448013E+04  d E =-.134480E+04
  10 F= -.13448019E+04 E0= -.13448019E+04  d E =-.134480E+04
   1 F= -.13448018E+04 E0= -.13448018E+04  d E =-.486570E-35

       N       E                     dE             d eps       ncg     rms          rms(c)
...
DAV:   3    -0.134480135189E+04    0.62910E-01   -0.29030E-01   792   0.912E-01    0.846E-01
DAV:   4    -0.134480304842E+04   -0.16965E-02   -0.10924E-01   952   0.705E-01    0.630E-01
DAV:   5    -0.134480292838E+04    0.12004E-03   -0.12576E-02   792   0.240E-01    0.426E-01
DAV:   6    -0.134480229478E+04    0.63360E-03   -0.16445E-03   824   0.143E-01    0.202E-01
DAV:   7    -0.134480187979E+04    0.41499E-03   -0.91779E-04   688   0.138E-01    0.622E-02
DAV:   8    -0.134480184672E+04    0.33076E-04   -0.84267E-04   656   0.729E-02
   1 F= -.13448018E+04 E0= -.13448018E+04  d E =-.486570E-35

  free  energy   TOTEN  =     -1344.80184672 eV
  energy  without entropy=    -1344.80184672  energy(sigma->0) =    -1344.80184672
```

At this charge every ion could keep its nominal one. It started from the perfect crystal's positions, slightly shaken. In 12 steps F fell by 0.18 eV, E0 ended at −1344.8019 eV, and the largest force ended at 0.024 eV/Å. Its electrons are even in number, and this run had no unpaired spins. The relaxation and the second sampling of k took 27 min of wall time on 16 CPU cores.

Its atoms are Cl 1 to 48, K 49, Zn 50 to 61, Cs 62 to 73, Ba 74, Au 75 to 82 and Tl 83 to 84. These are the relaxed atoms nearest to the defect, and any others that moved far.

| Atom | From the defect (Å) | Offset x, y, z (Å) | Moved (Å) |
|---|---|---|---|
| Ba74 (the defect's) | 0.00 | 0.00 0.00 0.00 | 0.06 |
| Cl1 | 3.08 | 2.87 1.11 −0.13 | 0.08 |
| Cl24 | 3.09 | −1.55 −1.98 −1.80 | 0.03 |
| Cl10 | 3.11 | 1.77 −2.33 1.04 | 0.05 |
| Cl3 | 3.11 | −2.69 1.54 −0.26 | 0.07 |
| Cl9 | 3.14 | −1.62 −1.67 2.10 | 0.15 |
| Cl21 | 3.27 | 0.23 2.46 −2.15 | 0.05 |
| Cl7 | 3.29 | 0.34 1.95 2.62 | 0.09 |
| Zn54 | 3.80 | −0.06 −3.29 1.91 | 0.08 |
| Zn55 | 3.93 | −2.11 2.39 −2.29 | 0.06 |
| Au77 | 4.04 | 0.97 0.14 3.92 | 0.10 |
| Au75 | 4.36 | 3.76 0.97 1.98 | 0.05 |
| Cl14 | 4.42 | 1.86 −2.67 −2.99 | 0.04 |
| Zn52 | 4.63 | −2.34 −3.90 −0.91 | 0.03 |

VASP's levels round the last filled one were these, in eV.

```
 k-point     1 :       0.2300   -0.2300    0.2500
  band No.  band energies     occupation
    354      -0.3747      2.00000
    355      -0.2377      2.00000
    356      -0.2146      2.00000
    357      -0.1678      2.00000
    358      -0.0030      2.00000
    359       0.0505      2.00000
    360       3.6261      0.00000
    361       3.9231      0.00000
    362       4.0321      0.00000
    363       4.1658      0.00000
    364       4.2800      0.00000
    365       4.3321      0.00000
```

The mean potential at the atoms differs from the perfect cell's so that −0.085 eV is added to each, and the perfect cell's highest filled level, −0.091 eV, is taken away. The shares are from VASP's projections on the atoms.

| Band | Level (eV) | Filling | Atoms spanned | Largest shares |
|---|---|---|---|---|
| 359 | 0.06 | 1.00 | 4.7 | Au80 36%, Au82 27%, Cl18 5% |
| 360 | 3.63 | 0.00 | 20.1 | Au76 12%, Au78 8%, Au80 8% |

VASP's potentials at the atoms were these, in eV.

```
       1 -97.8851       2 -97.2355       3 -97.5790       4 -97.1056       5 -97.3816
       6 -98.4502       7 -98.8888       8 -97.4232       9 -97.6371      10 -97.6878
      11 -97.6068      12 -98.2282      13 -97.1763      14 -96.9797      15 -96.9391
      16 -97.6340      17 -96.9852      18 -97.4025      19 -97.9087      20 -98.4525
      21 -98.1868      22 -98.1896      23 -97.8827      24 -97.5687      25 -97.3313
      26 -97.0895      27 -97.0956      28 -97.2025      29 -97.3153      30 -98.3752
      31 -98.6179      32 -97.3480      33 -97.1812      34 -97.1625      35 -97.5273
      36 -98.1349      37 -97.1016      38 -96.9342      39 -96.9681      40 -97.5972
      41 -97.0573      42 -97.4146      43 -97.8576      44 -98.3349      45 -97.8816
      46 -98.0570      47 -97.9567      48 -97.0977      49 -15.0892      50 -43.6995
      51 -42.9327      52 -43.3645      53 -43.4776      54 -43.6110      55 -43.3966
      56 -43.5966      57 -42.9455      58 -43.2081      59 -43.3379      60 -43.2916
      61 -43.1314      62 -54.4701      63 -54.4185      64 -54.6093      65 -54.4996
      66 -54.6229      67 -54.5583      68 -54.5386      69 -54.4033      70 -54.5903
      71 -54.5002      72 -54.6871      73 -54.4328      74 -43.7903      75 -76.5745
      76 -76.6094      77 -76.9795      78 -76.5900      79 -76.3689      80 -76.5480
      81 -76.7998      82 -76.5842      83 -93.5212      84 -93.4555
```

The point-charge model gives +0.246 eV for the images. Beyond 6.78 Å the 37 far atoms' potentials differ from the model's by −0.071 V, with a scatter of 0.021 V. So E_corr = 0.246 − (+1)(−0.071) = +0.317 eV.

E_defect − E_perfect = −1344.8019 − (−1320.6135) = −24.188 eV.

With the second sampling of k the same atoms gave this.

```
   1 F= -.13448036E+04 E0= -.13448036E+04  d E =-.317167E-42
```

There the difference is −1344.8036 − (−1320.6149) = −24.189 eV. The error bar is √(0.000² + 0.021² + 0.001²), which is rounded to 0.02 eV.

Against the pure elements, with E_F = 0, E_f = −24.188 + (0.317) + (−5.709) − (−26.196) + (+1)(−0.590) = −3.97 ± 0.02 eV. It becomes −3.97 + (−3.93) − (−7.50) = −0.41 eV when fixed by the rival phases.

##### Charge 0

VASP printed this energy after each step of the relaxation, in eV, and then these last iterations.

```
   1 F= -.13408879E+04 E0= -.13408879E+04  d E =-.303979E-04  mag=     1.0012
   1 F= -.13411128E+04 E0= -.13411128E+04  d E =-.134111E+04  mag=     1.0000
   2 F= -.13413179E+04 E0= -.13413179E+04  d E =-.134132E+04  mag=     1.0000
   3 F= -.13413957E+04 E0= -.13413957E+04  d E =-.134140E+04  mag=     1.0000
   4 F= -.13415332E+04 E0= -.13415332E+04  d E =-.134153E+04  mag=     1.0000
   5 F= -.13417312E+04 E0= -.13417312E+04  d E =-.134173E+04  mag=     1.0000
   6 F= -.13417655E+04 E0= -.13417655E+04  d E =-.134177E+04  mag=     1.0000
   7 F= -.13417640E+04 E0= -.13417640E+04  d E =-.134176E+04  mag=     1.0000
   8 F= -.13417475E+04 E0= -.13417475E+04  d E =-.134175E+04  mag=     1.0000
   9 F= -.13419868E+04 E0= -.13419868E+04  d E =-.134199E+04  mag=     1.0000
  10 F= -.13420217E+04 E0= -.13420217E+04  d E =-.134202E+04  mag=     1.0000
  11 F= -.13420527E+04 E0= -.13420527E+04  d E =-.134205E+04  mag=     1.0000
  12 F= -.13420788E+04 E0= -.13420788E+04  d E =-.134208E+04  mag=     1.0000
  13 F= -.13421038E+04 E0= -.13421038E+04  d E =-.134210E+04  mag=     1.0000
  14 F= -.13421412E+04 E0= -.13421412E+04  d E =-.134214E+04  mag=     1.0000
  15 F= -.13421655E+04 E0= -.13421655E+04  d E =-.134217E+04  mag=     1.0000
  16 F= -.13421828E+04 E0= -.13421828E+04  d E =-.134218E+04  mag=     1.0000
  17 F= -.13421980E+04 E0= -.13421980E+04  d E =-.134220E+04  mag=     1.0000
  18 F= -.13422058E+04 E0= -.13422058E+04  d E =-.134221E+04  mag=     1.0000
  19 F= -.13422109E+04 E0= -.13422109E+04  d E =-.134221E+04  mag=     1.0000
  20 F= -.13422138E+04 E0= -.13422138E+04  d E =-.134221E+04  mag=     1.0000
  21 F= -.13422200E+04 E0= -.13422200E+04  d E =-.134222E+04  mag=     1.0000
  22 F= -.13422218E+04 E0= -.13422218E+04  d E =-.134222E+04  mag=     1.0000
  23 F= -.13422230E+04 E0= -.13422230E+04  d E =-.134222E+04  mag=     1.0000
  24 F= -.13422243E+04 E0= -.13422243E+04  d E =-.134222E+04  mag=     1.0000
   1 F= -.13422255E+04 E0= -.13422255E+04  d E =-.159725E-14  mag=     1.0000

       N       E                     dE             d eps       ncg     rms          rms(c)
...
DAV:   4    -0.134222883198E+04    0.22876E-02   -0.89580E-02  1800   0.662E-01    0.574E-01
DAV:   5    -0.134222813440E+04    0.69757E-03   -0.11550E-02  1740   0.260E-01    0.372E-01
DAV:   6    -0.134222695886E+04    0.11755E-02   -0.12447E-03  1875   0.194E-01    0.178E-01
DAV:   7    -0.134222575144E+04    0.12074E-02   -0.18593E-03  1995   0.242E-01    0.108E-01
DAV:   8    -0.134222550017E+04    0.25127E-03   -0.19384E-03  1815   0.122E-01    0.114E-01
DAV:   9    -0.134222554448E+04   -0.44312E-04   -0.13072E-03  1485   0.737E-02
   1 F= -.13422255E+04 E0= -.13422255E+04  d E =-.159725E-14  mag=     1.0000

  free  energy   TOTEN  =     -1342.22554448 eV
  energy  without entropy=    -1342.22554448  energy(sigma->0) =    -1342.22554448
```

It has 1 electron more than the nominal charges would give. It started from PET-MAD's structure, with the bonds round one or two ions bent to hold the extra charge, slightly shaken. In 26 steps F fell by 1.34 eV, E0 ended at −1342.2255 eV, and the largest force ended at 0.026 eV/Å. The cell's moment is 1.00 μB. The relaxation and the second sampling of k took 42 min of wall time on 60 CPU cores.

Its atoms are Cl 1 to 48, K 49, Zn 50 to 61, Cs 62 to 73, Ba 74, Au 75 to 82 and Tl 83 to 84. These are the relaxed atoms nearest to the defect, and any others that moved far or hold much spin, with the moments that VASP found in their spheres.

| Atom | From the defect (Å) | Offset x, y, z (Å) | Moved (Å) | Moment (μB) |
|---|---|---|---|---|
| Ba74 (the defect's) | 0.00 | 0.00 0.00 0.00 | 0.07 | 0.00 |
| Cl21 | 3.05 | 0.17 2.32 −1.97 | 0.39 | 0.00 |
| Cl1 | 3.11 | 2.92 1.05 −0.10 | 0.11 | 0.00 |
| Cl10 | 3.11 | 1.79 −2.38 0.92 | 0.09 | 0.00 |
| Cl9 | 3.12 | −1.63 −1.73 2.02 | 0.10 | 0.00 |
| Cl24 | 3.12 | −1.49 −1.99 −1.88 | 0.02 | 0.00 |
| Cl3 | 3.14 | −2.78 1.42 −0.23 | 0.24 | 0.00 |
| Cl7 | 3.26 | 0.40 2.01 2.54 | 0.12 | 0.00 |
| Zn54 | 3.76 | −0.05 −3.31 1.79 | 0.11 | 0.00 |
| Zn55 | 3.83 | −2.07 2.32 −2.24 | 0.15 | 0.00 |
| Au77 | 4.00 | 0.97 0.21 3.87 | 0.12 | 0.00 |
| Au75 | 4.41 | 3.80 0.95 2.02 | 0.13 | 0.00 |
| Cl14 | 4.51 | 1.90 −2.73 −3.06 | 0.08 | 0.00 |
| Zn52 | 4.66 | −2.32 −3.90 −1.03 | 0.07 | 0.00 |
| Cl20 | 4.85 | 1.66 0.65 −4.51 | 0.31 | 0.05 |
| Cl47 | 5.88 | −3.11 4.35 −2.45 | 0.37 | 0.00 |
| Zn53 | 6.17 | 1.31 2.89 −5.29 | 0.85 | 0.07 |
| Cl41 | 6.44 | −0.41 4.19 −4.87 | 0.66 | 0.03 |
| Cl42 | 6.79 | −2.91 −3.89 4.74 | 0.83 | 0.12 |
| Au76 | 8.29 | 1.86 2.53 −7.67 | 0.69 | 0.30 |

VASP's levels round the last filled one were these, in eV.

```
 spin component 1
 k-point     1 :       0.2300   -0.2300    0.2500
  band No.  band energies     occupation
    355      -0.3430      1.00000
    356      -0.3019      1.00000
    357      -0.2498      1.00000
    358      -0.1378      1.00000
    359      -0.0143      1.00000
    360       1.4804      1.00000
    361       3.6950      0.00000
    362       3.9273      0.00000
    363       4.0163      0.00000
    364       4.1748      0.00000
    365       4.2481      0.00000
    366       4.3685      0.00000
 spin component 2
 k-point     1 :       0.2300   -0.2300    0.2500
  band No.  band energies     occupation
    354      -0.4012      1.00000
    355      -0.3420      1.00000
    356      -0.2952      1.00000
    357      -0.2232      1.00000
    358      -0.0165      1.00000
    359       0.0903      1.00000
    360       2.1976      0.00000
    361       3.7056      0.00000
    362       3.9314      0.00000
    363       4.0345      0.00000
    364       4.2078      0.00000
    365       4.2754      0.00000
```

The mean potential at the atoms differs from the perfect cell's so that −0.102 eV is added to each, and the perfect cell's highest filled level, −0.091 eV, is taken away. The shares are from VASP's projections on the atoms.

| Spin | Band | Level (eV) | Filling | Atoms spanned | Largest shares |
|---|---|---|---|---|---|
| up | 360 | 1.47 | 1.00 | 4.7 | Au76 39%, Au78 14%, Cl42 13% |
| up | 361 | 3.68 | 0.00 | 13.3 | Au80 21%, Au82 8%, Au81 8% |
| down | 359 | 0.08 | 1.00 | 3.1 | Au76 48%, Au78 29%, Cl42 8% |
| down | 360 | 2.19 | 0.00 | 4.2 | Au76 43%, Cl42 15%, Au78 10% |

The extra carrier sits on Au76, 8.3 Å away, so this state is a polaron at a distance from the defect, and a nearer ion might bind it more strongly.

E_defect − E_perfect = −1342.2255 − (−1320.6135) = −21.612 eV.

With the second sampling of k the same atoms gave this.

```
   1 F= -.13422260E+04 E0= -.13422260E+04  d E =-.782089E-17  mag=     1.0000
```

There the difference is −1342.2260 − (−1320.6149) = −21.611 eV. The error bar is √(0.001² + 0.001²), which is rounded to 0.01 eV.

Against the pure elements, with E_F = 0, E_f = −21.612 + (−5.709) − (−26.196) = −1.12 ± 0.01 eV. It becomes −1.12 + (−3.93) − (−7.50) = 2.44 eV when fixed by the rival phases.

##### Charge −1

VASP printed this energy after each step of the relaxation, in eV, and then these last iterations.

```
   1 F= -.13396249E+04 E0= -.13396249E+04  d E =-.566433E-22
   1 F= -.13402159E+04 E0= -.13402159E+04  d E =-.134022E+04
   2 F= -.13403798E+04 E0= -.13403798E+04  d E =-.134038E+04
   3 F= -.13404486E+04 E0= -.13404486E+04  d E =-.134045E+04
   4 F= -.13405068E+04 E0= -.13405068E+04  d E =-.134051E+04
   5 F= -.13405569E+04 E0= -.13405569E+04  d E =-.134056E+04
   6 F= -.13405794E+04 E0= -.13405794E+04  d E =-.134058E+04
   7 F= -.13406059E+04 E0= -.13406059E+04  d E =-.134061E+04
   8 F= -.13406168E+04 E0= -.13406168E+04  d E =-.134062E+04
   9 F= -.13406278E+04 E0= -.13406278E+04  d E =-.134063E+04
  10 F= -.13406346E+04 E0= -.13406346E+04  d E =-.134063E+04
  11 F= -.13406399E+04 E0= -.13406399E+04  d E =-.134064E+04
  12 F= -.13406435E+04 E0= -.13406435E+04  d E =-.134064E+04
  13 F= -.13406483E+04 E0= -.13406483E+04  d E =-.134065E+04
  14 F= -.13406473E+04 E0= -.13406473E+04  d E =-.134065E+04
  15 F= -.13406541E+04 E0= -.13406541E+04  d E =-.134065E+04
  16 F= -.13406576E+04 E0= -.13406576E+04  d E =-.134066E+04
  17 F= -.13406638E+04 E0= -.13406638E+04  d E =-.134066E+04
  18 F= -.13406645E+04 E0= -.13406645E+04  d E =-.134066E+04
  19 F= -.13406693E+04 E0= -.13406693E+04  d E =-.134067E+04
  20 F= -.13406741E+04 E0= -.13406741E+04  d E =-.134067E+04
  21 F= -.13406839E+04 E0= -.13406839E+04  d E =-.134068E+04
  22 F= -.13406802E+04 E0= -.13406802E+04  d E =-.134068E+04
  23 F= -.13407125E+04 E0= -.13407125E+04  d E =-.134071E+04
  24 F= -.13407261E+04 E0= -.13407261E+04  d E =-.134073E+04
  25 F= -.13407324E+04 E0= -.13407324E+04  d E =-.134073E+04
  26 F= -.13407372E+04 E0= -.13407372E+04  d E =-.134074E+04
  27 F= -.13407411E+04 E0= -.13407411E+04  d E =-.134074E+04
  28 F= -.13407439E+04 E0= -.13407439E+04  d E =-.134074E+04
  29 F= -.13407460E+04 E0= -.13407460E+04  d E =-.134075E+04
   1 F= -.13407475E+04 E0= -.13407475E+04  d E =-.193133E-35
   1 F= -.13407395E+04 E0= -.13407395E+04  d E =-.648728E-41
   1 F= -.13407490E+04 E0= -.13407490E+04  d E =-.345471E-36
   1 F= -.13407424E+04 E0= -.13407424E+04  d E =-.206634E-31
   1 F= -.13407506E+04 E0= -.13407506E+04  d E =-.109215E-32
   1 F= -.13407194E+04 E0= -.13407194E+04  d E =-.882973E-12
   1 F= -.13407499E+04 E0= -.13407499E+04  d E =-.794994E-36

       N       E                     dE             d eps       ncg     rms          rms(c)
...
DAV:   8    -0.134075517320E+04    0.19059E-01   -0.63992E-02   936   0.893E-01    0.641E-01
DAV:   9    -0.134075455960E+04    0.61360E-03   -0.49557E-02   952   0.619E-01    0.351E-01
DAV:  10    -0.134075046637E+04    0.40932E-02   -0.89301E-03  1144   0.817E-01    0.237E-01
DAV:  11    -0.134075001127E+04    0.45510E-03   -0.12056E-02  1048   0.424E-01    0.214E-01
DAV:  12    -0.134075008316E+04   -0.71894E-04   -0.51678E-03   800   0.207E-01    0.162E-01
DAV:  13    -0.134074994981E+04    0.13335E-03   -0.11686E-03   696   0.653E-02
   1 F= -.13407499E+04 E0= -.13407499E+04  d E =-.794994E-36

  free  energy   TOTEN  =     -1340.74994981 eV
  energy  without entropy=    -1340.74994981  energy(sigma->0) =    -1340.74994981
```

It has 2 electrons more than the nominal charges would give. It started from the neutral state's atoms. In 37 steps F fell by 1.12 eV, E0 ended at −1340.7499 eV, and the largest force ended at 0.054 eV/Å. Its electrons are even in number, and this run had no unpaired spins. The relaxation and the second sampling of k took 85 min of wall time on 16 CPU cores.

Its atoms are Cl 1 to 48, K 49, Zn 50 to 61, Cs 62 to 73, Ba 74, Au 75 to 82 and Tl 83 to 84. These are the relaxed atoms nearest to the defect, and any others that moved far.

| Atom | From the defect (Å) | Offset x, y, z (Å) | Moved (Å) |
|---|---|---|---|
| Ba74 (the defect's) | 0.00 | 0.00 0.00 0.00 | 0.15 |
| Cl9 | 3.03 | −1.76 −1.21 2.15 | 0.49 |
| Cl21 | 3.06 | 0.12 2.46 −1.82 | 0.31 |
| Cl10 | 3.07 | 1.40 −2.39 1.34 | 0.42 |
| Cl24 | 3.10 | −1.57 −2.04 −1.72 | 0.11 |
| Cl1 | 3.10 | 2.93 1.02 0.04 | 0.18 |
| Cl3 | 3.17 | −2.78 1.52 −0.04 | 0.18 |
| Cl7 | 3.33 | 0.45 2.12 2.53 | 0.32 |
| Zn55 | 3.84 | −2.12 2.50 −2.01 | 0.19 |
| Zn54 | 4.05 | −0.56 −3.20 2.42 | 0.62 |
| Au77 | 4.12 | 0.95 0.39 3.99 | 0.28 |
| Cl14 | 4.24 | 1.86 −2.55 −2.84 | 0.11 |
| Au75 | 4.35 | 3.65 0.83 2.22 | 0.30 |
| Zn52 | 4.62 | −2.48 −3.84 −0.69 | 0.21 |
| Cl22 | 4.99 | −0.96 −4.84 0.72 | 0.39 |
| Cs64 | 5.20 | −2.69 3.22 3.07 | 0.42 |
| Cl46 | 5.22 | −1.03 5.08 0.61 | 0.48 |
| Cs66 | 5.26 | 4.62 −0.54 −2.45 | 0.59 |
| Cs67 | 5.49 | −1.03 −1.52 −5.18 | 0.38 |
| Cl4 | 5.77 | 4.99 −2.90 0.27 | 0.77 |
| Cl11 | 5.80 | 1.25 −1.26 5.52 | 0.38 |
| Cs63 | 5.94 | 3.94 −2.49 3.68 | 0.38 |
| Cl47 | 5.97 | −3.23 4.50 −2.21 | 0.45 |
| Cl42 | 5.99 | −2.32 −3.82 3.99 | 1.93 |

VASP's levels round the last filled one were these, in eV.

```
 k-point     1 :       0.2300   -0.2300    0.2500
  band No.  band energies     occupation
    355      -0.3658      2.00000
    356      -0.2984      2.00000
    357      -0.2631      2.00000
    358      -0.2238      2.00000
    359      -0.1079      2.00000
    360       1.0845      2.00000
    361       3.6313      0.00000
    362       3.8953      0.00000
    363       3.9790      0.00000
    364       4.0851      0.00000
    365       4.2169      0.00000
    366       4.3198      0.00000
```

The mean potential at the atoms differs from the perfect cell's so that −0.123 eV is added to each, and the perfect cell's highest filled level, −0.091 eV, is taken away. The shares are from VASP's projections on the atoms.

| Band | Level (eV) | Filling | Atoms spanned | Largest shares |
|---|---|---|---|---|
| 360 | 1.05 | 1.00 | 4.3 | Au76 38%, Au78 27%, Zn53 9% |
| 361 | 3.60 | 0.00 | 10.8 | Au80 23%, Au82 12%, Cl18 8% |

VASP's potentials at the atoms were these, in eV.

```
       1 -97.8323       2 -97.0889       3 -97.2460       4 -97.0835       5 -97.4894
       6 -97.0730       7 -98.6706       8 -97.3815       9 -97.2736      10 -97.2005
      11 -97.6474      12 -97.7421      13 -97.0639      14 -97.1799      15 -97.0773
      16 -97.6989      17 -97.1252      18 -97.6066      19 -97.3526      20 -97.7135
      21 -97.2370      22 -98.1078      23 -97.9488      24 -97.5763      25 -97.4484
      26 -97.2647      27 -97.2808      28 -97.1725      29 -97.4575      30 -98.4444
      31 -98.7689      32 -97.4741      33 -97.3771      34 -97.3475      35 -97.7410
      36 -98.1231      37 -97.3351      38 -96.9229      39 -97.0361      40 -97.6423
      41 -96.6741      42 -97.2107      43 -98.0583      44 -98.5116      45 -98.0856
      46 -98.1021      47 -97.8729      48 -97.1859      49 -15.3875      50 -43.4601
      51 -43.1492      52 -43.4114      53 -42.4587      54 -43.3822      55 -43.1035
      56 -43.6616      57 -42.8611      58 -43.2412      59 -43.5271      60 -43.4273
      61 -43.3266      62 -54.6249      63 -54.5247      64 -54.6725      65 -54.5523
      66 -54.6702      67 -54.5907      68 -54.5923      69 -54.4403      70 -54.7268
      71 -54.6276      72 -54.6089      73 -54.5970      74 -43.3974      75 -76.6957
      76 -75.6272      77 -76.8894      78 -76.4229      79 -76.4531      80 -76.8365
      81 -76.9111      82 -76.7935      83 -93.4971      84 -93.6210
```

The point-charge model gives +0.246 eV for the images. Beyond 6.78 Å the 39 far atoms' potentials differ from the model's by −0.190 V, with a scatter of 0.284 V. So E_corr = 0.246 − (−1)(−0.190) = +0.056 eV.

E_defect − E_perfect = −1340.7499 − (−1320.6135) = −20.136 eV.

With the second sampling of k the same atoms gave this.

```
   1 F= -.13407508E+04 E0= -.13407508E+04  d E =-.150155E-33
```

There the difference is −1340.7508 − (−1320.6149) = −20.136 eV. The error bar is √(0.001² + 0.284² + 0.002²), which is rounded to 0.29 eV.

Against the pure elements, with E_F = 0, E_f = −20.136 + (0.056) + (−5.709) − (−26.196) + (−1)(−0.590) = 1.00 ± 0.29 eV. It becomes 1.00 + (−3.93) − (−7.50) = 4.56 eV when fixed by the rival phases.

##### Charge −1, another start, with two parallel spins

VASP printed this energy after each step of the relaxation, in eV, and then these last iterations.

```
   1 F= -.13384613E+04 E0= -.13384613E+04  d E =-.473300E-11  mag=     2.0000
   1 F= -.13386646E+04 E0= -.13386646E+04  d E =-.133866E+04  mag=     2.0000
   2 F= -.13388782E+04 E0= -.13388782E+04  d E =-.133888E+04  mag=     2.0000
   3 F= -.13389002E+04 E0= -.13389002E+04  d E =-.133890E+04  mag=     2.0000
   4 F= -.13390785E+04 E0= -.13390785E+04  d E =-.133908E+04  mag=     2.0000
   5 F= -.13392051E+04 E0= -.13392051E+04  d E =-.133921E+04  mag=     2.0000
   6 F= -.13392829E+04 E0= -.13392829E+04  d E =-.133928E+04  mag=     2.0000
   7 F= -.13393366E+04 E0= -.13393366E+04  d E =-.133934E+04  mag=     2.0000
   8 F= -.13393786E+04 E0= -.13393786E+04  d E =-.133938E+04  mag=     2.0000
   9 F= -.13394028E+04 E0= -.13394028E+04  d E =-.133940E+04  mag=     2.0000
  10 F= -.13394164E+04 E0= -.13394164E+04  d E =-.133942E+04  mag=     2.0000
  11 F= -.13394292E+04 E0= -.13394292E+04  d E =-.133943E+04  mag=     2.0000
  12 F= -.13394404E+04 E0= -.13394404E+04  d E =-.133944E+04  mag=     2.0000
  13 F= -.13394489E+04 E0= -.13394489E+04  d E =-.133945E+04  mag=     2.0000
  14 F= -.13394587E+04 E0= -.13394587E+04  d E =-.133946E+04  mag=     2.0000
  15 F= -.13394682E+04 E0= -.13394682E+04  d E =-.133947E+04  mag=     2.0000
  16 F= -.13394682E+04 E0= -.13394682E+04  d E =-.133947E+04  mag=     2.0000
  17 F= -.13394800E+04 E0= -.13394800E+04  d E =-.133948E+04  mag=     2.0000
  18 F= -.13394825E+04 E0= -.13394825E+04  d E =-.133948E+04  mag=     2.0000
  19 F= -.13394880E+04 E0= -.13394880E+04  d E =-.133949E+04  mag=     2.0000
  20 F= -.13394908E+04 E0= -.13394908E+04  d E =-.133949E+04  mag=     2.0000
   1 F= -.13394929E+04 E0= -.13394929E+04  d E =-.512370E-14  mag=     2.0000
   1 F= -.13394454E+04 E0= -.13394454E+04  d E =-.206734E-30  mag=     2.0000
   1 F= -.13394954E+04 E0= -.13394954E+04  d E =-.173969E-17  mag=     2.0000

       N       E                     dE             d eps       ncg     rms          rms(c)
...
DAV:   8    -0.133950765130E+04    0.78470E-02   -0.46220E-02  1624   0.591E-01    0.673E-01
DAV:   9    -0.133950394856E+04    0.37027E-02   -0.30811E-02  2128   0.524E-01    0.343E-01
DAV:  10    -0.133949848119E+04    0.54674E-02   -0.52569E-03  2160   0.489E-01    0.171E-01
DAV:  11    -0.133949545863E+04    0.30226E-02   -0.88849E-03  2064   0.434E-01    0.163E-01
DAV:  12    -0.133949538591E+04    0.72714E-04   -0.10240E-02  1768   0.233E-01    0.121E-01
DAV:  13    -0.133949536736E+04    0.18559E-04   -0.15069E-03  1488   0.132E-01
   1 F= -.13394954E+04 E0= -.13394954E+04  d E =-.173969E-17  mag=     2.0000

  free  energy   TOTEN  =     -1339.49536736 eV
  energy  without entropy=    -1339.49536736  energy(sigma->0) =    -1339.49536736
```

It has 2 electrons more than the nominal charges would give. It started from the neutral state's atoms. In 24 steps F fell by 1.03 eV, E0 ended at −1339.4954 eV, and the largest force ended at 0.067 eV/Å. The cell's moment was held at 2.00 μB. The relaxation and the second sampling of k took 87 min of wall time on 16 CPU cores.

Its atoms are Cl 1 to 48, K 49, Zn 50 to 61, Cs 62 to 73, Ba 74, Au 75 to 82 and Tl 83 to 84. These are the relaxed atoms nearest to the defect, and any others that moved far or hold much spin, with the moments that VASP found in their spheres.

| Atom | From the defect (Å) | Offset x, y, z (Å) | Moved (Å) | Moment (μB) |
|---|---|---|---|---|
| Ba74 (the defect's) | 0.00 | 0.00 0.00 0.00 | 0.09 | 0.00 |
| Cl21 | 3.05 | 0.12 2.42 −1.86 | 0.36 | 0.00 |
| Cl9 | 3.08 | −1.59 −1.63 2.08 | 0.19 | 0.00 |
| Cl1 | 3.09 | 2.91 1.04 −0.08 | 0.15 | 0.00 |
| Cl24 | 3.11 | −1.54 −2.03 −1.79 | 0.09 | 0.00 |
| Cl10 | 3.12 | 1.75 −2.39 0.98 | 0.19 | 0.00 |
| Cl3 | 3.14 | −2.79 1.44 −0.10 | 0.24 | 0.00 |
| Cl7 | 3.32 | 0.43 2.06 2.56 | 0.21 | 0.00 |
| Zn54 | 3.81 | −0.10 −3.30 1.89 | 0.15 | 0.00 |
| Zn55 | 3.82 | −2.12 2.38 −2.10 | 0.17 | 0.00 |
| Au77 | 4.06 | 0.89 0.28 3.95 | 0.22 | 0.00 |
| Cl14 | 4.35 | 1.92 −2.59 −2.92 | 0.08 | 0.00 |
| Au75 | 4.37 | 3.78 0.86 2.03 | 0.19 | 0.00 |
| Zn52 | 4.67 | −2.39 −3.91 −0.89 | 0.16 | 0.00 |
| Cl11 | 5.71 | 1.18 −1.44 5.40 | 0.33 | 0.00 |
| Cl47 | 5.90 | −3.15 4.41 −2.33 | 0.39 | 0.00 |
| Cs63 | 5.91 | 3.92 −2.47 3.68 | 0.43 | 0.00 |
| Zn53 | 6.13 | 1.30 2.92 −5.23 | 0.93 | 0.09 |
| Cl41 | 6.42 | −0.43 4.20 −4.84 | 0.56 | 0.02 |
| Cl42 | 6.47 | −2.86 −3.68 4.50 | 1.23 | 0.09 |
| Au78 | 6.85 | 3.02 0.47 −6.13 | 0.26 | 0.17 |
| Cs69 | 7.20 | −5.75 −2.43 3.58 | 0.55 | 0.00 |
| Cl17 | 7.48 | −0.55 −5.39 −5.16 | 0.37 | 0.04 |
| Cs70 | 7.63 | −2.83 −6.55 2.69 | 0.30 | 0.00 |
| Au76 | 8.30 | 2.44 2.78 −7.43 | 1.30 | 0.21 |
| Cl18 | 8.34 | −2.87 5.92 5.13 | 0.70 | 0.11 |
| Au80 | 9.02 | −4.54 4.54 6.33 | 0.82 | 0.29 |

VASP's levels round the last filled one were these, in eV.

```
 spin component 1
 k-point     1 :       0.2300   -0.2300    0.2500
  band No.  band energies     occupation
    356      -0.3852      1.00000
    357      -0.2849      1.00000
    358      -0.2155      1.00000
    359      -0.0798      1.00000
    360       1.1737      1.00000
    361       1.5859      1.00000
    362       3.8284      0.00000
    363       3.9483      0.00000
    364       4.0661      0.00000
    365       4.1834      0.00000
    366       4.2751      0.00000
    367       4.3918      0.00000
 spin component 2
 k-point     1 :       0.2300   -0.2300    0.2500
  band No.  band energies     occupation
    354      -0.3852      1.00000
    355      -0.3568      1.00000
    356      -0.3350      1.00000
    357      -0.2315      1.00000
    358      -0.1973      1.00000
    359       0.1641      1.00000
    360       1.8195      0.00000
    361       2.2793      0.00000
    362       3.8428      0.00000
    363       3.9959      0.00000
    364       4.1396      0.00000
    365       4.2464      0.00000
```

The mean potential at the atoms differs from the perfect cell's so that −0.122 eV is added to each, and the perfect cell's highest filled level, −0.091 eV, is taken away. The shares are from VASP's projections on the atoms.

| Spin | Band | Level (eV) | Filling | Atoms spanned | Largest shares |
|---|---|---|---|---|---|
| up | 360 | 1.14 | 1.00 | 5.2 | Au76 31%, Au78 25%, Zn53 10% |
| up | 361 | 1.56 | 1.00 | 4.7 | Au80 40%, Au82 14%, Cl18 11% |
| up | 362 | 3.80 | 0.00 | 7.5 | Au77 30%, Cl7 12%, Au75 11% |
| down | 359 | 0.13 | 1.00 | 2.8 | Au80 52%, Au82 26%, Cl18 9% |
| down | 360 | 1.79 | 0.00 | 5.1 | Au76 32%, Au78 24%, Zn53 11% |
| down | 361 | 2.25 | 0.00 | 4.3 | Au80 43%, Cl18 13%, Au82 11% |

An extra carrier sits on Au80, 9.0 Å away, so this state is a polaron at a distance from the defect, and a nearer ion might bind it more strongly.

VASP's potentials at the atoms were these, in eV.

```
       1 -97.9490       2 -97.1383       3 -97.4028       4 -97.1158       5 -97.5171
       6 -97.1462       7 -98.8167       8 -97.4332       9 -97.6618      10 -97.6930
      11 -97.7692      12 -98.0943      13 -97.2009      14 -97.0067      15 -97.0626
      16 -97.6080      17 -96.8194      18 -97.0925      19 -97.7695      20 -98.2531
      21 -97.3759      22 -98.3170      23 -97.9021      24 -97.6433      25 -97.4489
      26 -97.0933      27 -97.1239      28 -97.1937      29 -97.5025      30 -97.2018
      31 -98.6160      32 -97.4031      33 -97.2659      34 -97.3050      35 -97.6876
      36 -98.0624      37 -97.1056      38 -96.9945      39 -97.1089      40 -97.6971
      41 -96.8944      42 -97.3373      43 -97.7804      44 -98.1762      45 -97.3651
      46 -98.1138      47 -97.9453      48 -97.2201      49 -15.2070      50 -43.4818
      51 -42.9823      52 -43.4457      53 -43.0721      54 -43.6551      55 -43.2092
      56 -43.4171      57 -43.0130      58 -43.2757      59 -43.1257      60 -43.3867
      61 -43.0755      62 -54.5684      63 -54.5609      64 -54.7177      65 -54.4776
      66 -54.6591      67 -54.6033      68 -54.6367      69 -54.5222      70 -54.7427
      71 -54.5961      72 -54.7076      73 -54.5234      74 -43.6279      75 -76.6856
      76 -76.4477      77 -77.0287      78 -77.1325      79 -76.4753      80 -76.0467
      81 -76.8963      82 -76.7621      83 -93.4488      84 -93.3923
```

The point-charge model gives +0.246 eV for the images. Beyond 6.78 Å the 38 far atoms' potentials differ from the model's by −0.312 V, with a scatter of 0.331 V. So E_corr = 0.246 − (−1)(−0.312) = −0.066 eV.

E_defect − E_perfect = −1339.4954 − (−1320.6135) = −18.882 eV.

With the second sampling of k the same atoms gave this.

```
   1 F= -.13394975E+04 E0= -.13394975E+04  d E =-.212346E-11  mag=     1.9999
```

There the difference is −1339.4975 − (−1320.6149) = −18.883 eV. The error bar is √(0.001² + 0.331² + 0.002²), which is rounded to 0.33 eV.

Against the pure elements, with E_F = 0, E_f = −18.882 + (−0.066) + (−5.709) − (−26.196) + (−1)(−0.590) = 2.13 ± 0.33 eV. It becomes 2.13 + (−3.93) − (−7.50) = 5.69 eV when fixed by the rival phases. The first start shown for this charge has a formation energy lower by 1.133 eV, and that one counts.

##### Its transition levels

Its lowest states cross where E_F = (1.00 − (−3.97))/2 = 2.49 eV, from +1 to −1.

#### The S-on-Cl substitute, on site Cl20

##### Charge +1, started with one Tl oxidised by two

VASP printed this energy after each step of the relaxation, in eV, and then these last iterations.

```
   1 F= -.13195702E+04 E0= -.13195637E+04  d E =-.128636E-01
   1 F= -.13206416E+04 E0= -.13206350E+04  d E =-.132064E+04
   2 F= -.13208141E+04 E0= -.13208128E+04  d E =-.132081E+04
   3 F= -.13208582E+04 E0= -.13208571E+04  d E =-.132086E+04
   4 F= -.13208975E+04 E0= -.13208910E+04  d E =-.132090E+04
   5 F= -.13209127E+04 E0= -.13209097E+04  d E =-.132091E+04
   6 F= -.13209697E+04 E0= -.13209697E+04  d E =-.132097E+04
   7 F= -.13209869E+04 E0= -.13209858E+04  d E =-.132099E+04
   8 F= -.13209662E+04 E0= -.13209662E+04  d E =-.132097E+04
   9 F= -.13210203E+04 E0= -.13210203E+04  d E =-.132102E+04
  10 F= -.13210851E+04 E0= -.13210851E+04  d E =-.132109E+04
  11 F= -.13211458E+04 E0= -.13211458E+04  d E =-.132115E+04
  12 F= -.13211900E+04 E0= -.13211900E+04  d E =-.132119E+04
  13 F= -.13212306E+04 E0= -.13212306E+04  d E =-.132123E+04
  14 F= -.13212388E+04 E0= -.13212388E+04  d E =-.132124E+04
  15 F= -.13212520E+04 E0= -.13212520E+04  d E =-.132125E+04
  16 F= -.13212549E+04 E0= -.13212549E+04  d E =-.132125E+04
  17 F= -.13212583E+04 E0= -.13212583E+04  d E =-.132126E+04
  18 F= -.13212601E+04 E0= -.13212601E+04  d E =-.132126E+04
   1 F= -.13212621E+04 E0= -.13212621E+04  d E =-.240159E-20
   1 F= -.13212547E+04 E0= -.13212547E+04  d E =-.130035E-23
   1 F= -.13212629E+04 E0= -.13212629E+04  d E =-.143334E-24

       N       E                     dE             d eps       ncg     rms          rms(c)
...
DAV:   7    -0.132126412618E+04    0.81183E-02   -0.22971E-02  1096   0.591E-01    0.272E-01
DAV:   8    -0.132126317432E+04    0.95186E-03   -0.85060E-03   856   0.249E-01    0.278E-01
DAV:   9    -0.132126333283E+04   -0.15851E-03   -0.79199E-03   912   0.182E-01    0.169E-01
DAV:  10    -0.132126312007E+04    0.21276E-03   -0.66767E-04   560   0.197E-01    0.108E-01
DAV:  11    -0.132126292596E+04    0.19411E-03   -0.87323E-04   608   0.114E-01    0.547E-02
DAV:  12    -0.132126292658E+04   -0.61990E-06   -0.53263E-04   544   0.736E-02
   1 F= -.13212629E+04 E0= -.13212629E+04  d E =-.143334E-24

  free  energy   TOTEN  =     -1321.26292658 eV
  energy  without entropy=    -1321.26292658  energy(sigma->0) =    -1321.26292658
```

It has 2 holes more than the nominal charges would give. It started from the atoms of charge 0, with that cation's neighbours drawn in. In 22 steps F fell by 1.69 eV, E0 ended at −1321.2629 eV, and the largest force ended at 0.024 eV/Å. Its electrons are even in number, and this run had no unpaired spins. The relaxation and the second sampling of k took 94 min of wall time on 16 CPU cores.

Its atoms are S 1, Cl 2 to 48, K 49 to 50, Zn 51 to 62, Cs 63 to 74, Au 75 to 82 and Tl 83 to 84. These are the relaxed atoms nearest to the defect, and any others that moved far.

| Atom | From the defect (Å) | Offset x, y, z (Å) | Moved (Å) |
|---|---|---|---|
| S1 (the defect's) | 0.00 | 0.00 0.00 0.00 | 0.50 |
| Au76 | 2.30 | 0.24 1.17 −1.96 | 1.24 |
| Au78 | 2.31 | 2.10 −0.29 −0.93 | 0.71 |
| Zn54 | 2.39 | −0.20 2.25 0.79 | 0.42 |
| Cl15 | 3.53 | 0.36 −2.82 2.09 | 0.23 |
| Cs68 | 3.54 | −2.60 −2.40 −0.17 | 0.35 |
| Cl7 | 3.62 | −2.13 1.15 −2.68 | 0.27 |
| Cl16 | 3.73 | 0.42 −3.28 −1.74 | 0.09 |
| Cl21 | 3.73 | −1.07 2.05 2.93 | 0.27 |
| Zn52 | 3.87 | 1.26 −3.66 0.26 | 0.30 |
| Cl20 | 3.93 | 1.85 3.36 0.84 | 0.30 |
| Cl37 | 3.96 | 3.26 −2.24 0.05 | 1.05 |
| Cl41 | 3.98 | −1.50 3.67 −0.27 | 0.35 |
| Cl3 | 4.14 | −3.95 0.79 0.96 | 0.04 |
| Cl42 | 4.50 | 1.35 2.70 −3.33 | 0.78 |
| Cl40 | 4.57 | 3.84 −0.12 −2.49 | 0.33 |
| Cs67 | 4.85 | 3.32 −1.08 3.37 | 0.46 |
| Zn58 | 5.89 | 1.54 5.68 0.23 | 0.30 |
| Cl39 | 6.36 | 0.60 6.08 −1.75 | 0.44 |

These pairs are much closer than any of their kind in the perfect crystal: Au–Au at 2.58 Å.

VASP's levels round the last filled one were these, in eV.

```
 k-point     1 :       0.2300   -0.2300    0.2500
  band No.  band energies     occupation
    352      -0.4019      2.00000
    353      -0.3740      2.00000
    354      -0.3342      2.00000
    355      -0.2798      2.00000
    356      -0.2049      2.00000
    357      -0.1162      2.00000
    358       0.4230      0.00000
    359       3.5574      0.00000
    360       3.8648      0.00000
    361       3.9285      0.00000
    362       4.0362      0.00000
    363       4.1648      0.00000
```

The mean potential at the atoms differs from the perfect cell's so that +0.023 eV is added to each, and the perfect cell's highest filled level, −0.091 eV, is taken away. The shares are from VASP's projections on the atoms.

| Band | Level (eV) | Filling | Atoms spanned | Largest shares |
|---|---|---|---|---|
| 357 | 0.00 | 1.00 | 5.4 | Au80 34%, Au82 19%, Au79 12% |
| 358 | 0.54 | 0.00 | 5.3 | Au78 27%, Au76 27%, S1 15% |

VASP's potentials at the atoms were these, in eV.

```
       1 -94.4571       2 -97.4247       3 -97.1416       4 -97.0957       5 -97.2133
       6 -97.5804       7 -98.3973       8 -98.6436       9 -97.3605      10 -97.2771
      11 -97.2388      12 -97.6231      13 -98.1876      14 -97.1819      15 -97.2697
      16 -97.2290      17 -97.7386      18 -97.2140      19 -97.5523      20 -97.9959
      21 -98.0249      22 -98.0409      23 -97.8207      24 -97.0746      25 -97.3447
      26 -97.1540      27 -97.2031      28 -97.0617      29 -97.3962      30 -98.4527
      31 -98.7218      32 -97.3958      33 -97.4554      34 -97.2318      35 -97.7331
      36 -98.1563      37 -98.4798      38 -97.0074      39 -96.9956      40 -97.9443
      41 -96.9485      42 -97.5293      43 -98.2825      44 -98.6218      45 -98.0233
      46 -98.1050      47 -97.9460      48 -97.1752      49 -15.1187      50 -15.2116
      51 -43.6446      52 -43.4451      53 -43.1489      54 -43.5089      55 -43.3603
      56 -43.2028      57 -43.6628      58 -43.0067      59 -43.2665      60 -43.6301
      61 -43.4007      62 -43.1955      63 -54.5679      64 -54.5470      65 -54.6219
      66 -54.7872      67 -54.7195      68 -54.5927      69 -54.4468      70 -54.4130
      71 -54.5330      72 -54.7411      73 -54.6620      74 -54.7286      75 -76.5882
      76 -78.6506      77 -76.8877      78 -78.8050      79 -76.4142      80 -76.6741
      81 -77.0241      82 -76.8079      83 -93.5424      84 -93.9192
```

The point-charge model gives +0.246 eV for the images. Beyond 6.78 Å the 41 far atoms' potentials differ from the model's by +0.034 V, with a scatter of 0.070 V. So E_corr = 0.246 − (+1)(0.034) = +0.212 eV.

E_defect − E_perfect = −1321.2629 − (−1320.6135) = −0.649 eV.

With the second sampling of k the same atoms gave this.

```
   1 F= -.13212690E+04 E0= -.13212690E+04  d E =-.337394E-23
```

There the difference is −1321.2690 − (−1320.6149) = −0.654 eV. The error bar is √(0.005² + 0.070² + 0.003²), which is rounded to 0.07 eV.

Against the pure elements, with E_F = 0, E_f = −0.649 + (0.212) + (−5.949) − (−7.876) + (+1)(−0.590) = 0.90 ± 0.07 eV. It becomes 0.90 + (−0.49) − (−0.24) = 0.65 eV when fixed by the rival phases.

##### Charge +1, another start, with two parallel spins

VASP printed this energy after each step of the relaxation, in eV, and then these last iterations.

```
   1 F= -.13206978E+04 E0= -.13206956E+04  d E =-.444148E-02  mag=     2.0000
   1 F= -.13207600E+04 E0= -.13207583E+04  d E =-.132076E+04  mag=     2.0000
   2 F= -.13208005E+04 E0= -.13207990E+04  d E =-.132080E+04  mag=     2.0000
   3 F= -.13208234E+04 E0= -.13208223E+04  d E =-.132082E+04  mag=     2.0000
   4 F= -.13208392E+04 E0= -.13208385E+04  d E =-.132084E+04  mag=     2.0000
   5 F= -.13208539E+04 E0= -.13208535E+04  d E =-.132085E+04  mag=     2.0000
   6 F= -.13208629E+04 E0= -.13208627E+04  d E =-.132086E+04  mag=     2.0000
   7 F= -.13208713E+04 E0= -.13208713E+04  d E =-.132087E+04  mag=     2.0000
   8 F= -.13208770E+04 E0= -.13208770E+04  d E =-.132088E+04  mag=     2.0000
   9 F= -.13208821E+04 E0= -.13208821E+04  d E =-.132088E+04  mag=     2.0000
  10 F= -.13208843E+04 E0= -.13208843E+04  d E =-.132088E+04  mag=     2.0000
  11 F= -.13208856E+04 E0= -.13208856E+04  d E =-.132089E+04  mag=     2.0000
   1 F= -.13208865E+04 E0= -.13208865E+04  d E =-.191893E-07  mag=     2.0000
   1 F= -.13208692E+04 E0= -.13208692E+04  d E =-.949839E-23  mag=     2.0000
   1 F= -.13208872E+04 E0= -.13208872E+04  d E =-.296310E-08  mag=     2.0000

       N       E                     dE             d eps       ncg     rms          rms(c)
...
DAV:   8    -0.132089130809E+04    0.21046E-02   -0.16650E-02  1816   0.316E-01    0.423E-01
DAV:   9    -0.132088998797E+04    0.13201E-02   -0.51405E-03  2016   0.343E-01    0.164E-01
DAV:  10    -0.132088801699E+04    0.19710E-02   -0.22943E-03  1840   0.350E-01    0.953E-02
DAV:  11    -0.132088732985E+04    0.68714E-03   -0.40800E-03  1904   0.205E-01    0.103E-01
DAV:  12    -0.132088727896E+04    0.50888E-04   -0.23805E-03  1752   0.112E-01    0.864E-02
DAV:  13    -0.132088720248E+04    0.76482E-04   -0.14440E-04   848   0.124E-01
   1 F= -.13208872E+04 E0= -.13208872E+04  d E =-.296310E-08  mag=     2.0000

  free  energy   TOTEN  =     -1320.88720248 eV
  energy  without entropy=    -1320.88720248  energy(sigma->0) =    -1320.88720248
```

It started from the neutral state's atoms. In 15 steps F fell by 0.19 eV, E0 ended at −1320.8872 eV, and the largest force ended at 0.028 eV/Å. The cell's moment was held at 2.00 μB. The relaxation and the second sampling of k took 43 min of wall time on 16 CPU cores.

Its atoms are S 1, Cl 2 to 48, K 49 to 50, Zn 51 to 62, Cs 63 to 74, Au 75 to 82 and Tl 83 to 84. These are the relaxed atoms nearest to the defect, and any others that moved far or hold much spin, with the moments that VASP found in their spheres.

| Atom | From the defect (Å) | Offset x, y, z (Å) | Moved (Å) | Moment (μB) |
|---|---|---|---|---|
| S1 (the defect's) | 0.00 | 0.00 0.00 0.00 | 0.37 | 0.18 |
| Au78 | 2.29 | 2.08 −0.21 −0.93 | 0.49 | 0.17 |
| Zn54 | 2.33 | −0.31 2.19 0.73 | 0.20 | 0.00 |
| Au76 | 2.36 | 0.05 1.24 −2.01 | 0.93 | 0.29 |
| Cs68 | 3.58 | −2.48 −2.58 −0.13 | 0.18 | 0.00 |
| Cl7 | 3.61 | −2.39 0.78 −2.59 | 0.21 | 0.10 |
| Cl21 | 3.65 | −1.12 1.87 2.93 | 0.19 | 0.00 |
| Cl15 | 3.83 | 0.42 −3.21 2.05 | 0.07 | 0.01 |
| Cl20 | 3.87 | 1.73 3.35 0.87 | 0.10 | 0.00 |
| Cl16 | 4.03 | 0.44 −3.64 −1.65 | 0.17 | 0.00 |
| Cl41 | 4.03 | −1.66 3.67 −0.20 | 0.21 | 0.01 |
| Cl3 | 4.20 | −4.04 0.53 1.04 | 0.05 | 0.00 |
| Zn52 | 4.34 | 1.44 −4.08 0.28 | 0.08 | 0.00 |
| Cl6 | 4.44 | 0.32 −1.33 −4.23 | 0.31 | 0.00 |
| Cl42 | 4.48 | 1.38 2.81 −3.21 | 0.43 | 0.02 |
| Cl40 | 4.58 | 4.02 −0.38 −2.17 | 0.67 | 0.02 |
| Cl18 | 6.66 | −1.72 −6.38 −0.83 | 0.52 | 0.04 |
| Au82 | 8.05 | −7.94 −0.01 −1.34 | 0.22 | 0.18 |
| Au80 | 8.69 | −0.27 −8.20 −2.87 | 0.26 | 0.32 |
| Cl32 | 9.73 | −1.21 −7.81 −5.67 | 0.44 | 0.06 |

VASP's levels round the last filled one were these, in eV.

```
 spin component 1
 k-point     1 :       0.2300   -0.2300    0.2500
  band No.  band energies     occupation
    353      -0.4553      1.00000
    354      -0.3872      1.00000
    355      -0.3293      1.00000
    356      -0.3157      1.00000
    357      -0.2930      1.00000
    358       0.0136      1.00000
    359       3.2146      0.00000
    360       3.8483      0.00000
    361       3.9151      0.00000
    362       4.0382      0.00000
    363       4.1172      0.00000
    364       4.2218      0.00000
 spin component 2
 k-point     1 :       0.2300   -0.2300    0.2500
  band No.  band energies     occupation
    351      -0.4830      1.00000
    352      -0.4431      1.00000
    353      -0.3657      1.00000
    354      -0.3138      1.00000
    355      -0.3073      1.00000
    356      -0.2525      1.00000
    357      -0.0968      0.00000
    358       0.6736      0.00000
    359       3.3409      0.00000
    360       3.8795      0.00000
    361       3.9346      0.00000
    362       4.0892      0.00000
```

The mean potential at the atoms differs from the perfect cell's so that +0.027 eV is added to each, and the perfect cell's highest filled level, −0.091 eV, is taken away. The shares are from VASP's projections on the atoms.

| Spin | Band | Level (eV) | Filling | Atoms spanned | Largest shares |
|---|---|---|---|---|---|
| up | 358 | 0.13 | 1.00 | 4.9 | Au76 34%, Au78 22%, S1 17% |
| up | 359 | 3.33 | 0.00 | 6.3 | Au80 30%, Au82 20%, Cl19 11% |
| down | 356 | −0.13 | 1.00 | 8.3 | Au76 22%, S1 18%, Au75 13% |
| down | 357 | 0.02 | 0.00 | 4.8 | Au80 38%, Au82 22%, Cl32 6% |
| down | 358 | 0.79 | 0.00 | 4.2 | Au76 38%, Au78 22%, S1 18% |
| down | 359 | 3.46 | 0.00 | 7 | Au80 27%, Au82 21%, Cl19 10% |

The orbital that holds the hole, or part of it, spans 4.8 atoms and lies near the valence band's edge, so the hole has gone to the band. Another start for this charge left no carrier in a band, and that one counts as the defect's own state. Its cell's energy is 0.38 eV lower than this.

##### Charge 0

VASP printed this energy after each step of the relaxation, in eV, and then these last iterations.

```
   1 F= -.13203998E+04 E0= -.13203975E+04  d E =-.456297E-02  mag=     1.0017
   1 F= -.13206799E+04 E0= -.13206799E+04  d E =-.132068E+04  mag=     0.9998
   2 F= -.13208242E+04 E0= -.13208242E+04  d E =-.132082E+04  mag=     0.9999
   3 F= -.13208810E+04 E0= -.13208810E+04  d E =-.132088E+04  mag=     1.0000
   4 F= -.13209232E+04 E0= -.13209232E+04  d E =-.132092E+04  mag=     1.0000
   5 F= -.13209306E+04 E0= -.13209306E+04  d E =-.132093E+04  mag=     1.0000
   6 F= -.13209695E+04 E0= -.13209695E+04  d E =-.132097E+04  mag=     1.0000
   7 F= -.13209863E+04 E0= -.13209863E+04  d E =-.132099E+04  mag=     1.0000
   8 F= -.13209911E+04 E0= -.13209911E+04  d E =-.132099E+04  mag=     1.0000
   9 F= -.13210009E+04 E0= -.13210009E+04  d E =-.132100E+04  mag=     1.0000
   1 F= -.13210026E+04 E0= -.13210026E+04  d E =-.223156E-18  mag=     1.0000
   1 F= -.13209827E+04 E0= -.13209827E+04  d E =-.125385E-13  mag=     1.0000
   1 F= -.13210043E+04 E0= -.13210043E+04  d E =-.413117E-17  mag=     1.0000

       N       E                     dE             d eps       ncg     rms          rms(c)
...
DAV:   9    -0.132101036660E+04    0.20199E-02   -0.18025E-02  1845   0.288E-01    0.258E-01
DAV:  10    -0.132100623949E+04    0.41271E-02   -0.40377E-03  2295   0.539E-01    0.145E-01
DAV:  11    -0.132100415248E+04    0.20870E-02   -0.76635E-03  2070   0.475E-01    0.136E-01
DAV:  12    -0.132100453055E+04   -0.37808E-03   -0.67947E-03  1620   0.171E-01    0.162E-01
DAV:  13    -0.132100433867E+04    0.19188E-03   -0.43349E-04  1110   0.146E-01    0.873E-02
DAV:  14    -0.132100433801E+04    0.65664E-06   -0.59030E-04  1200   0.615E-02
   1 F= -.13210043E+04 E0= -.13210043E+04  d E =-.413117E-17  mag=     1.0000

  free  energy   TOTEN  =     -1321.00433801 eV
  energy  without entropy=    -1321.00433801  energy(sigma->0) =    -1321.00433801
```

It has 1 hole more than the nominal charges would give. It started from PET-MAD's structure, with the bonds round one or two ions bent to hold the extra charge, slightly shaken. In 13 steps F fell by 0.60 eV, E0 ended at −1321.0043 eV, and the largest force ended at 0.061 eV/Å. The cell's moment is 1.00 μB. The relaxation and the second sampling of k took 17 min of wall time on 60 CPU cores.

Its atoms are S 1, Cl 2 to 48, K 49 to 50, Zn 51 to 62, Cs 63 to 74, Au 75 to 82 and Tl 83 to 84. These are the relaxed atoms nearest to the defect, and any others that moved far or hold much spin, with the moments that VASP found in their spheres.

| Atom | From the defect (Å) | Offset x, y, z (Å) | Moved (Å) | Moment (μB) |
|---|---|---|---|---|
| S1 (the defect's) | 0.00 | 0.00 0.00 0.00 | 0.37 | 0.18 |
| Au78 | 2.29 | 2.09 −0.23 −0.91 | 0.54 | 0.17 |
| Zn54 | 2.33 | −0.33 2.18 0.73 | 0.22 | 0.00 |
| Au76 | 2.36 | 0.09 1.21 −2.02 | 0.97 | 0.28 |
| Cs68 | 3.57 | −2.54 −2.51 −0.17 | 0.15 | 0.00 |
| Cl7 | 3.60 | −2.35 0.76 −2.61 | 0.15 | 0.10 |
| Cl21 | 3.68 | −1.16 1.90 2.93 | 0.17 | 0.00 |
| Cl15 | 3.73 | 0.42 −3.11 2.01 | 0.02 | 0.01 |
| Cl20 | 3.85 | 1.70 3.34 0.87 | 0.11 | 0.00 |
| Cl16 | 3.94 | 0.38 −3.54 −1.67 | 0.08 | 0.00 |
| Cl41 | 4.03 | −1.70 3.65 −0.19 | 0.22 | 0.01 |
| Cl3 | 4.23 | −4.06 0.57 1.05 | 0.03 | 0.00 |
| Zn52 | 4.28 | 1.41 −4.04 0.23 | 0.04 | 0.00 |
| Cl42 | 4.50 | 1.38 2.78 −3.25 | 0.48 | 0.02 |
| Cl40 | 4.59 | 4.02 −0.39 −2.18 | 0.68 | 0.02 |

VASP's levels round the last filled one were these, in eV.

```
 spin component 1
 k-point     1 :       0.2300   -0.2300    0.2500
  band No.  band energies     occupation
    353      -0.3895      1.00000
    354      -0.3767      1.00000
    355      -0.3579      1.00000
    356      -0.2987      1.00000
    357      -0.1225      1.00000
    358      -0.0232      1.00000
    359       3.5992      0.00000
    360       3.8889      0.00000
    361       3.9613      0.00000
    362       4.0886      0.00000
    363       4.1537      0.00000
    364       4.2397      0.00000
 spin component 2
 k-point     1 :       0.2300   -0.2300    0.2500
  band No.  band energies     occupation
    352      -0.4270      1.00000
    353      -0.3857      1.00000
    354      -0.3607      1.00000
    355      -0.3253      1.00000
    356      -0.2958      1.00000
    357      -0.1209      1.00000
    358       0.6269      0.00000
    359       3.6101      0.00000
    360       3.9123      0.00000
    361       3.9669      0.00000
    362       4.1343      0.00000
    363       4.1854      0.00000
```

The mean potential at the atoms differs from the perfect cell's so that 0.000 eV is added to each, and the perfect cell's highest filled level, −0.091 eV, is taken away. The shares are from VASP's projections on the atoms.

| Spin | Band | Level (eV) | Filling | Atoms spanned | Largest shares |
|---|---|---|---|---|---|
| up | 358 | 0.07 | 1.00 | 5 | Au76 33%, Au78 22%, S1 16% |
| up | 359 | 3.69 | 0.00 | 14.4 | Au80 19%, Au82 11%, Cl19 6% |
| down | 357 | −0.03 | 1.00 | 4 | Au80 39%, Au82 30%, Cl19 5% |
| down | 358 | 0.72 | 0.00 | 4.2 | Au76 37%, Au78 23%, S1 17% |

E_defect − E_perfect = −1321.0043 − (−1320.6135) = −0.391 eV.

With the second sampling of k the same atoms gave this.

```
   1 F= -.13210076E+04 E0= -.13210076E+04  d E =-.184449E-26  mag=     1.0000
```

There the difference is −1321.0076 − (−1320.6149) = −0.393 eV. The error bar is √(0.002² + 0.003²), which is rounded to 0.01 eV.

Against the pure elements, with E_F = 0, E_f = −0.391 + (−5.949) − (−7.876) = 1.54 ± 0.01 eV. It becomes 1.54 + (−0.49) − (−0.24) = 1.29 eV when fixed by the rival phases.

##### Charge −1

VASP printed this energy after each step of the relaxation, in eV, and then these last iterations.

```
   1 F= -.13195299E+04 E0= -.13195299E+04  d E =-.186476E-28
   1 F= -.13199615E+04 E0= -.13199615E+04  d E =-.131996E+04
   2 F= -.13201031E+04 E0= -.13201031E+04  d E =-.132010E+04
   3 F= -.13201411E+04 E0= -.13201411E+04  d E =-.132014E+04
   4 F= -.13201642E+04 E0= -.13201642E+04  d E =-.132016E+04
   5 F= -.13201738E+04 E0= -.13201738E+04  d E =-.132017E+04
   6 F= -.13201819E+04 E0= -.13201819E+04  d E =-.132018E+04
   7 F= -.13201852E+04 E0= -.13201852E+04  d E =-.132019E+04
   8 F= -.13201870E+04 E0= -.13201870E+04  d E =-.132019E+04
   9 F= -.13201887E+04 E0= -.13201887E+04  d E =-.132019E+04
  10 F= -.13201901E+04 E0= -.13201901E+04  d E =-.132019E+04
   1 F= -.13201906E+04 E0= -.13201906E+04  d E =-.872041E-31

       N       E                     dE             d eps       ncg     rms          rms(c)
...
DAV:   3    -0.132019196071E+04    0.37891E-01   -0.14622E-01   848   0.671E-01    0.549E-01
DAV:   4    -0.132019155444E+04    0.40627E-03   -0.61948E-02   856   0.485E-01    0.433E-01
DAV:   5    -0.132019147283E+04    0.81612E-04   -0.74053E-03   816   0.188E-01    0.313E-01
DAV:   6    -0.132019104168E+04    0.43115E-03   -0.62443E-04   616   0.979E-02    0.172E-01
DAV:   7    -0.132019063855E+04    0.40313E-03   -0.13001E-03   816   0.151E-01    0.767E-02
DAV:   8    -0.132019060216E+04    0.36399E-04   -0.58100E-04   528   0.609E-02
   1 F= -.13201906E+04 E0= -.13201906E+04  d E =-.872041E-31

  free  energy   TOTEN  =     -1320.19060216 eV
  energy  without entropy=    -1320.19060216  energy(sigma->0) =    -1320.19060216
```

At this charge every ion could keep its nominal one. It started from the perfect crystal's positions, slightly shaken. In 12 steps F fell by 0.66 eV, E0 ended at −1320.1906 eV, and the largest force ended at 0.020 eV/Å. Its electrons are even in number, and this run had no unpaired spins. The relaxation and the second sampling of k took 18 min of wall time on 16 CPU cores.

Its atoms are S 1, Cl 2 to 48, K 49 to 50, Zn 51 to 62, Cs 63 to 74, Au 75 to 82 and Tl 83 to 84. These are the relaxed atoms nearest to the defect, and any others that moved far.

| Atom | From the defect (Å) | Offset x, y, z (Å) | Moved (Å) |
|---|---|---|---|
| S1 (the defect's) | 0.00 | 0.00 0.00 0.00 | 0.24 |
| Zn54 | 2.20 | −0.59 2.12 0.06 | 0.34 |
| Au78 | 2.26 | 1.60 0.00 −1.59 | 0.13 |
| Au76 | 3.44 | −0.43 1.72 −2.94 | 0.19 |
| Cs68 | 3.52 | −2.64 −2.27 −0.54 | 0.18 |
| Cl21 | 3.54 | −1.51 2.00 2.50 | 0.06 |
| Cl15 | 3.74 | 0.11 −3.35 1.66 | 0.20 |
| Cl20 | 3.77 | 1.41 3.47 0.42 | 0.10 |
| Cs67 | 3.78 | 2.76 −1.18 2.29 | 0.41 |
| Cl7 | 4.00 | −2.55 0.65 −3.01 | 0.03 |
| Cl16 | 4.20 | 0.10 −3.66 −2.06 | 0.17 |
| Cl41 | 4.25 | −1.99 3.70 −0.62 | 0.15 |
| Zn52 | 4.28 | 1.12 −4.13 −0.15 | 0.11 |
| Cl3 | 4.53 | −4.44 0.59 0.68 | 0.10 |

VASP's levels round the last filled one were these, in eV.

```
 k-point     1 :       0.2300   -0.2300    0.2500
  band No.  band energies     occupation
    353      -0.3808      2.00000
    354      -0.3134      2.00000
    355      -0.1445      2.00000
    356       0.0929      2.00000
    357       0.3377      2.00000
    358       0.8847      2.00000
    359       3.5429      0.00000
    360       3.8060      0.00000
    361       3.9564      0.00000
    362       4.0220      0.00000
    363       4.1886      0.00000
    364       4.2371      0.00000
```

The mean potential at the atoms differs from the perfect cell's so that −0.001 eV is added to each, and the perfect cell's highest filled level, −0.091 eV, is taken away. The shares are from VASP's projections on the atoms.

| Band | Level (eV) | Filling | Atoms spanned | Largest shares |
|---|---|---|---|---|
| 356 | 0.18 | 1.00 | 4.2 | Au78 43%, S1 16%, Au76 10% |
| 357 | 0.43 | 1.00 | 4.4 | Au78 32%, Au76 29%, S1 18% |
| 358 | 0.97 | 1.00 | 2.7 | S1 53%, Au78 30%, Au76 4% |
| 359 | 3.63 | 0.00 | 17 | Au80 13%, Au82 12%, Au76 10% |

VASP's potentials at the atoms were these, in eV.

```
       1 -91.9781       2 -97.4992       3 -97.1877       4 -97.1930       5 -97.2377
       6 -97.5498       7 -98.4468       8 -98.8055       9 -97.5453      10 -97.4078
      11 -97.3633      12 -97.7567      13 -98.3012      14 -97.2080      15 -97.0725
      16 -97.0842      17 -97.8148      18 -97.1791      19 -97.6037      20 -97.6197
      21 -97.4871      22 -98.2404      23 -98.0030      24 -97.2890      25 -97.6025
      26 -97.3178      27 -97.2953      28 -97.3268      29 -97.5644      30 -98.5798
      31 -98.8410      32 -97.5673      33 -97.4230      34 -97.4167      35 -97.7822
      36 -98.3121      37 -97.3614      38 -97.0432      39 -97.1261      40 -97.4160
      41 -96.9252      42 -97.4388      43 -98.0703      44 -98.5620      45 -98.1269
      46 -98.2097      47 -97.9593      48 -97.3141      49 -15.3137      50 -15.4163
      51 -43.7803      52 -43.1284      53 -43.4027      54 -42.8588      55 -43.5147
      56 -43.1617      57 -43.8272      58 -43.0028      59 -43.3596      60 -43.5787
      61 -43.5394      62 -43.3718      63 -54.6969      64 -54.6446      65 -54.8278
      66 -54.7451      67 -54.7253      68 -54.5247      69 -54.6457      70 -54.6466
      71 -54.8137      72 -54.6689      73 -54.7774      74 -54.7262      75 -76.6026
      76 -76.5182      77 -77.0368      78 -76.3094      79 -76.6373      80 -76.7821
      81 -77.0167      82 -76.7854      83 -93.7028      84 -93.6166
```

The point-charge model gives +0.246 eV for the images. Beyond 6.78 Å the 43 far atoms' potentials differ from the model's by −0.025 V, with a scatter of 0.033 V. So E_corr = 0.246 − (−1)(−0.025) = +0.221 eV.

E_defect − E_perfect = −1320.1906 − (−1320.6135) = 0.423 eV.

With the second sampling of k the same atoms gave this.

```
   1 F= -.13201927E+04 E0= -.13201927E+04  d E =-.281068E-11
```

There the difference is −1320.1927 − (−1320.6149) = 0.422 eV. The error bar is √(0.001² + 0.033² + 0.002²), which is rounded to 0.04 eV.

Against the pure elements, with E_F = 0, E_f = 0.423 + (0.221) + (−5.949) − (−7.876) + (−1)(−0.590) = 3.16 ± 0.04 eV. It becomes 3.16 + (−0.49) − (−0.24) = 2.92 eV when fixed by the rival phases.

##### Its transition levels

Its lowest states cross where E_F = (1.54 − (0.90))/1 = 0.64 eV, from +1 to 0 and E_F = (3.16 − (1.54))/1 = 1.62 eV, from 0 to −1.

#### The Ba-on-Tl substitute, on site Tl1

##### Charge +1

VASP printed this energy after each step of the relaxation, in eV, and then these last iterations.

```
   1 F= -.12993001E+04 E0= -.12993001E+04  d E =-.491047E-28
   1 F= -.12994444E+04 E0= -.12994444E+04  d E =-.129944E+04
   2 F= -.12995883E+04 E0= -.12995883E+04  d E =-.129959E+04
   3 F= -.12996167E+04 E0= -.12996167E+04  d E =-.129962E+04
   4 F= -.12996399E+04 E0= -.12996399E+04  d E =-.129964E+04
   5 F= -.12996500E+04 E0= -.12996500E+04  d E =-.129965E+04
   6 F= -.12996566E+04 E0= -.12996566E+04  d E =-.129966E+04
   7 F= -.12996613E+04 E0= -.12996613E+04  d E =-.129966E+04
   8 F= -.12996639E+04 E0= -.12996639E+04  d E =-.129966E+04
   9 F= -.12996645E+04 E0= -.12996645E+04  d E =-.129966E+04
  10 F= -.12996656E+04 E0= -.12996656E+04  d E =-.129967E+04
  11 F= -.12996667E+04 E0= -.12996667E+04  d E =-.129967E+04
  12 F= -.12996675E+04 E0= -.12996675E+04  d E =-.129967E+04
   1 F= -.12996686E+04 E0= -.12996686E+04  d E =-.102945E-36

       N       E                     dE             d eps       ncg     rms          rms(c)
...
DAV:   4    -0.129967116291E+04    0.13750E-02   -0.18687E-01   912   0.928E-01    0.807E-01
DAV:   5    -0.129967142107E+04   -0.25816E-03   -0.26900E-02   784   0.329E-01    0.555E-01
DAV:   6    -0.129966987370E+04    0.15474E-02   -0.24280E-03   928   0.201E-01    0.284E-01
DAV:   7    -0.129966867753E+04    0.11962E-02   -0.30300E-03   936   0.231E-01    0.119E-01
DAV:   8    -0.129966859809E+04    0.79447E-04   -0.17950E-03   784   0.954E-02    0.115E-01
DAV:   9    -0.129966861651E+04   -0.18429E-04   -0.81584E-04   648   0.581E-02
   1 F= -.12996686E+04 E0= -.12996686E+04  d E =-.102945E-36

  free  energy   TOTEN  =     -1299.66861651 eV
  energy  without entropy=    -1299.66861651  energy(sigma->0) =    -1299.66861651
```

At this charge every ion could keep its nominal one. It started from the perfect crystal's positions, slightly shaken. In 14 steps F fell by 0.37 eV, E0 ended at −1299.6686 eV, and the largest force ended at 0.050 eV/Å. Its electrons are even in number, and this run had no unpaired spins. The relaxation and the second sampling of k took 31 min of wall time on 16 CPU cores.

Its atoms are Cl 1 to 48, K 49 to 50, Zn 51 to 62, Cs 63 to 74, Ba 75, Au 76 to 83 and Tl 84. These are the relaxed atoms nearest to the defect, and any others that moved far.

| Atom | From the defect (Å) | Offset x, y, z (Å) | Moved (Å) |
|---|---|---|---|
| Ba75 (the defect's) | 0.00 | 0.00 0.00 0.00 | 0.12 |
| Cl39 | 3.05 | −2.60 −0.29 1.56 | 0.01 |
| Cl16 | 3.09 | 0.63 2.96 0.61 | 0.09 |
| Cl9 | 3.12 | 0.25 −0.94 −2.97 | 0.11 |
| Cl13 | 3.13 | 0.63 −0.39 3.04 | 0.22 |
| Cl29 | 3.21 | −2.42 1.62 −1.34 | 0.28 |
| Cl11 | 3.26 | 3.19 −0.68 0.04 | 0.28 |
| Cl42 | 3.50 | −1.25 −3.27 0.08 | 0.28 |
| Au78 | 3.51 | 3.03 1.08 −1.41 | 0.24 |
| Zn58 | 3.92 | −1.58 −0.93 3.46 | 0.11 |
| Au83 | 3.94 | −1.19 3.19 1.99 | 0.03 |
| Cs70 | 4.30 | −3.54 −1.58 −1.87 | 0.25 |
| Cl12 | 4.45 | 2.02 −3.70 −1.40 | 0.06 |
| Zn55 | 4.57 | 1.89 −2.45 −3.36 | 0.02 |

VASP's levels round the last filled one were these, in eV.

```
 k-point     1 :       0.2300   -0.2300    0.2500
  band No.  band energies     occupation
    351      -0.4667      2.00000
    352      -0.4058      2.00000
    353      -0.3167      2.00000
    354      -0.2761      2.00000
    355      -0.1972      2.00000
    356      -0.1575      2.00000
    357       3.3835      0.00000
    358       3.7547      0.00000
    359       3.8344      0.00000
    360       3.9980      0.00000
    361       4.1179      0.00000
    362       4.2275      0.00000
```

The mean potential at the atoms differs from the perfect cell's so that +0.007 eV is added to each, and the perfect cell's highest filled level, −0.091 eV, is taken away. The shares are from VASP's projections on the atoms.

| Band | Level (eV) | Filling | Atoms spanned | Largest shares |
|---|---|---|---|---|
| 356 | −0.06 | 1.00 | 5.2 | Au81 35%, Au83 25%, Cl18 5% |
| 357 | 3.48 | 0.00 | 13 | Au77 21%, Au79 9%, Au83 7% |

VASP's potentials at the atoms were these, in eV.

```
       1 -97.3810       2 -97.2081       3 -97.1788       4 -97.1577       5 -97.4073
       6 -98.5180       7 -98.7910       8 -97.4541       9 -97.7370      10 -97.3572
      11 -98.1238      12 -98.3007      13 -97.6071      14 -96.9837      15 -97.0572
      16 -98.0411      17 -97.1616      18 -97.5655      19 -98.1093      20 -98.4965
      21 -98.0337      22 -98.2006      23 -97.9570      24 -97.1957      25 -97.4663
      26 -97.2138      27 -97.1699      28 -97.1694      29 -97.8150      30 -98.5389
      31 -98.7342      32 -97.4402      33 -97.2491      34 -97.2655      35 -97.6887
      36 -98.1977      37 -97.1859      38 -97.1368      39 -97.4271      40 -97.8031
      41 -97.1897      42 -97.8574      43 -97.9511      44 -98.4849      45 -98.0182
      46 -98.0770      47 -97.8795      48 -97.1237      49 -15.2489      50 -15.1679
      51 -43.7112      52 -42.9967      53 -43.2833      54 -43.5157      55 -43.5660
      56 -43.2268      57 -43.7119      58 -43.2759      59 -43.2250      60 -43.4753
      61 -43.3691      62 -43.2437      63 -54.5120      64 -54.5707      65 -54.6905
      66 -54.6473      67 -54.6249      68 -54.6455      69 -54.5246      70 -54.6676
      71 -54.6440      72 -54.7180      73 -54.7381      74 -54.5648      75 -43.8552
      76 -76.5045      77 -76.8205      78 -77.2263      79 -76.8065      80 -76.5883
      81 -76.7276      82 -76.9601      83 -76.8731      84 -93.5553
```

The point-charge model gives +0.246 eV for the images. Beyond 6.78 Å the 36 far atoms' potentials differ from the model's by +0.022 V, with a scatter of 0.028 V. So E_corr = 0.246 − (+1)(0.022) = +0.224 eV.

E_defect − E_perfect = −1299.6686 − (−1320.6135) = 20.945 eV.

With the second sampling of k the same atoms gave this.

```
   1 F= -.12996727E+04 E0= -.12996727E+04  d E =-.330845E-37
```

There the difference is −1299.6726 − (−1320.6149) = 20.942 eV. The error bar is √(0.003² + 0.028² + 0.003²), which is rounded to 0.03 eV.

Against the pure elements, with E_F = 0, E_f = 20.945 + (0.224) + (−52.817) − (−26.196) + (+1)(−0.590) = −6.04 ± 0.03 eV. It becomes −6.04 + (−1.78) − (−7.50) = −0.33 eV when fixed by the rival phases.

##### Charge 0

VASP printed this energy after each step of the relaxation, in eV, and then these last iterations.

```
   1 F= -.12958699E+04 E0= -.12958699E+04  d E =-.592069E-06  mag=     1.0002
   1 F= -.12962881E+04 E0= -.12962881E+04  d E =-.129629E+04  mag=     1.0005
   2 F= -.12964194E+04 E0= -.12964194E+04  d E =-.129642E+04  mag=     1.0003
   3 F= -.12965280E+04 E0= -.12965280E+04  d E =-.129653E+04  mag=     1.0004
   4 F= -.12966724E+04 E0= -.12966724E+04  d E =-.129667E+04  mag=     1.0001
   5 F= -.12968296E+04 E0= -.12968296E+04  d E =-.129683E+04  mag=     1.0000
   6 F= -.12970000E+04 E0= -.12970000E+04  d E =-.129700E+04  mag=     1.0000
   7 F= -.12970244E+04 E0= -.12970244E+04  d E =-.129702E+04  mag=     0.9999
   8 F= -.12970516E+04 E0= -.12970516E+04  d E =-.129705E+04  mag=     0.9998
   9 F= -.12970949E+04 E0= -.12970949E+04  d E =-.129709E+04  mag=     1.0001
  10 F= -.12971106E+04 E0= -.12971106E+04  d E =-.129711E+04  mag=     1.0001
  11 F= -.12971156E+04 E0= -.12971156E+04  d E =-.129712E+04  mag=     0.9999
  12 F= -.12971242E+04 E0= -.12971242E+04  d E =-.129712E+04  mag=     1.0000
  13 F= -.12971297E+04 E0= -.12971297E+04  d E =-.129713E+04  mag=     1.0000
  14 F= -.12971341E+04 E0= -.12971341E+04  d E =-.129713E+04  mag=     1.0000
  15 F= -.12971382E+04 E0= -.12971382E+04  d E =-.129714E+04  mag=     1.0000
  16 F= -.12971417E+04 E0= -.12971417E+04  d E =-.129714E+04  mag=     1.0000
  17 F= -.12971453E+04 E0= -.12971453E+04  d E =-.129715E+04  mag=     1.0000
  18 F= -.12971477E+04 E0= -.12971477E+04  d E =-.129715E+04  mag=     1.0000
  19 F= -.12971505E+04 E0= -.12971505E+04  d E =-.129715E+04  mag=     1.0000
  20 F= -.12971528E+04 E0= -.12971528E+04  d E =-.129715E+04  mag=     1.0000
  21 F= -.12971548E+04 E0= -.12971548E+04  d E =-.129715E+04  mag=     1.0000
   1 F= -.12971571E+04 E0= -.12971571E+04  d E =-.207044E-16  mag=     1.0000
   1 F= -.12971434E+04 E0= -.12971434E+04  d E =-.119852E-29  mag=     1.0000
   1 F= -.12971605E+04 E0= -.12971605E+04  d E =-.127811E-23  mag=     1.0000

       N       E                     dE             d eps       ncg     rms          rms(c)
...
DAV:   7    -0.129716357727E+04    0.96001E-02   -0.33236E-02  1950   0.486E-01    0.296E-01
DAV:   8    -0.129716267416E+04    0.90311E-03   -0.80578E-03  1800   0.231E-01    0.273E-01
DAV:   9    -0.129716197399E+04    0.70017E-03   -0.41605E-03  1920   0.192E-01    0.115E-01
DAV:  10    -0.129716103143E+04    0.94256E-03   -0.10196E-03  1515   0.184E-01    0.769E-02
DAV:  11    -0.129716055847E+04    0.47297E-03   -0.19019E-03  1740   0.149E-01    0.626E-02
DAV:  12    -0.129716053098E+04    0.27484E-04   -0.13617E-03  1575   0.898E-02
   1 F= -.12971605E+04 E0= -.12971605E+04  d E =-.127811E-23  mag=     1.0000

  free  energy   TOTEN  =     -1297.16053098 eV
  energy  without entropy=    -1297.16053098  energy(sigma->0) =    -1297.16053098
```

It has 1 electron more than the nominal charges would give. It started from PET-MAD's structure, with the bonds round one or two ions bent to hold the extra charge, slightly shaken. In 25 steps F fell by 1.29 eV, E0 ended at −1297.1605 eV, and the largest force ended at 0.050 eV/Å. The cell's moment is 1.00 μB. The relaxation and the second sampling of k took 33 min of wall time on 60 CPU cores.

Its atoms are Cl 1 to 48, K 49 to 50, Zn 51 to 62, Cs 63 to 74, Ba 75, Au 76 to 83 and Tl 84. These are the relaxed atoms nearest to the defect, and any others that moved far or hold much spin, with the moments that VASP found in their spheres.

| Atom | From the defect (Å) | Offset x, y, z (Å) | Moved (Å) | Moment (μB) |
|---|---|---|---|---|
| Ba75 (the defect's) | 0.00 | 0.00 0.00 0.00 | 0.14 | 0.00 |
| Cl39 | 3.10 | −2.61 −0.28 1.64 | 0.04 | 0.00 |
| Cl42 | 3.10 | −0.98 −2.94 −0.21 | 0.86 | 0.09 |
| Cl16 | 3.11 | 0.49 3.00 0.64 | 0.08 | 0.00 |
| Cl9 | 3.14 | 0.42 −0.85 −3.00 | 0.21 | 0.00 |
| Cl13 | 3.17 | 0.62 −0.31 3.09 | 0.19 | 0.00 |
| Cl29 | 3.18 | −2.43 1.51 −1.39 | 0.38 | 0.00 |
| Cl11 | 3.25 | 3.20 −0.59 0.13 | 0.34 | 0.00 |
| Au78 | 3.50 | 3.02 1.13 −1.35 | 0.33 | 0.00 |
| Zn58 | 3.99 | −1.58 −0.90 3.55 | 0.05 | 0.00 |
| Au83 | 4.00 | −1.30 3.18 2.05 | 0.06 | 0.00 |
| Cs70 | 4.42 | −3.79 −1.66 −1.55 | 0.52 | 0.00 |
| Cl12 | 4.49 | 2.22 −3.65 −1.38 | 0.29 | 0.00 |
| Cs72 | 4.54 | 1.45 −3.74 2.11 | 0.16 | 0.00 |
| Cl7 | 4.63 | 2.41 2.89 −2.70 | 0.31 | 0.00 |
| Au77 | 5.26 | −2.60 −4.44 1.09 | 0.95 | 0.29 |
| Cl35 | 6.44 | −6.39 −0.71 0.36 | 0.36 | 0.00 |
| Zn54 | 6.51 | −3.37 −4.30 3.53 | 0.41 | 0.05 |
| Cl20 | 8.11 | −2.72 −6.58 3.89 | 0.42 | 0.06 |

These pairs are much closer than any of their kind in the perfect crystal: Zn–Au at 2.57 Å.

VASP's levels round the last filled one were these, in eV.

```
 spin component 1
 k-point     1 :       0.2300   -0.2300    0.2500
  band No.  band energies     occupation
    352      -0.4121      1.00000
    353      -0.3907      1.00000
    354      -0.3202      1.00000
    355      -0.2776      1.00000
    356      -0.1991      1.00000
    357       1.4495      1.00000
    358       3.5246      0.00000
    359       3.8007      0.00000
    360       3.8863      0.00000
    361       4.0222      0.00000
    362       4.1774      0.00000
    363       4.2845      0.00000
 spin component 2
 k-point     1 :       0.2300   -0.2300    0.2500
  band No.  band energies     occupation
    351      -0.4726      1.00000
    352      -0.3988      1.00000
    353      -0.3855      1.00000
    354      -0.3151      1.00000
    355      -0.2017      1.00000
    356       0.0051      1.00000
    357       2.0654      0.00000
    358       3.5339      0.00000
    359       3.8031      0.00000
    360       3.9100      0.00000
    361       4.0517      0.00000
    362       4.2184      0.00000
```

The mean potential at the atoms differs from the perfect cell's so that −0.012 eV is added to each, and the perfect cell's highest filled level, −0.091 eV, is taken away. The shares are from VASP's projections on the atoms.

| Spin | Band | Level (eV) | Filling | Atoms spanned | Largest shares |
|---|---|---|---|---|---|
| up | 357 | 1.53 | 1.00 | 4.6 | Au77 40%, Au79 17%, Cl42 10% |
| up | 358 | 3.60 | 0.00 | 10.5 | Au81 23%, Au83 14%, Cl18 8% |
| down | 356 | 0.08 | 1.00 | 2.5 | Au77 58%, Au79 24%, Cl42 7% |
| down | 357 | 2.14 | 0.00 | 4.2 | Au77 43%, Au79 15%, Cl42 11% |

E_defect − E_perfect = −1297.1605 − (−1320.6135) = 23.453 eV.

With the second sampling of k the same atoms gave this.

```
   1 F= -.12971635E+04 E0= -.12971635E+04  d E =-.889574E-29  mag=     1.0000
```

There the difference is −1297.1635 − (−1320.6149) = 23.451 eV. The error bar is √(0.002² + 0.003²), which is rounded to 0.01 eV.

Against the pure elements, with E_F = 0, E_f = 23.453 + (−52.817) − (−26.196) = −3.17 ± 0.01 eV. It becomes −3.17 + (−1.78) − (−7.50) = 2.54 eV when fixed by the rival phases.

##### Charge −1

VASP printed this energy after each step of the relaxation, in eV, and then these last iterations.

```
   1 F= -.12947058E+04 E0= -.12947058E+04  d E =-.603019E-14
   1 F= -.12952558E+04 E0= -.12952558E+04  d E =-.129526E+04
   2 F= -.12953312E+04 E0= -.12953312E+04  d E =-.129533E+04
   3 F= -.12954030E+04 E0= -.12954030E+04  d E =-.129540E+04
   4 F= -.12954354E+04 E0= -.12954354E+04  d E =-.129544E+04
   5 F= -.12954823E+04 E0= -.12954823E+04  d E =-.129548E+04
   6 F= -.12955376E+04 E0= -.12955376E+04  d E =-.129554E+04
   7 F= -.12955695E+04 E0= -.12955695E+04  d E =-.129557E+04
   8 F= -.12956208E+04 E0= -.12956208E+04  d E =-.129562E+04
   9 F= -.12956496E+04 E0= -.12956496E+04  d E =-.129565E+04
  10 F= -.12956657E+04 E0= -.12956657E+04  d E =-.129567E+04
  11 F= -.12956719E+04 E0= -.12956719E+04  d E =-.129567E+04
  12 F= -.12956775E+04 E0= -.12956775E+04  d E =-.129568E+04
  13 F= -.12956808E+04 E0= -.12956808E+04  d E =-.129568E+04
  14 F= -.12956827E+04 E0= -.12956827E+04  d E =-.129568E+04
  15 F= -.12956834E+04 E0= -.12956834E+04  d E =-.129568E+04
  16 F= -.12956865E+04 E0= -.12956865E+04  d E =-.129569E+04
   1 F= -.12956869E+04 E0= -.12956869E+04  d E =-.118747E-22

       N       E                     dE             d eps       ncg     rms          rms(c)
...
DAV:   3    -0.129568976291E+04    0.95641E-01   -0.39759E-01   808   0.116E+00    0.102E+00
DAV:   4    -0.129568905033E+04    0.71259E-03   -0.17474E-01   960   0.867E-01    0.729E-01
DAV:   5    -0.129568919789E+04   -0.14756E-03   -0.23693E-02   832   0.322E-01    0.551E-01
DAV:   6    -0.129568796375E+04    0.12341E-02   -0.25727E-03   960   0.181E-01    0.279E-01
DAV:   7    -0.129568698112E+04    0.98263E-03   -0.26209E-03   984   0.226E-01    0.112E-01
DAV:   8    -0.129568689288E+04    0.88240E-04   -0.14570E-03   752   0.887E-02
   1 F= -.12956869E+04 E0= -.12956869E+04  d E =-.118747E-22

  free  energy   TOTEN  =     -1295.68689288 eV
  energy  without entropy=    -1295.68689288  energy(sigma->0) =    -1295.68689288
```

It has 2 electrons more than the nominal charges would give. It started from the neutral state's atoms. In 18 steps F fell by 0.98 eV, E0 ended at −1295.6869 eV, and the largest force ended at 0.031 eV/Å. Its electrons are even in number, and this run had no unpaired spins. The relaxation and the second sampling of k took 72 min of wall time on 16 CPU cores.

Its atoms are Cl 1 to 48, K 49 to 50, Zn 51 to 62, Cs 63 to 74, Ba 75, Au 76 to 83 and Tl 84. These are the relaxed atoms nearest to the defect, and any others that moved far.

| Atom | From the defect (Å) | Offset x, y, z (Å) | Moved (Å) |
|---|---|---|---|
| Ba75 (the defect's) | 0.00 | 0.00 0.00 0.00 | 0.15 |
| Cl42 | 3.04 | −0.59 −2.84 −0.92 | 1.63 |
| Cl16 | 3.10 | 0.39 2.99 0.71 | 0.12 |
| Cl39 | 3.10 | −2.59 −0.39 1.67 | 0.10 |
| Cl29 | 3.18 | −2.48 1.42 −1.38 | 0.42 |
| Cl13 | 3.18 | 0.62 −0.27 3.11 | 0.20 |
| Cl9 | 3.20 | 0.59 −0.67 −3.07 | 0.50 |
| Cl11 | 3.21 | 3.17 −0.50 0.20 | 0.42 |
| Au78 | 3.51 | 3.02 1.16 −1.36 | 0.39 |
| Au83 | 4.04 | −1.41 3.14 2.11 | 0.11 |
| Zn58 | 4.06 | −1.55 −0.95 3.63 | 0.15 |
| Cs70 | 4.42 | −3.79 −1.77 −1.45 | 0.53 |
| Cs72 | 4.45 | 1.31 −3.72 2.06 | 0.19 |
| Au77 | 4.55 | −2.08 −3.97 0.78 | 1.53 |
| Cl12 | 4.60 | 2.59 −3.55 −1.38 | 0.73 |
| Cl7 | 4.65 | 2.39 2.89 −2.76 | 0.38 |
| Cs68 | 5.30 | 4.08 1.07 3.21 | 0.34 |
| Cl6 | 5.47 | 3.87 3.78 0.79 | 0.33 |
| Cl10 | 6.01 | 3.80 −1.63 −4.35 | 0.30 |
| Zn54 | 6.04 | −3.33 −4.20 2.78 | 1.18 |
| Cl35 | 6.50 | −6.45 −0.74 0.34 | 0.34 |
| Cl41 | 6.67 | −4.98 −2.84 3.40 | 0.51 |
| Zn57 | 6.86 | 3.73 −5.52 −1.62 | 0.31 |
| Cl32 | 6.87 | −4.01 4.79 −2.87 | 0.41 |

These pairs are much closer than any of their kind in the perfect crystal: Zn–Au at 2.37 Å.

VASP's levels round the last filled one were these, in eV.

```
 k-point     1 :       0.2300   -0.2300    0.2500
  band No.  band energies     occupation
    352      -0.4279      2.00000
    353      -0.3737      2.00000
    354      -0.3485      2.00000
    355      -0.2816      2.00000
    356      -0.1275      2.00000
    357       1.2989      2.00000
    358       3.4642      0.00000
    359       3.7283      0.00000
    360       3.8343      0.00000
    361       3.9801      0.00000
    362       4.1887      0.00000
    363       4.3226      0.00000
```

The mean potential at the atoms differs from the perfect cell's so that −0.030 eV is added to each, and the perfect cell's highest filled level, −0.091 eV, is taken away. The shares are from VASP's projections on the atoms.

| Band | Level (eV) | Filling | Atoms spanned | Largest shares |
|---|---|---|---|---|
| 357 | 1.36 | 1.00 | 4.9 | Au77 33%, Au79 26%, Zn54 12% |
| 358 | 3.52 | 0.00 | 10.2 | Au81 23%, Au83 15%, Cl18 8% |

VASP's potentials at the atoms were these, in eV.

```
       1 -97.4581       2 -97.0504       3 -96.9744       4 -97.1516       5 -97.5545
       6 -97.1408       7 -98.6137       8 -97.3908       9 -97.5561      10 -97.2828
      11 -98.1179      12 -98.2674      13 -97.4779      14 -97.1327      15 -97.1616
      16 -98.0849      17 -97.2872      18 -97.7393      19 -97.3748      20 -97.7193
      21 -96.7396      22 -98.2970      23 -98.0609      24 -97.2863      25 -97.6261
      26 -97.3974      27 -97.3567      28 -97.2159      29 -97.9618      30 -98.7048
      31 -98.9690      32 -97.6365      33 -97.4213      34 -97.4230      35 -97.9210
      36 -98.1663      37 -97.3643      38 -97.1046      39 -97.4596      40 -97.6915
      41 -96.6624      42 -97.1244      43 -98.1322      44 -98.6228      45 -98.2187
      46 -98.1858      47 -97.8899      48 -97.3243      49 -15.0117      50 -15.4257
      51 -43.4692      52 -43.1577      53 -43.4099      54 -42.3864      55 -43.5783
      56 -42.8893      57 -43.8893      58 -43.1406      59 -43.3220      60 -43.6483
      61 -43.5085      62 -43.4399      63 -54.6910      64 -54.7755      65 -54.8239
      66 -54.6324      67 -54.8183      68 -54.6536      69 -54.5526      70 -54.6423
      71 -54.7571      72 -54.8274      73 -54.7238      74 -54.7363      75 -43.6604
      76 -76.6804      77 -75.6625      78 -77.1538      79 -76.3509      80 -76.6498
      81 -76.9919      82 -77.1028      83 -77.0217      84 -93.6408
```

The point-charge model gives +0.246 eV for the images. Beyond 6.78 Å the 37 far atoms' potentials differ from the model's by −0.110 V, with a scatter of 0.286 V. So E_corr = 0.246 − (−1)(−0.110) = +0.136 eV.

E_defect − E_perfect = −1295.6869 − (−1320.6135) = 24.927 eV.

With the second sampling of k the same atoms gave this.

```
   1 F= -.12956893E+04 E0= -.12956893E+04  d E =-.395443E-28
```

There the difference is −1295.6893 − (−1320.6149) = 24.926 eV. The error bar is √(0.001² + 0.286² + 0.002²), which is rounded to 0.29 eV.

Against the pure elements, with E_F = 0, E_f = 24.927 + (0.136) + (−52.817) − (−26.196) + (−1)(−0.590) = −0.97 ± 0.29 eV. It becomes −0.97 + (−1.78) − (−7.50) = 4.74 eV when fixed by the rival phases.

##### Charge −1, another start, with two parallel spins

VASP printed this energy after each step of the relaxation, in eV, and then these last iterations.

```
   1 F= -.12935372E+04 E0= -.12935372E+04  d E =-.858968E-12  mag=     2.0000
   1 F= -.12938125E+04 E0= -.12938125E+04  d E =-.129381E+04  mag=     2.0000
   2 F= -.12940437E+04 E0= -.12940437E+04  d E =-.129404E+04  mag=     2.0000
   3 F= -.12941548E+04 E0= -.12941548E+04  d E =-.129415E+04  mag=     2.0000
   4 F= -.12942231E+04 E0= -.12942231E+04  d E =-.129422E+04  mag=     2.0000
   5 F= -.12942688E+04 E0= -.12942688E+04  d E =-.129427E+04  mag=     2.0000
   6 F= -.12943367E+04 E0= -.12943367E+04  d E =-.129434E+04  mag=     2.0000
   7 F= -.12942467E+04 E0= -.12942467E+04  d E =-.129425E+04  mag=     2.0000
   8 F= -.12944020E+04 E0= -.12944020E+04  d E =-.129440E+04  mag=     2.0000
   9 F= -.12944421E+04 E0= -.12944421E+04  d E =-.129444E+04  mag=     2.0000
  10 F= -.12944768E+04 E0= -.12944768E+04  d E =-.129448E+04  mag=     2.0000
  11 F= -.12944887E+04 E0= -.12944887E+04  d E =-.129449E+04  mag=     2.0000
  12 F= -.12945001E+04 E0= -.12945001E+04  d E =-.129450E+04  mag=     2.0000
  13 F= -.12945069E+04 E0= -.12945069E+04  d E =-.129451E+04  mag=     2.0000
  14 F= -.12945101E+04 E0= -.12945101E+04  d E =-.129451E+04  mag=     2.0000
  15 F= -.12945169E+04 E0= -.12945169E+04  d E =-.129452E+04  mag=     2.0000
  16 F= -.12945206E+04 E0= -.12945206E+04  d E =-.129452E+04  mag=     2.0000
  17 F= -.12945237E+04 E0= -.12945237E+04  d E =-.129452E+04  mag=     2.0000
  18 F= -.12945256E+04 E0= -.12945256E+04  d E =-.129453E+04  mag=     2.0000
  19 F= -.12945293E+04 E0= -.12945293E+04  d E =-.129453E+04  mag=     2.0000
   1 F= -.12945287E+04 E0= -.12945287E+04  d E =-.974533E-12  mag=     2.0000

       N       E                     dE             d eps       ncg     rms          rms(c)
...
DAV:   5    -0.129453420468E+04    0.60040E-03   -0.36356E-02  1592   0.402E-01    0.680E-01
DAV:   6    -0.129453160234E+04    0.26023E-02   -0.45013E-03  1696   0.219E-01    0.321E-01
DAV:   7    -0.129452928770E+04    0.23146E-02   -0.42376E-03  2040   0.318E-01    0.132E-01
DAV:   8    -0.129452889298E+04    0.39471E-03   -0.30508E-03  1872   0.157E-01    0.137E-01
DAV:   9    -0.129452886956E+04    0.23421E-04   -0.21292E-03  1552   0.961E-02    0.875E-02
DAV:  10    -0.129452873611E+04    0.13345E-03   -0.15314E-04   888   0.869E-02
   1 F= -.12945287E+04 E0= -.12945287E+04  d E =-.974533E-12  mag=     2.0000

  free  energy   TOTEN  =     -1294.52873611 eV
  energy  without entropy=    -1294.52873611  energy(sigma->0) =    -1294.52873611
```

It has 2 electrons more than the nominal charges would give. It started from the neutral state's atoms. In 21 steps F fell by 0.99 eV, E0 ended at −1294.5287 eV, and the largest force ended at 0.062 eV/Å. The cell's moment was held at 2.00 μB. The relaxation and the second sampling of k took 50 min of wall time on 16 CPU cores.

Its atoms are Cl 1 to 48, K 49 to 50, Zn 51 to 62, Cs 63 to 74, Ba 75, Au 76 to 83 and Tl 84. These are the relaxed atoms nearest to the defect, and any others that moved far or hold much spin, with the moments that VASP found in their spheres.

| Atom | From the defect (Å) | Offset x, y, z (Å) | Moved (Å) | Moment (μB) |
|---|---|---|---|---|
| Ba75 (the defect's) | 0.00 | 0.00 0.00 0.00 | 0.10 | 0.00 |
| Cl16 | 3.08 | 0.48 2.97 0.63 | 0.11 | 0.01 |
| Cl39 | 3.08 | −2.57 −0.45 1.64 | 0.09 | 0.00 |
| Cl42 | 3.09 | −0.89 −2.92 −0.45 | 1.06 | 0.08 |
| Cl29 | 3.15 | −2.46 1.43 −1.36 | 0.34 | 0.00 |
| Cl9 | 3.16 | 0.48 −0.81 −3.02 | 0.28 | 0.00 |
| Cl13 | 3.17 | 0.66 −0.40 3.07 | 0.20 | 0.00 |
| Cl11 | 3.21 | 3.15 −0.59 0.13 | 0.42 | 0.00 |
| Au78 | 3.51 | 3.02 1.13 −1.38 | 0.36 | 0.00 |
| Au83 | 3.99 | −1.17 3.10 2.23 | 0.19 | 0.06 |
| Zn58 | 4.00 | −1.52 −1.03 3.56 | 0.14 | 0.00 |
| Cs70 | 4.49 | −3.84 −1.73 −1.56 | 0.59 | 0.00 |
| Cl12 | 4.57 | 2.29 −3.68 −1.44 | 0.35 | 0.00 |
| Cs72 | 4.58 | 1.53 −3.83 1.99 | 0.22 | 0.00 |
| Cl7 | 4.69 | 2.47 2.89 −2.75 | 0.37 | 0.00 |
| Au77 | 5.01 | −2.26 −4.35 1.05 | 1.24 | 0.25 |
| Cl44 | 5.77 | −2.61 3.20 4.04 | 0.50 | 0.06 |
| Au81 | 5.99 | −2.68 5.23 1.14 | 0.83 | 0.29 |
| Cl17 | 6.13 | 4.45 −2.74 3.20 | 0.45 | 0.05 |
| Cs64 | 6.37 | 5.91 −1.75 −1.61 | 0.35 | 0.00 |
| Cl35 | 6.40 | −6.34 −0.70 0.43 | 0.43 | 0.00 |
| Zn54 | 6.42 | −3.32 −4.32 3.39 | 0.53 | 0.06 |
| Cl18 | 6.58 | −0.97 6.51 −0.10 | 0.61 | 0.10 |
| Cl36 | 6.75 | 2.29 6.20 −1.41 | 0.36 | 0.00 |
| Au79 | 7.16 | −1.34 −6.72 2.08 | 0.14 | 0.13 |

These pairs are much closer than any of their kind in the perfect crystal: Zn–Au at 2.54 Å and Zn–Au at 2.56 Å.

VASP's levels round the last filled one were these, in eV.

```
 spin component 1
 k-point     1 :       0.2300   -0.2300    0.2500
  band No.  band energies     occupation
    353      -0.4732      1.00000
    354      -0.4481      1.00000
    355      -0.3534      1.00000
    356      -0.2062      1.00000
    357       1.2390      1.00000
    358       1.5039      1.00000
    359       3.6761      0.00000
    360       3.8584      0.00000
    361       3.9158      0.00000
    362       4.0420      0.00000
    363       4.1863      0.00000
    364       4.3189      0.00000
 spin component 2
 k-point     1 :       0.2300   -0.2300    0.2500
  band No.  band energies     occupation
    351      -0.4860      1.00000
    352      -0.4701      1.00000
    353      -0.4544      1.00000
    354      -0.3131      1.00000
    355      -0.2604      1.00000
    356       0.0224      1.00000
    357       1.8715      0.00000
    358       2.1952      0.00000
    359       3.6909      0.00000
    360       3.8917      0.00000
    361       3.9921      0.00000
    362       4.1187      0.00000
```

The mean potential at the atoms differs from the perfect cell's so that −0.033 eV is added to each, and the perfect cell's highest filled level, −0.091 eV, is taken away. The shares are from VASP's projections on the atoms.

| Spin | Band | Level (eV) | Filling | Atoms spanned | Largest shares |
|---|---|---|---|---|---|
| up | 357 | 1.30 | 1.00 | 5 | Au77 36%, Au79 21%, Cl42 10% |
| up | 358 | 1.56 | 1.00 | 4.9 | Au81 39%, Au83 12%, Cl18 11% |
| up | 359 | 3.73 | 0.00 | 5.5 | Au78 37%, Cl7 14%, Cl11 12% |
| down | 356 | 0.08 | 1.00 | 2.7 | Au81 54%, Au83 26%, Cl18 8% |
| down | 357 | 1.93 | 0.00 | 4.7 | Au77 38%, Au79 20%, Cl42 10% |
| down | 358 | 2.25 | 0.00 | 4.4 | Au81 43%, Cl18 13%, Au83 10% |

VASP's potentials at the atoms were these, in eV.

```
       1 -97.5399       2 -97.1712       3 -97.1572       4 -97.2367       5 -97.5351
       6 -97.1757       7 -98.7083       8 -97.4438       9 -97.6834      10 -97.4201
      11 -98.2233      12 -98.2231      13 -97.6488      14 -96.9953      15 -97.1281
      16 -98.0337      17 -96.9237      18 -97.1842      19 -98.0198      20 -98.4355
      21 -97.3350      22 -98.2779      23 -97.9678      24 -97.3099      25 -97.6158
      26 -97.2374      27 -97.1495      28 -97.2024      29 -97.9542      30 -97.4417
      31 -98.7254      32 -97.4799      33 -97.3325      34 -97.3655      35 -97.8225
      36 -98.1323      37 -97.1815      38 -97.1983      39 -97.5376      40 -97.8010
      41 -97.0330      42 -97.5689      43 -97.8485      44 -98.2435      45 -97.5608
      46 -98.2165      47 -97.9275      48 -97.2981      49 -15.2910      50 -15.2816
      51 -43.4860      52 -43.0165      53 -43.3748      54 -43.3352      55 -43.6166
      56 -43.1223      57 -43.5510      58 -43.3571      59 -43.3640      60 -43.2056
      61 -43.4747      62 -43.1915      63 -54.6240      64 -54.7000      65 -54.7847
      66 -54.6094      67 -54.7295      68 -54.6803      69 -54.6601      70 -54.7467
      71 -54.7945      72 -54.7669      73 -54.8043      74 -54.7037      75 -43.7055
      76 -76.6479      77 -76.2561      78 -77.2209      79 -77.0800      80 -76.6636
      81 -76.1562      82 -76.9929      83 -76.9473      84 -93.5099
```

The point-charge model gives +0.246 eV for the images. Beyond 6.78 Å the 38 far atoms' potentials differ from the model's by −0.138 V, with a scatter of 0.174 V. So E_corr = 0.246 − (−1)(−0.138) = +0.108 eV.

E_defect − E_perfect = −1294.5287 − (−1320.6135) = 26.085 eV.

With the second sampling of k the same atoms gave this.

```
   1 F= -.12945319E+04 E0= -.12945319E+04  d E =-.121902E-14  mag=     1.9999
```

There the difference is −1294.5319 − (−1320.6149) = 26.083 eV. The error bar is √(0.002² + 0.174² + 0.003²), which is rounded to 0.18 eV.

Against the pure elements, with E_F = 0, E_f = 26.085 + (0.108) + (−52.817) − (−26.196) + (−1)(−0.590) = 0.16 ± 0.18 eV. It becomes 0.16 + (−1.78) − (−7.50) = 5.87 eV when fixed by the rival phases. The first start shown for this charge has a formation energy lower by 1.130 eV, and that one counts.

##### Its transition levels

Its lowest states cross where E_F = (−0.97 − (−6.04))/2 = 2.54 eV, from +1 to −1.

#### The H interstitial, from void 8

##### Charge +1

VASP printed this energy after each step of the relaxation, in eV, and then these last iterations.

```
   1 F= -.13238273E+04 E0= -.13238273E+04  d E =-.602804E-17
   1 F= -.13239322E+04 E0= -.13239322E+04  d E =-.132393E+04
   2 F= -.13239812E+04 E0= -.13239812E+04  d E =-.132398E+04
   3 F= -.13240053E+04 E0= -.13240053E+04  d E =-.132401E+04
   4 F= -.13240225E+04 E0= -.13240225E+04  d E =-.132402E+04
   5 F= -.13240378E+04 E0= -.13240378E+04  d E =-.132404E+04
   6 F= -.13240716E+04 E0= -.13240716E+04  d E =-.132407E+04
   7 F= -.13241028E+04 E0= -.13241028E+04  d E =-.132410E+04
   8 F= -.13241148E+04 E0= -.13241148E+04  d E =-.132411E+04
   9 F= -.13241298E+04 E0= -.13241298E+04  d E =-.132413E+04
  10 F= -.13241621E+04 E0= -.13241621E+04  d E =-.132416E+04
  11 F= -.13241790E+04 E0= -.13241790E+04  d E =-.132418E+04
  12 F= -.13241896E+04 E0= -.13241896E+04  d E =-.132419E+04
  13 F= -.13241993E+04 E0= -.13241993E+04  d E =-.132420E+04
  14 F= -.13242030E+04 E0= -.13242030E+04  d E =-.132420E+04
  15 F= -.13242086E+04 E0= -.13242086E+04  d E =-.132421E+04
  16 F= -.13242142E+04 E0= -.13242142E+04  d E =-.132421E+04
  17 F= -.13242179E+04 E0= -.13242179E+04  d E =-.132422E+04
  18 F= -.13242207E+04 E0= -.13242207E+04  d E =-.132422E+04
   1 F= -.13242221E+04 E0= -.13242221E+04  d E =-.227030E-13
   1 F= -.13242110E+04 E0= -.13242110E+04  d E =-.201939E-16
   1 F= -.13242246E+04 E0= -.13242246E+04  d E =-.115095E-15
   1 F= -.13242259E+04 E0= -.13242259E+04  d E =-.120588E-15

       N       E                     dE             d eps       ncg     rms          rms(c)
...
DAV:   7    -0.132422972152E+04    0.14087E-01   -0.43740E-02  1112   0.916E-01    0.449E-01
DAV:   8    -0.132422662181E+04    0.30997E-02   -0.14626E-02   904   0.372E-01    0.468E-01
DAV:   9    -0.132422670884E+04   -0.87028E-04   -0.22319E-02   960   0.318E-01    0.263E-01
DAV:  10    -0.132422632315E+04    0.38569E-03   -0.24898E-03   960   0.274E-01    0.184E-01
DAV:  11    -0.132422604992E+04    0.27323E-03   -0.58191E-04   520   0.118E-01    0.106E-01
DAV:  12    -0.132422593013E+04    0.11979E-03   -0.15533E-03   760   0.948E-02
   1 F= -.13242259E+04 E0= -.13242259E+04  d E =-.120588E-15

  free  energy   TOTEN  =     -1324.22593013 eV
  energy  without entropy=    -1324.22593013  energy(sigma->0) =    -1324.22593013
```

At this charge every ion could keep its nominal one. It started from PET-MAD's structure, slightly shaken. In 23 steps F fell by 0.40 eV, E0 ended at −1324.2259 eV, and the largest force ended at 0.081 eV/Å. Its electrons are even in number, and this run had no unpaired spins. The relaxation and the second sampling of k took 45 min of wall time on 16 CPU cores.

Its atoms are H 1, Cl 2 to 49, K 50 to 51, Zn 52 to 63, Cs 64 to 75, Au 76 to 83 and Tl 84 to 85. These are the relaxed atoms nearest to the defect, and any others that moved far.

| Atom | From the defect (Å) | Offset x, y, z (Å) | Moved (Å) |
|---|---|---|---|
| H1 (the defect's) | 0.00 | 0.00 0.00 0.00 |  |
| Cl30 | 1.47 | −0.99 0.90 0.61 | 1.34 |
| Cl10 | 1.67 | 1.26 −0.94 −0.56 | 0.29 |
| Au80 | 3.03 | −2.49 1.33 −1.09 | 0.68 |
| Tl84 | 3.18 | 1.18 −0.29 2.93 | 0.43 |
| Cl4 | 3.62 | 0.17 2.20 −2.87 | 0.10 |
| Cs71 | 3.68 | −2.91 −1.91 1.19 | 0.58 |
| Cl29 | 3.80 | −1.31 −2.86 −2.13 | 0.17 |
| Zn56 | 3.96 | 2.80 −2.71 −0.71 | 0.14 |
| Cl8 | 4.04 | 3.17 2.49 0.07 | 0.04 |
| K50 | 4.10 | 2.92 0.63 −2.81 | 0.29 |
| Au78 | 4.19 | 3.89 0.72 1.36 | 0.12 |
| Cs66 | 4.23 | 0.04 4.23 0.10 | 0.19 |
| Cl17 | 4.43 | 1.31 2.72 3.24 | 0.18 |
| Cl36 | 6.38 | −5.56 −0.96 2.99 | 0.36 |

VASP's levels round the last filled one were these, in eV.

```
 k-point     1 :       0.2300   -0.2300    0.2500
  band No.  band energies     occupation
    353      -0.4522      2.00000
    354      -0.2861      2.00000
    355      -0.2702      2.00000
    356      -0.2154      2.00000
    357      -0.0908      2.00000
    358      -0.0483      2.00000
    359       3.4747      0.00000
    360       3.6888      0.00000
    361       3.8034      0.00000
    362       3.9884      0.00000
    363       4.1247      0.00000
    364       4.1651      0.00000
```

The mean potential at the atoms differs from the perfect cell's so that +0.010 eV is added to each, and the perfect cell's highest filled level, −0.091 eV, is taken away. The shares are from VASP's projections on the atoms.

| Band | Level (eV) | Filling | Atoms spanned | Largest shares |
|---|---|---|---|---|
| 358 | 0.05 | 1.00 | 5.1 | Au77 34%, Au79 26%, Cl43 5% |
| 359 | 3.58 | 0.00 | 23.2 | Au81 10%, Au77 8%, Au80 7% |

VASP's potentials at the atoms were these, in eV.

```
       1 -40.6898       2 -97.3664       3 -97.2084       4 -97.2745       5 -97.1654
       6 -97.3793       7 -98.4266       8 -98.6703       9 -97.3880      10 -98.2032
      11 -97.5102      12 -97.6819      13 -98.5311      14 -97.4164      15 -96.9825
      16 -96.9683      17 -97.7710      18 -97.0616      19 -97.5396      20 -97.9675
      21 -98.4301      22 -98.0082      23 -98.2917      24 -97.9591      25 -97.1616
      26 -97.7704      27 -97.1599      28 -97.1242      29 -97.1361      30 -99.7385
      31 -98.5892      32 -98.8114      33 -97.5467      34 -97.2538      35 -97.2678
      36 -97.7595      37 -98.1787      38 -97.1236      39 -97.0143      40 -97.2187
      41 -97.7057      42 -97.1210      43 -97.5278      44 -97.9124      45 -98.4245
      46 -97.9697      47 -98.0640      48 -97.8930      49 -97.1534      50 -15.2424
      51 -15.1763      52 -43.6404      53 -42.9404      54 -43.2837      55 -43.4371
      56 -43.8639      57 -43.2432      58 -43.8229      59 -43.1266      60 -43.2283
      61 -43.4006      62 -43.3709      63 -43.1993      64 -54.5352      65 -54.5225
      66 -54.8710      67 -54.5758      68 -54.6078      69 -54.5146      70 -54.5102
      71 -54.6898      72 -54.6324      73 -54.6396      74 -54.7527      75 -54.5033
      76 -76.4473      77 -76.6862      78 -76.9058      79 -76.7113      80 -77.0433
      81 -76.7399      82 -77.0084      83 -76.6900      84 -93.7793      85 -93.4537
```

The point-charge model gives +0.246 eV for the images. Beyond 6.78 Å the 39 far atoms' potentials differ from the model's by −0.009 V, with a scatter of 0.032 V. So E_corr = 0.246 − (+1)(−0.009) = +0.255 eV.

E_defect − E_perfect = −1324.2259 − (−1320.6135) = −3.612 eV.

With the second sampling of k the same atoms gave this.

```
   1 F= -.13242276E+04 E0= -.13242276E+04  d E =-.517641E-25
```

There the difference is −1324.2276 − (−1320.6149) = −3.613 eV. The error bar is √(0.000² + 0.032² + 0.004²), which is rounded to 0.03 eV.

Against the pure elements, with E_F = 0, E_f = −3.612 + (0.255) − (−3.397) + (+1)(−0.590) = −0.55 ± 0.03 eV. It becomes −0.55 − (−0.57) = 0.02 eV when fixed by the rival phases.

##### Charge 0

VASP printed this energy after each step of the relaxation, in eV, and then these last iterations.

```
   1 F= -.13208216E+04 E0= -.13208216E+04  d E =-.142394E-30  mag=     1.0000
   1 F= -.13215189E+04 E0= -.13215189E+04  d E =-.132152E+04  mag=     1.0000
   2 F= -.13217812E+04 E0= -.13217812E+04  d E =-.132178E+04  mag=     1.0000
   3 F= -.13218832E+04 E0= -.13218832E+04  d E =-.132188E+04  mag=     1.0000
   4 F= -.13219138E+04 E0= -.13219138E+04  d E =-.132191E+04  mag=     1.0000
   5 F= -.13219323E+04 E0= -.13219323E+04  d E =-.132193E+04  mag=     1.0000
   6 F= -.13219432E+04 E0= -.13219432E+04  d E =-.132194E+04  mag=     1.0000
   7 F= -.13219507E+04 E0= -.13219507E+04  d E =-.132195E+04  mag=     1.0000
   8 F= -.13219543E+04 E0= -.13219543E+04  d E =-.132195E+04  mag=     1.0000
   9 F= -.13219558E+04 E0= -.13219558E+04  d E =-.132196E+04  mag=     1.0000
  10 F= -.13219570E+04 E0= -.13219570E+04  d E =-.132196E+04  mag=     1.0000
  11 F= -.13219604E+04 E0= -.13219604E+04  d E =-.132196E+04  mag=     1.0000
  12 F= -.13219617E+04 E0= -.13219617E+04  d E =-.132196E+04  mag=     1.0000
   1 F= -.13219617E+04 E0= -.13219617E+04  d E =-.591958E-14  mag=     1.0000

       N       E                     dE             d eps       ncg     rms          rms(c)
...
DAV:   3    -0.132196471681E+04    0.34724E-01   -0.14930E-01  1635   0.645E-01    0.614E-01
DAV:   4    -0.132196374548E+04    0.97133E-03   -0.54767E-02  1785   0.496E-01    0.457E-01
DAV:   5    -0.132196320671E+04    0.53877E-03   -0.75314E-03  1755   0.202E-01    0.270E-01
DAV:   6    -0.132196250563E+04    0.70109E-03   -0.86861E-04  1530   0.118E-01    0.121E-01
DAV:   7    -0.132196183598E+04    0.66965E-03   -0.98754E-04  1650   0.156E-01    0.702E-02
DAV:   8    -0.132196169372E+04    0.14225E-03   -0.85358E-04  1425   0.914E-02
   1 F= -.13219617E+04 E0= -.13219617E+04  d E =-.591958E-14  mag=     1.0000

  free  energy   TOTEN  =     -1321.96169372 eV
  energy  without entropy=    -1321.96169372  energy(sigma->0) =    -1321.96169372
```

It has 1 electron more than the nominal charges would give. It started from PET-MAD's structure, with the bonds round one or two ions bent to hold the extra charge, slightly shaken. In 14 steps F fell by 1.14 eV, E0 ended at −1321.9617 eV, and the largest force ended at 0.033 eV/Å. The cell's moment is 1.00 μB. The relaxation and the second sampling of k took 66 min of wall time on 60 CPU cores.

Its atoms are H 1, Cl 2 to 49, K 50 to 51, Zn 52 to 63, Cs 64 to 75, Au 76 to 83 and Tl 84 to 85. These are the relaxed atoms nearest to the defect, and any others that moved far or hold much spin, with the moments that VASP found in their spheres.

| Atom | From the defect (Å) | Offset x, y, z (Å) | Moved (Å) | Moment (μB) |
|---|---|---|---|---|
| H1 (the defect's) | 0.00 | 0.00 0.00 0.00 |  | 0.25 |
| Tl84 | 1.99 | 1.32 −0.96 1.13 | 0.16 | 0.15 |
| Cl30 | 2.18 | −2.03 0.79 −0.11 | 0.50 | 0.11 |
| Cl10 | 3.13 | 1.42 −1.99 −1.96 | 0.05 | 0.00 |
| Cl17 | 3.21 | 1.77 1.96 1.83 | 0.11 | 0.00 |
| Cl40 | 3.24 | −1.38 −1.29 2.63 | 0.11 | 0.00 |
| Cs66 | 3.38 | 0.21 3.07 −1.40 | 0.15 | 0.00 |
| Cs71 | 3.40 | −2.12 −2.55 −0.72 | 0.06 | 0.00 |
| Au80 | 3.67 | −2.79 0.77 −2.26 | 0.24 | 0.01 |
| Au83 | 3.81 | −0.08 2.13 3.16 | 0.05 | 0.00 |
| Cl8 | 4.07 | 3.48 1.60 −1.39 | 0.08 | 0.00 |
| Au78 | 4.16 | 4.16 −0.21 −0.12 | 0.10 | 0.01 |
| Cl4 | 4.64 | 0.35 1.30 −4.44 | 0.03 | 0.00 |
| Cl43 | 4.70 | −0.27 −4.51 1.30 | 0.02 | 0.00 |

VASP's levels round the last filled one were these, in eV.

```
 spin component 1
 k-point     1 :       0.2300   -0.2300    0.2500
  band No.  band energies     occupation
    354      -0.4086      1.00000
    355      -0.3666      1.00000
    356      -0.2964      1.00000
    357      -0.1499      1.00000
    358      -0.0879      1.00000
    359       0.5333      1.00000
    360       3.5378      0.00000
    361       3.7999      0.00000
    362       3.9995      0.00000
    363       4.0770      0.00000
    364       4.1771      0.00000
    365       4.2685      0.00000
 spin component 2
 k-point     1 :       0.2300   -0.2300    0.2500
  band No.  band energies     occupation
    353      -0.4408      1.00000
    354      -0.3804      1.00000
    355      -0.3632      1.00000
    356      -0.2920      1.00000
    357      -0.1458      1.00000
    358      -0.0851      1.00000
    359       2.1540      0.00000
    360       3.5481      0.00000
    361       3.8228      0.00000
    362       4.0123      0.00000
    363       4.0903      0.00000
    364       4.1986      0.00000
```

The mean potential at the atoms differs from the perfect cell's so that −0.004 eV is added to each, and the perfect cell's highest filled level, −0.091 eV, is taken away. The shares are from VASP's projections on the atoms.

| Spin | Band | Level (eV) | Filling | Atoms spanned | Largest shares |
|---|---|---|---|---|---|
| up | 359 | 0.62 | 1.00 | 6 | Tl84 26%, Cl30 23%, H1 18% |
| up | 360 | 3.63 | 0.00 | 18.7 | Au77 12%, Au81 11%, Au83 8% |
| down | 358 | 0.00 | 1.00 | 4.6 | Au77 36%, Au79 28%, Cl43 5% |
| down | 359 | 2.24 | 0.00 | 4.1 | Tl84 37%, H1 27%, Cl30 16% |

E_defect − E_perfect = −1321.9617 − (−1320.6135) = −1.348 eV.

With the second sampling of k the same atoms gave this.

```
   1 F= -.13219636E+04 E0= -.13219636E+04  d E =-.377500E-24  mag=     1.0000
```

There the difference is −1321.9636 − (−1320.6149) = −1.349 eV. The error bar is √(0.000² + 0.001²), which is rounded to 0.01 eV.

Against the pure elements, with E_F = 0, E_f = −1.348 − (−3.397) = 2.05 ± 0.01 eV. It becomes 2.05 − (−0.57) = 2.62 eV when fixed by the rival phases.

##### Charge −1

VASP printed this energy after each step of the relaxation, in eV, and then these last iterations.

```
   1 F= -.13171976E+04 E0= -.13171976E+04  d E =-.846637E-10  mag=     0.0002
   1 F= -.13180338E+04 E0= -.13180338E+04  d E =-.131803E+04  mag=    -0.0000
   2 F= -.13186466E+04 E0= -.13186466E+04  d E =-.131865E+04  mag=     0.0000
   3 F= -.13190046E+04 E0= -.13190046E+04  d E =-.131900E+04  mag=    -0.0000
   4 F= -.13191955E+04 E0= -.13191955E+04  d E =-.131920E+04  mag=     0.0000
   5 F= -.13194478E+04 E0= -.13194478E+04  d E =-.131945E+04  mag=     0.0000
   6 F= -.13196787E+04 E0= -.13196787E+04  d E =-.131968E+04  mag=    -0.0000
   7 F= -.13199068E+04 E0= -.13199068E+04  d E =-.131991E+04  mag=    -0.0000
   8 F= -.13201152E+04 E0= -.13201152E+04  d E =-.132012E+04  mag=    -0.0000
   9 F= -.13202000E+04 E0= -.13202000E+04  d E =-.132020E+04  mag=    -0.0000
  10 F= -.13202877E+04 E0= -.13202877E+04  d E =-.132029E+04  mag=    -0.0000
  11 F= -.13203195E+04 E0= -.13203195E+04  d E =-.132032E+04  mag=    -0.0000
  12 F= -.13203380E+04 E0= -.13203380E+04  d E =-.132034E+04  mag=     0.0000
  13 F= -.13203501E+04 E0= -.13203501E+04  d E =-.132035E+04  mag=    -0.0000
  14 F= -.13203561E+04 E0= -.13203561E+04  d E =-.132036E+04  mag=    -0.0000
  15 F= -.13203654E+04 E0= -.13203654E+04  d E =-.132037E+04  mag=     0.0000
  16 F= -.13203694E+04 E0= -.13203694E+04  d E =-.132037E+04  mag=     0.0000
  17 F= -.13203733E+04 E0= -.13203733E+04  d E =-.132037E+04  mag=    -0.0000
  18 F= -.13203760E+04 E0= -.13203760E+04  d E =-.132038E+04  mag=    -0.0000
   1 F= -.13203769E+04 E0= -.13203769E+04  d E =-.528146E-22  mag=    -0.0000

       N       E                     dE             d eps       ncg     rms          rms(c)
...
DAV:   3    -0.132037858514E+04    0.52002E-01   -0.24590E-01  1620   0.809E-01    0.632E-01
DAV:   4    -0.132037873586E+04   -0.15072E-03   -0.71931E-02  1980   0.581E-01    0.580E-01
DAV:   5    -0.132037837768E+04    0.35818E-03   -0.76799E-03  1650   0.201E-01    0.323E-01
DAV:   6    -0.132037755657E+04    0.82111E-03   -0.93190E-04  1620   0.155E-01    0.144E-01
DAV:   7    -0.132037700104E+04    0.55553E-03   -0.11727E-03  1740   0.152E-01    0.945E-02
DAV:   8    -0.132037693155E+04    0.69490E-04   -0.95641E-04  1440   0.750E-02
   1 F= -.13203769E+04 E0= -.13203769E+04  d E =-.528146E-22  mag=    -0.0000

  free  energy   TOTEN  =     -1320.37693155 eV
  energy  without entropy=    -1320.37693155  energy(sigma->0) =    -1320.37693155
```

It has 2 electrons more than the nominal charges would give. It started from PET-MAD's structure, with the bonds round one or two ions bent to hold the extra charge, slightly shaken. In 20 steps F fell by 3.18 eV, E0 ended at −1320.3769 eV, and the largest force ended at 0.045 eV/Å. The cell's moment is 0.00 μB. The relaxation and the second sampling of k took 37 min of wall time on 60 CPU cores.

Its atoms are H 1, Cl 2 to 49, K 50 to 51, Zn 52 to 63, Cs 64 to 75, Au 76 to 83 and Tl 84 to 85. These are the relaxed atoms nearest to the defect, and any others that moved far or hold much spin, with the moments that VASP found in their spheres.

| Atom | From the defect (Å) | Offset x, y, z (Å) | Moved (Å) | Moment (μB) |
|---|---|---|---|---|
| H1 (the defect's) | 0.00 | 0.00 0.00 0.00 |  | 0.00 |
| Tl84 | 1.96 | 1.16 −1.05 1.19 | 0.32 | 0.00 |
| Cs66 | 2.89 | 0.00 2.74 −0.92 | 0.57 | 0.00 |
| Cl30 | 3.05 | −2.88 0.99 −0.04 | 1.20 | 0.00 |
| Cl10 | 3.11 | 1.35 −2.15 −1.80 | 0.28 | 0.00 |
| Cs71 | 3.19 | −2.15 −2.31 −0.49 | 0.33 | 0.00 |
| Cl17 | 3.40 | 1.70 1.91 2.23 | 0.31 | 0.00 |
| Cl40 | 3.50 | −1.53 −1.21 2.91 | 0.15 | 0.00 |
| Cl8 | 3.83 | 3.35 1.53 −1.08 | 0.19 | 0.00 |
| Au80 | 4.03 | −3.21 0.84 −2.29 | 0.59 | 0.00 |
| Au83 | 4.09 | −0.19 2.13 3.49 | 0.16 | 0.00 |
| Au78 | 4.09 | 4.08 −0.31 0.12 | 0.26 | 0.00 |
| Cl4 | 4.32 | 0.19 1.24 −4.14 | 0.11 | 0.00 |
| Cl43 | 4.77 | −0.51 −4.48 1.54 | 0.07 | 0.00 |
| Cl12 | 5.37 | 4.76 −2.08 1.36 | 0.49 | 0.00 |
| Zn58 | 5.61 | −4.70 3.06 −0.12 | 0.36 | 0.00 |
| Cl31 | 5.77 | −4.40 3.03 2.18 | 0.32 | 0.00 |
| Cl26 | 5.91 | −3.74 0.84 −4.50 | 0.53 | 0.00 |
| Cs65 | 7.46 | −2.01 7.17 −0.57 | 0.33 | 0.00 |

VASP's levels round the last filled one were these, in eV. The second spin's were the same.

```
 spin component 1
 k-point     1 :       0.2300   -0.2300    0.2500
  band No.  band energies     occupation
    354      -0.4690      1.00000
    355      -0.4309      1.00000
    356      -0.2727      1.00000
    357      -0.2001      1.00000
    358      -0.1098      1.00000
    359       1.5204      1.00000
    360       3.5919      0.00000
    361       3.8255      0.00000
    362       4.0100      0.00000
    363       4.0774      0.00000
    364       4.1723      0.00000
    365       4.2791      0.00000
```

The mean potential at the atoms differs from the perfect cell's so that −0.003 eV is added to each, and the perfect cell's highest filled level, −0.091 eV, is taken away. The shares are from VASP's projections on the atoms.

| Band | Level (eV) | Filling | Atoms spanned | Largest shares |
|---|---|---|---|---|
| 359 | 1.61 | 1.00 | 3.2 | Tl84 43%, H1 35%, Au78 4% |
| 360 | 3.68 | 0.00 | 20 | Au81 11%, Au77 11%, Au79 9% |

VASP's potentials at the atoms were these, in eV.

```
       1 -33.8888       2 -97.5838       3 -97.3219       4 -97.3511       5 -97.2379
       6 -97.5630       7 -98.5594       8 -98.7534       9 -97.5152      10 -97.1883
      11 -97.2928      12 -97.4306      13 -97.8537      14 -97.0240      15 -97.1099
      16 -97.1481      17 -97.5281      18 -97.1860      19 -97.6340      20 -97.9747
      21 -98.5583      22 -98.1332      23 -98.0919      24 -97.9113      25 -97.2739
      26 -97.7411      27 -97.2489      28 -97.3008      29 -97.3146      30 -97.8152
      31 -98.4745      32 -98.6947      33 -97.3964      34 -97.4410      35 -97.4365
      36 -97.6677      37 -98.2381      38 -97.3674      39 -97.0410      40 -96.9997
      41 -97.7755      42 -97.2130      43 -97.5291      44 -98.1131      45 -98.5084
      46 -98.0210      47 -98.2112      48 -98.0440      49 -97.3105      50 -15.3443
      51 -15.4126      52 -43.7715      53 -43.1503      54 -43.3596      55 -43.5729
      56 -43.3045      57 -43.3937      58 -43.6583      59 -43.0259      60 -43.3805
      61 -43.5949      62 -43.5307      63 -43.2932      64 -54.6645      65 -54.5037
      66 -54.6405      67 -54.7096      68 -54.8247      69 -54.7386      70 -54.7618
      71 -54.6131      72 -54.7723      73 -54.5617      74 -54.6963      75 -54.7711
      76 -76.6275      77 -76.6804      78 -76.8890      79 -76.7798      80 -76.7479
      81 -76.8000      82 -76.9736      83 -76.6367      84 -92.5585      85 -93.7089
```

The point-charge model gives +0.246 eV for the images. Beyond 6.78 Å the 36 far atoms' potentials differ from the model's by −0.046 V, with a scatter of 0.053 V. So E_corr = 0.246 − (−1)(−0.046) = +0.200 eV.

E_defect − E_perfect = −1320.3769 − (−1320.6135) = 0.237 eV.

With the second sampling of k the same atoms gave this.

```
   1 F= -.13203785E+04 E0= -.13203785E+04  d E =-.724918E-30  mag=     0.0000
```

There the difference is −1320.3785 − (−1320.6149) = 0.236 eV. The error bar is √(0.000² + 0.053² + 0.002²), which is rounded to 0.06 eV.

Against the pure elements, with E_F = 0, E_f = 0.237 + (0.200) − (−3.397) + (−1)(−0.590) = 4.42 ± 0.06 eV. It becomes 4.42 − (−0.57) = 4.99 eV when fixed by the rival phases.

##### Its transition levels

Its lowest states cross where E_F = (4.42 − (−0.55))/2 = 2.49 eV, from +1 to −1.

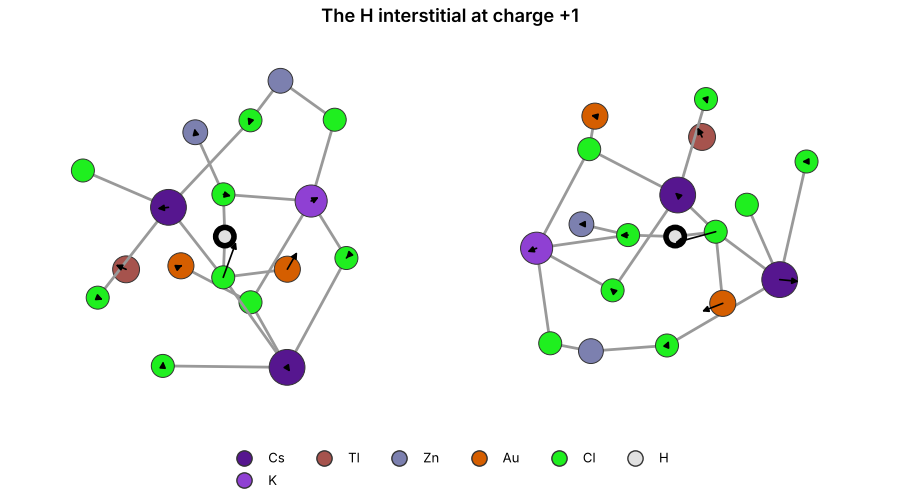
The relaxed atoms within 4.8 Å of the H interstitial at charge +1, in two views. The defect's own atom has a thick black ring. An arrow starts at an atom's new place and shows the move that brought it there, at true scale, where that is over 0.1 Å.

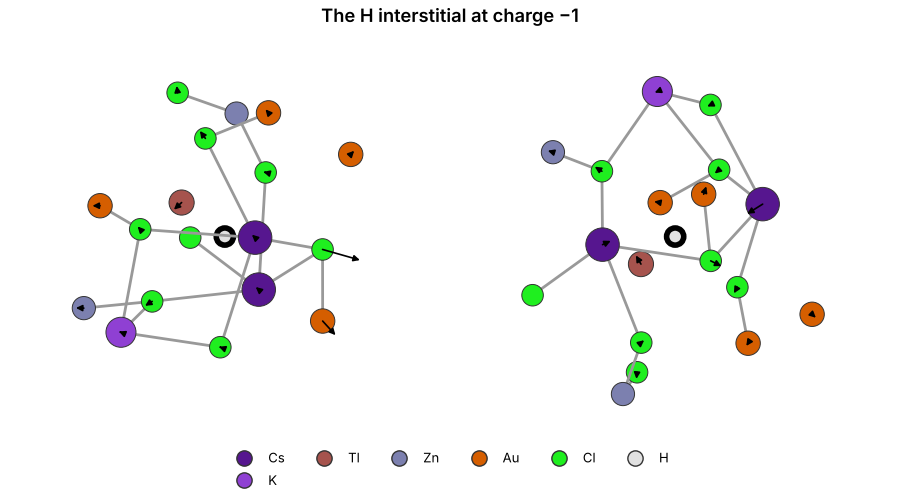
The relaxed atoms within 5.2 Å of the H interstitial at charge −1, in two views. The defect's own atom has a thick black ring. An arrow starts at an atom's new place and shows the move that brought it there, at true scale, where that is over 0.1 Å.

### All the dopants' energies

| Dopant | Charge | fixed by the rival phases (eV) | Error bar (eV) |
|---|---|---|---|
| Sc-on-Zn substitute | +1 | −0.43 | 0.05 |
| Sc-on-Zn substitute | 0 | 2.05 | 0.01 |
| Sc-on-Zn substitute | −1 | 3.55 | 0.09 |
| Ba-on-Au substitute | +1 | 0.18 | 0.06 |
| Ba-on-Au substitute | 0 | 3.05 | 0.01 |
| Ba-on-Au substitute | −1 | 4.80 | 0.20 |
| Li-on-Zn substitute | +1 | −0.12 | 0.32 |
| Li-on-Zn substitute | 0 | 0.45 | 0.01 |
| Li-on-Zn substitute | −1 | 1.57 | 0.02 |
| Ba-on-K substitute | +1 | −0.41 | 0.02 |
| Ba-on-K substitute | 0 | 2.44 | 0.01 |
| Ba-on-K substitute | −1 | 4.56 | 0.29 |
| S-on-Cl substitute | +1 | 0.65 | 0.07 |
| S-on-Cl substitute | 0 | 1.29 | 0.01 |
| S-on-Cl substitute | −1 | 2.92 | 0.04 |
| Ba-on-Tl substitute | +1 | −0.33 | 0.03 |
| Ba-on-Tl substitute | 0 | 2.54 | 0.01 |
| Ba-on-Tl substitute | −1 | 4.74 | 0.29 |
| H interstitial | +1 | 0.02 | 0.03 |
| H interstitial | 0 | 2.62 | 0.01 |
| H interstitial | −1 | 4.99 | 0.06 |

These are for a Fermi level at the valence band's top. A value that stays negative at the crystal's own Fermi level means that the dopant would alloy with it, or form a compound that wasn't counted.

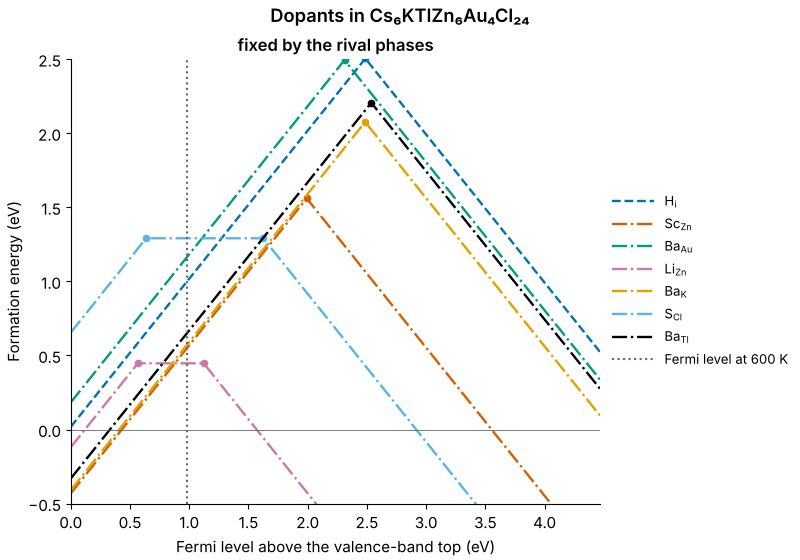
Each dopant's formation energy against the Fermi level, in the lowest of the charge states that gave an energy, at the chemical potentials that the neighbouring phases fix. A line's slope is the charge, and a dot is a transition level. Each dopant is as rich as its element and the binaries that were calculated allow, and its subscript is the site that it takes, or i between the sites. The dotted line is the Fermi level at which the undoped crystal is neutral at 600 K. Lines above 2.5 eV or below −0.5 eV are cut off.

| Dopant | Transition levels (eV above the valence band's top) |
|---|---|
| Sc-on-Zn substitute | (+1/−1) at 1.99 ± 0.05 |
| Ba-on-Au substitute | (+1/−1) at 2.31 ± 0.10; at −1 an electron is mainly on a host Au |
| Li-on-Zn substitute | (+1/0) at 0.57 ± 0.32; (0/−1) at 1.12 ± 0.02; at +1 a hole is mainly on a host Au |
| Ba-on-K substitute | (+1/−1) at 2.49 ± 0.14 |
| S-on-Cl substitute | (+1/0) at 0.64 ± 0.07; (0/−1) at 1.62 ± 0.03; at +1 a hole is mainly on a host Au |
| Ba-on-Tl substitute | (+1/−1) at 2.54 ± 0.14 |
| H interstitial | (+1/−1) at 2.49 ± 0.03; at −1 an electron is mainly on a host Tl |

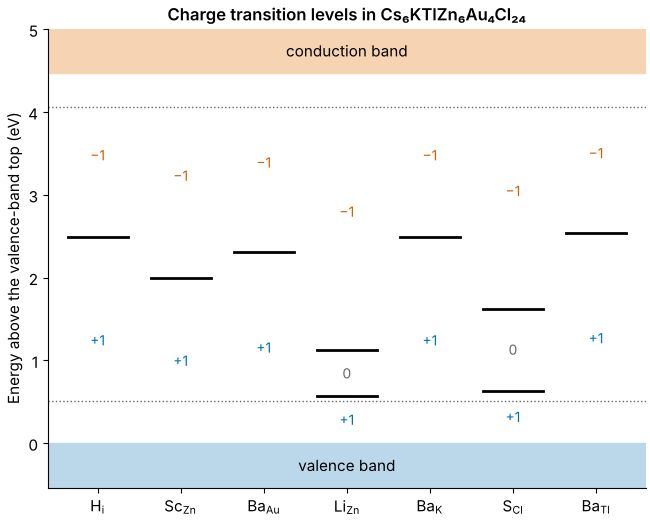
Each dopant's transition levels in the gap, as black bars, with the charge that it takes for a Fermi level between them. Only some charges were tried, so a level can be missing, most of all for a dear defect. One without a bar keeps one of those charges across the gap, and a range too narrow for a label has none. The band edges are HSE06's, and the dotted lines are those of r²SCAN+rVV10.

### What doping would give

For each dopant the neutrality of the crystal was solved again, with 1.0×10¹⁸ of its atoms per cm³ put in whether or not they would dissolve. The native defects reach equilibrium with them at 600 K, and all are then frozen and cooled to 300 K. Where native defects are cheap they take up a dopant's charge, and the carriers stay near the undoped crystal's, which has 2.6×10⁵ holes and under 1 electrons per cm³ when fixed by the rival phases. Electrons are taken to trap themselves, by 0.96 ± 0.06 eV with HSE06's edge, and those that have aren't counted as free.

| Dopant | Condition | Fermi level at 600 K (eV) | Commonest native defect (cm⁻³) | Fermi level at 300 K (eV) | Free holes (cm⁻³) | Free electrons (cm⁻³) | Self-trapped carriers (cm⁻³) | The sought free carrier, middle 68% of 150 draws from the error bars |
|---|---|---|---|---|---|---|---|---|
| Sc-on-Zn substitute | fixed by the rival phases | 1.12 | Tl-on-Cs antisite, 6.5×10²⁰ | 1.07 | 1.6×10³ | under 1 | under 1 | electrons, under 1 |
| Ba-on-Au substitute | fixed by the rival phases | 1.12 | Tl-on-Cs antisite, 6.5×10²⁰ | 1.07 | 1.6×10³ | under 1 | under 1 | electrons, under 1 |
| Li-on-Zn substitute | fixed by the rival phases | 0.96 | Tl-on-Cs antisite, 6.5×10²⁰ | 1.04 | 5.6×10³ | under 1 | under 1 | holes, 2.5×10³ to 2.5×10⁴ |
| Ba-on-K substitute | fixed by the rival phases | 1.12 | Tl-on-Cs antisite, 6.5×10²⁰ | 1.07 | 1.6×10³ | under 1 | under 1 | electrons, under 1 |
| S-on-Cl substitute | fixed by the rival phases | 0.98 | Tl-on-Cs antisite, 6.5×10²⁰ | 0.93 | 2.9×10⁵ | under 1 | under 1 | holes, 8.2×10⁴ to 1.0×10⁶ |
| Ba-on-Tl substitute | fixed by the rival phases | 1.12 | Tl-on-Cs antisite, 6.5×10²⁰ | 1.07 | 1.6×10³ | under 1 | under 1 | electrons, under 1 |
| H interstitial | fixed by the rival phases | 1.12 | Tl-on-Cs antisite, 6.5×10²⁰ | 1.07 | 1.6×10³ | under 1 | under 1 | electrons, under 1 |

### Limits

Each dopant was tried on one site, from one start for each charge, or from two spin states for a second carrier on an anion or in a d shell, and all of hydrogen's charges started from its neutral structure. One that would rather sit elsewhere, or pair with a native defect, could compensate itself, and that wasn't tested. The error bars leave out the cell's size and the functional.

For the Ba-on-K substitute at −1 the last electron's orbital lies largely on two host Au, 7.0 and 8.5 Å away, so the host may be trapping it rather than the defect; a level that involves such a charge is doubtful, as the charge correction puts the carrier at the defect.

## Optical transitions of the defects in polymorph F1 of Cs₆KTlZn₆Au₄Cl₂₄

Light moves an electron faster than the atoms can follow. So a defect absorbs at its level's distance from a band plus the energy by which its new charge then relaxes, and emits at that distance less the relaxation of its old one. Each of those relaxation energies needs one charge calculated with the atoms where the other charge had left them.

The supercell of 84 atoms, the settings of VASP's r²SCAN+rVV10, the formation energy and the crystal's chemical potentials are those of the native point defects. There the perfect cell's energy was −1320.6135 eV, and HSE06's band edges gave E_v = −0.590 eV and a gap of 4.47 eV.

In such a cell the atoms screen the old charge q′, and only the electrons screen the new one, q. A unit charge's images cost 0.5191 eV with the electronic permittivity (as DFT gave it for the dielectric response, with principal values of 2.85, 2.90 and 2.97) and 0.2460 eV with the static one, so the relaxed atoms hold a charge p = −q′(1 − 0.2460/0.5191). After Gake, Kumagai, Freysoldt and Oba, the correction is then the old charge's own, less 0.5191(q′ + p)², plus 0.5191(q + p)², less (q + p)C + (q − q′)C′. C is the constant by which the sudden change of potential at the far atoms differs from a point charge's, and C′ is the old charge's such constant, from its table. That point charge is put on the atom with the largest share of the orbital, if that is over a quarter, and otherwise on the defect. A transition's error bar has those two constants' scatter and the two states' change with k. Levels in the gap were taken with common defects first. The list needn't be complete, and some of its defects may be rare.

### The Tl-on-Cs antisite (0/−1)

Among the native defects, the two relaxed states gave these values.

| State | E_defect − E_perfect (eV) | Far atoms' constant (V) | E_corr (eV) | E_f against the pure elements, at E_F = 0 (eV) |
|---|---|---|---|---|
| Tl-on-Cs antisite at 0 | −25.911 | 0.000 | 0.000 | 2.35 |
| Tl-on-Cs antisite at −1 | −23.337 | −0.111 | 0.135 | 5.64 |

At charge 0, with the atoms of charge −1, VASP ended with these iterations and levels, in eV.

```
       N       E                     dE             d eps       ncg     rms          rms(c)
...
DAV:   2    -0.134470721601E+04    0.25868E+00   -0.20469E+00   968   0.892E+00    0.419E+00
DAV:   3    -0.134472252865E+04   -0.15313E-01   -0.42344E-01   960   0.251E+00    0.169E+00
DAV:   4    -0.134472228772E+04    0.24094E-03   -0.86274E-02   984   0.166E+00    0.692E-01
DAV:   5    -0.134472330872E+04   -0.10210E-02   -0.23669E-02   992   0.581E-01    0.284E-01
DAV:   6    -0.134472350808E+04   -0.19936E-03   -0.47635E-03   768   0.258E-01    0.161E-01
DAV:   7    -0.134472365421E+04   -0.14613E-03   -0.12065E-03   704   0.173E-01
   1 F= -.13447237E+04 E0= -.13447237E+04  d E =-.136961E-11

  free  energy   TOTEN  =     -1344.72365421 eV
  energy  without entropy=    -1344.72365421  energy(sigma->0) =    -1344.72365421

 k-point     1 :       0.2300   -0.2300    0.2500
  band No.  band energies     occupation
    355      -0.4436      2.00000
    356      -0.3588      2.00000
    357      -0.3195      2.00000
    358      -0.3004      2.00000
    359      -0.2053      2.00000
    360      -0.0255      2.00000
    361       0.3879      0.00000
    362       3.1253      0.00000
    363       3.6720      0.00000
    364       3.7728      0.00000
    365       3.8457      0.00000
    366       3.9302      0.00000
```

This single point took 3 min of wall time on 16 CPU cores. Its potentials at the atoms were these, and are compared with those of the old charge's relaxed cell. Its atoms are Cl 1 to 48, K 49 to 50, Zn 51 to 62, Cs 63 to 73, Au 74 to 81 and Tl 82 to 84.

```
       1 -97.4154       2 -97.2827       3 -97.1982       4 -97.2452       5 -97.5458
       6 -98.4762       7 -98.7886       8 -97.4333       9 -97.3091      10 -97.3608
      11 -97.7401      12 -98.0337      13 -97.4252      14 -97.0162      15 -97.2217
      16 -98.6590      17 -97.6125      18 -98.4091      19 -97.9645      20 -98.4039
      21 -97.9335      22 -97.9858      23 -97.7143      24 -97.1146      25 -97.3761
      26 -96.9167      27 -96.8149      28 -96.9428      29 -97.5203      30 -97.5487
      31 -98.4753      32 -97.4658      33 -97.3104      34 -97.1124      35 -97.6290
      36 -98.2089      37 -97.1667      38 -97.0567      39 -97.2793      40 -97.5971
      41 -97.1131      42 -97.4617      43 -98.4027      44 -99.4226      45 -96.9794
      46 -98.0228      47 -97.8534      48 -97.0777      49 -15.2328      50 -14.9348
      51 -43.7128      52 -43.1277      53 -43.0985      54 -43.4419      55 -43.3569
      56 -43.2351      57 -43.4742      58 -43.1353      59 -43.2231      60 -44.3675
      61 -43.3435      62 -42.8290      63 -54.5235      64 -54.8405      65 -55.0626
      66 -54.4718      67 -54.7323      68 -54.4846      69 -54.4866      70 -54.5944
      71 -54.5973      72 -54.7602      73 -54.6544      74 -76.7168      75 -76.6626
      76 -77.0472      77 -76.6581      78 -76.5106      79 -77.9688      80 -76.7998
      81 -78.6069      82 -93.5236      83 -93.8635      84 -93.5354
```

Here p = 0.526, and C = 0.037 V with a scatter of 0.035 V, so the correction is 0.135 − 0.5191 × (−0.474)² + 0.5191 × (0.526)² − (0.526)(0.037) − (+1)(−0.111) = +0.254 eV. Charge 0 then relaxes by (−1344.7236 + (0.254)) − (−1346.5248 + (0.000)) = 2.05 eV.

At charge −1, with the atoms of charge 0, VASP ended with these iterations and levels, in eV.

```
       N       E                     dE             d eps       ncg     rms          rms(c)
...
DAV:  11    -0.134292534549E+04   -0.42877E-02   -0.20034E-01  1890   0.172E+00    0.143E+00
DAV:  12    -0.134291877493E+04    0.65706E-02   -0.78351E-02  2010   0.825E-01    0.598E-01
DAV:  13    -0.134292367286E+04   -0.48979E-02   -0.29198E-02  1920   0.483E-01    0.315E-01
DAV:  14    -0.134292458153E+04   -0.90867E-03   -0.32360E-03  1815   0.285E-01    0.236E-01
DAV:  15    -0.134292523625E+04   -0.65472E-03   -0.24478E-03  1815   0.136E-01    0.990E-02
DAV:  16    -0.134292527923E+04   -0.42982E-04   -0.12869E-03  1635   0.126E-01
   1 F= -.13429253E+04 E0= -.13429253E+04  d E =-.524441E-13  mag=     1.0000

  free  energy   TOTEN  =     -1342.92527923 eV
  energy  without entropy=    -1342.92527923  energy(sigma->0) =    -1342.92527923

 spin component 1
 k-point     1 :       0.2300   -0.2300    0.2500
  band No.  band energies     occupation
    356      -0.3227      1.00000
    357      -0.2406      1.00000
    358      -0.2127      1.00000
    359       0.1212      1.00000
    360       0.1654      1.00000
    361       3.6523      1.00000
    362       3.8909      0.00000
    363       3.9825      0.00000
    364       4.0584      0.00000
    365       4.1831      0.00000
    366       4.2939      0.00000
    367       4.3895      0.00000
 spin component 2
 k-point     1 :       0.2300   -0.2300    0.2500
  band No.  band energies     occupation
    355      -0.3276      1.00000
    356      -0.2998      1.00000
    357      -0.2215      1.00000
    358      -0.1926      1.00000
    359       0.1588      1.00000
    360       0.2047      1.00000
    361       3.7538      0.00000
    362       3.9601      0.00000
    363       4.0317      0.00000
    364       4.1162      0.00000
    365       4.2442      0.00000
    366       4.3570      0.00000
```

This single point took 4 min of wall time on 60 CPU cores. Its potentials at the atoms were these, and are compared with those of the old charge's relaxed cell. Its atoms are Cl 1 to 48, K 49 to 50, Zn 51 to 62, Cs 63 to 73, Au 74 to 81 and Tl 82 to 84.

```
       1 -97.5143       2 -97.3250       3 -97.3401       4 -97.3573       5 -97.5018
       6 -98.2604       7 -98.5735       8 -97.4359       9 -97.3938      10 -97.4551
      11 -97.6099      12 -98.1587      13 -97.3356      14 -97.1323      15 -96.9814
      16 -97.5575      17 -97.1299      18 -97.3025      19 -98.0732      20 -98.2878
      21 -98.1174      22 -98.2805      23 -98.0763      24 -97.3852      25 -97.5491
      26 -97.3243      27 -97.3516      28 -97.3692      29 -97.4091      30 -98.1970
      31 -98.5864      32 -97.4715      33 -97.3294      34 -97.3952      35 -97.5650
      36 -98.1765      37 -97.2504      38 -97.1893      39 -97.0965      40 -97.4668
      41 -97.1422      42 -97.2868      43 -98.0410      44 -98.2694      45 -98.1299
      46 -98.2563      47 -98.0705      48 -97.3611      49 -15.3713      50 -15.3807
      51 -43.5813      52 -43.0811      53 -43.4573      54 -43.4865      55 -43.4974
      56 -43.3858      57 -43.5716      58 -43.1577      59 -43.4468      60 -43.4720
      61 -43.4748      62 -43.3931      63 -54.7501      64 -54.6724      65 -54.6780
      66 -54.8648      67 -54.7204      68 -54.7621      69 -54.5732      70 -54.7497
      71 -54.6782      72 -54.9247      73 -54.6962      74 -76.5724      75 -76.3698
      76 -76.7993      77 -76.4168      78 -76.5302      79 -76.2798      80 -76.7566
      81 -76.4366      82 -93.5295      83 -93.6214      84 -93.4080
```

Here p = 0.000, and C = −0.181 V with a scatter of 0.125 V, so the correction is 0.000 − 0.5191 × (0.000)² + 0.5191 × (−1.000)² − (−1.000)(−0.181) − (−1)(0.000) = +0.338 eV. Charge −1 then relaxes by (−1342.9253 + (0.338)) − (−1343.9506 + (0.135)) = 1.23 eV. At these atoms the electron is spread widely enough to count as a band's, so the defect's own relaxation energy may be larger than this.

The level is the difference of the two formation energies, 5.64 − (2.35) = 3.30 eV above the valence band. At charge −1 the electron is on a host Au 4.3 Å away. Charge −1 is never the lowest, so it is metastable. No band shape: the two structures differ by up to 1.2 Å, by a rebuilding or a change of site, so absorption and emission needn't belong to one cycle. A carrier spread out at the other charge's atoms, so the marked energies may be only bounds, with no band shape.

| The carrier comes from or goes to the | Zero-phonon line (eV) | Absorption (eV) | Emission (eV) | Width at 300 K (eV) |
|---|---|---|---|---|
| conduction band | 4.47 − 3.30 = 1.17 | 1.17 + 2.05 = 3.23 ± 0.24 | 1.17 − 1.23 = −0.06 ± 0.13 or less (so no light) |  |
| valence band | 3.30 | 3.30 + 1.23 = 4.53 ± 0.13 or more | 3.30 − 2.05 = 1.24 ± 0.24 |  |

### The Tl-on-Cs antisite (−1/−2)

Among the native defects, the two relaxed states gave these values.

| State | E_defect − E_perfect (eV) | Far atoms' constant (V) | E_corr (eV) | E_f against the pure elements, at E_F = 0 (eV) |
|---|---|---|---|---|
| Tl-on-Cs antisite at −1 | −23.337 | −0.111 | 0.135 | 5.64 |
| Tl-on-Cs antisite at −2 | −21.974 | −0.138 | 0.708 | 8.17 |

At charge −1, with the atoms of charge −2, VASP ended with these iterations and levels, in eV.

```
       N       E                     dE             d eps       ncg     rms          rms(c)
...
DAV:  11    -0.134289701118E+04   -0.10358E-01   -0.36410E-01  1710   0.186E+00    0.180E+00
DAV:  12    -0.134288528524E+04    0.11726E-01   -0.65428E-02  1995   0.776E-01    0.955E-01
DAV:  13    -0.134288763039E+04   -0.23451E-02   -0.48053E-02  2100   0.627E-01    0.392E-01
DAV:  14    -0.134288818339E+04   -0.55300E-03   -0.91481E-03  1815   0.348E-01    0.333E-01
DAV:  15    -0.134288803534E+04    0.14805E-03   -0.28703E-03  1890   0.132E-01    0.201E-01
DAV:  16    -0.134288792377E+04    0.11157E-03   -0.79626E-04  1350   0.160E-01
   1 F= -.13428879E+04 E0= -.13428879E+04  d E =-.254625E-08  mag=     1.0000

  free  energy   TOTEN  =     -1342.88792377 eV
  energy  without entropy=    -1342.88792377  energy(sigma->0) =    -1342.88792377

 spin component 1
 k-point     1 :       0.2300   -0.2300    0.2500
  band No.  band energies     occupation
    356      -0.4655      1.00000
    357      -0.4236      1.00000
    358      -0.3927      1.00000
    359      -0.2916      1.00000
    360      -0.2195      1.00000
    361      -0.1062      1.00000
    362       3.3944      0.00000
    363       3.7135      0.00000
    364       3.8993      0.00000
    365       3.9505      0.00000
    366       4.0471      0.00000
    367       4.1418      0.00000
 spin component 2
 k-point     1 :       0.2300   -0.2300    0.2500
  band No.  band energies     occupation
    355      -0.5005      1.00000
    356      -0.4479      1.00000
    357      -0.4067      1.00000
    358      -0.2942      1.00000
    359      -0.2472      1.00000
    360      -0.0999      1.00000
    361       0.0566      0.00000
    362       3.4496      0.00000
    363       3.7270      0.00000
    364       3.9235      0.00000
    365       3.9719      0.00000
    366       4.0986      0.00000
```

This single point took 2 min of wall time on 60 CPU cores. Its potentials at the atoms were these, and are compared with those of the old charge's relaxed cell. Its atoms are Cl 1 to 48, K 49 to 50, Zn 51 to 62, Cs 63 to 73, Au 74 to 81 and Tl 82 to 84.

```
       1 -97.5472       2 -97.2373       3 -97.1663       4 -97.1872       5 -97.6765
       6 -98.5355       7 -98.7830       8 -97.4945       9 -97.3047      10 -97.3166
      11 -97.7838      12 -98.1073      13 -97.3943      14 -96.9654      15 -97.0868
      16 -97.8024      17 -97.8675      18 -96.9578      19 -98.0375      20 -98.4729
      21 -98.0313      22 -98.0495      23 -97.9863      24 -97.2353      25 -97.5687
      26 -97.3093      27 -97.1948      28 -97.0778      29 -97.7301      30 -97.5969
      31 -98.5818      32 -97.5596      33 -97.2003      34 -97.2122      35 -97.6370
      36 -98.2047      37 -97.1597      38 -97.0290      39 -97.2171      40 -97.6598
      41 -97.1064      42 -97.5532      43 -98.0426      44 -97.4258      45 -97.7620
      46 -98.0674      47 -97.8739      48 -97.1603      49 -15.3031      50 -15.2730
      51 -43.7663      52 -43.0630      53 -43.2775      54 -43.4967      55 -43.3864
      56 -43.2566      57 -43.5598      58 -43.1498      59 -43.2587      60 -43.6465
      61 -43.3692      62 -43.2755      63 -54.6267      64 -54.8859      65 -54.7646
      66 -54.7079      67 -54.8322      68 -54.6161      69 -54.6023      70 -54.7687
      71 -54.7023      72 -54.7423      73 -54.6250      74 -76.6460      75 -76.8193
      76 -76.9367      77 -76.7664      78 -76.6516      79 -77.0579      80 -76.8354
      81 -76.8121      82 -93.4614      83 -93.7308      84 -93.5566
```

Here p = 1.052, and C = 0.065 V with a scatter of 0.044 V, so the correction is 0.708 − 0.5191 × (−0.948)² + 0.5191 × (0.052)² − (0.052)(0.065) − (+1)(−0.138) = +0.378 eV. Charge −1 then relaxes by (−1342.8879 + (0.378)) − (−1343.9506 + (0.135)) = 1.31 eV. At these atoms the hole is spread widely enough to count as a band's, so the defect's own relaxation energy may be larger than this.

At charge −2, with the atoms of charge −1, VASP ended with these iterations and levels, in eV.

```
       N       E                     dE             d eps       ncg     rms          rms(c)
...
DAV:   2    -0.134166940733E+04    0.26338E+00   -0.19436E+00   968   0.899E+00    0.410E+00
DAV:   3    -0.134168992768E+04   -0.20520E-01   -0.43873E-01   920   0.203E+00    0.167E+00
DAV:   4    -0.134168905334E+04    0.87434E-03   -0.69550E-02   984   0.124E+00    0.689E-01
DAV:   5    -0.134169001174E+04   -0.95840E-03   -0.20035E-02  1016   0.441E-01    0.282E-01
DAV:   6    -0.134169023467E+04   -0.22293E-03   -0.38774E-03   744   0.240E-01    0.150E-01
DAV:   7    -0.134169040163E+04   -0.16696E-03   -0.97915E-04   664   0.151E-01
   1 F= -.13416904E+04 E0= -.13416904E+04  d E =-.761747E-13

  free  energy   TOTEN  =     -1341.69040163 eV
  energy  without entropy=    -1341.69040163  energy(sigma->0) =    -1341.69040163

 k-point     1 :       0.2300   -0.2300    0.2500
  band No.  band energies     occupation
    356       0.1004      2.00000
    357       0.1996      2.00000
    358       0.4381      2.00000
    359       0.5769      2.00000
    360       0.8727      2.00000
    361       2.6649      2.00000
    362       3.4746      0.00000
    363       3.7221      0.00000
    364       3.8559      0.00000
    365       3.9759      0.00000
    366       4.1647      0.00000
    367       4.2793      0.00000
```

This single point took 7 min of wall time on 16 CPU cores. Its potentials at the atoms were these, and are compared with those of the old charge's relaxed cell. Its atoms are Cl 1 to 48, K 49 to 50, Zn 51 to 62, Cs 63 to 73, Au 74 to 81 and Tl 82 to 84.

```
       1 -97.8128       2 -97.3887       3 -97.5284       4 -97.4807       5 -97.7668
       6 -98.7097       7 -98.9384       8 -97.8098       9 -97.6131      10 -97.6317
      11 -97.7875      12 -98.2275      13 -97.3627      14 -97.1052      15 -96.8727
      16 -97.2505      17 -96.4058      18 -96.5631      19 -98.2821      20 -98.7405
      21 -98.3471      22 -98.3443      23 -97.9588      24 -97.4587      25 -97.5518
      26 -97.0767      27 -97.1657      28 -97.3726      29 -97.4600      30 -96.8499
      31 -98.6399      32 -97.3735      33 -97.3278      34 -97.4527      35 -97.7890
      36 -98.2828      37 -97.1970      38 -97.1318      39 -97.1568      40 -97.7711
      41 -97.4004      42 -97.7701      43 -97.3559      44 -97.2436      45 -96.8610
      46 -98.3406      47 -98.1092      48 -97.3791      49 -15.6758      50 -15.1834
      51 -43.9576      52 -42.9134      53 -43.4828      54 -43.8089      55 -43.6703
      56 -43.5364      57 -43.3604      58 -43.2148      59 -43.5338      60 -41.9685
      61 -43.5667      62 -43.0087      63 -54.6490      64 -54.6970      65 -54.7130
      66 -54.8598      67 -54.8155      68 -54.9519      69 -54.8311      70 -55.0148
      71 -54.6470      72 -54.8259      73 -54.6348      74 -76.9811      75 -76.9903
      76 -77.1531      77 -76.9336      78 -76.6574      79 -74.7793      80 -76.9378
      81 -75.7296      82 -93.4487      83 -93.7529      84 -93.4674
```

Here p = 0.526, and C = −0.042 V with a scatter of 0.033 V, so the correction is 0.135 − 0.5191 × (−0.474)² + 0.5191 × (−1.474)² − (−1.474)(−0.042) − (−1)(−0.111) = +0.972 eV. Charge −2 then relaxes by (−1341.6904 + (0.972)) − (−1342.5870 + (0.708)) = 1.16 eV.

The level is the difference of the two formation energies, 8.17 − (5.64) = 2.53 eV above the valence band. At charge −1 the electron is on a host Au 4.3 Å away. At charge −2 an electron is on a host Au 4.6 Å away. Charge −1 is never the lowest, so it is metastable. No band shape: the two structures differ by up to 1.3 Å, by a rebuilding or a change of site, so absorption and emission needn't belong to one cycle. A carrier spread out at the other charge's atoms, so the marked energies may be only bounds, with no band shape.

| The carrier comes from or goes to the | Zero-phonon line (eV) | Absorption (eV) | Emission (eV) | Width at 300 K (eV) |
|---|---|---|---|---|
| conduction band | 4.47 − 2.53 = 1.94 | 1.94 + 1.31 = 3.25 ± 0.14 or more | 1.94 − 1.16 = 0.78 ± 0.25 |  |
| valence band | 2.53 | 2.53 + 1.16 = 3.69 ± 0.25 | 2.53 − 1.31 = 1.22 ± 0.14 or less |  |

### The K-on-Cs antisite (0/−1)

Among the native defects, the two relaxed states gave these values.

| State | E_defect − E_perfect (eV) | Far atoms' constant (V) | E_corr (eV) | E_f against the pure elements, at E_F = 0 (eV) |
|---|---|---|---|---|
| K-on-Cs antisite at 0 | 19.074 | 0.000 | 0.000 | 0.22 |
| K-on-Cs antisite at −1 | 21.540 | −0.020 | 0.226 | 3.50 |

At charge 0, with the atoms of charge −1, VASP ended with these iterations and levels, in eV.

```
       N       E                     dE             d eps       ncg     rms          rms(c)
...
DAV:   2    -0.129969977142E+04    0.25173E+00   -0.20148E+00   984   0.885E+00    0.416E+00
DAV:   3    -0.129971551965E+04   -0.15748E-01   -0.40774E-01   928   0.243E+00    0.168E+00
DAV:   4    -0.129971546257E+04    0.57079E-04   -0.81240E-02  1008   0.160E+00    0.657E-01
DAV:   5    -0.129971654649E+04   -0.10839E-02   -0.21824E-02   984   0.555E-01    0.270E-01
DAV:   6    -0.129971678598E+04   -0.23949E-03   -0.44340E-03   768   0.246E-01    0.156E-01
DAV:   7    -0.129971694902E+04   -0.16304E-03   -0.11023E-03   680   0.165E-01
   1 F= -.12997169E+04 E0= -.12997169E+04  d E =-.205425E-28

  free  energy   TOTEN  =     -1299.71694902 eV
  energy  without entropy=    -1299.71694902  energy(sigma->0) =    -1299.71694902

 k-point     1 :       0.2300   -0.2300    0.2500
  band No.  band energies     occupation
    352      -0.4717      2.00000
    353      -0.4553      2.00000
    354      -0.4342      2.00000
    355      -0.3747      2.00000
    356      -0.3358      2.00000
    357      -0.1213      2.00000
    358       0.2472      0.00000
    359       2.9745      0.00000
    360       3.5943      0.00000
    361       3.6673      0.00000
    362       3.8192      0.00000
    363       3.9819      0.00000
```

This single point took 4 min of wall time on 16 CPU cores. Its potentials at the atoms were these, and are compared with those of the old charge's relaxed cell. Its atoms are Cl 1 to 48, K 49 to 51, Zn 52 to 63, Cs 64 to 74, Au 75 to 82 and Tl 83 to 84.

```
       1 -97.4628       2 -97.4115       3 -97.2714       4 -97.2851       5 -97.6127
       6 -98.6011       7 -98.8664       8 -97.5007       9 -97.3874      10 -97.4010
      11 -97.8359      12 -98.0970      13 -97.5331      14 -97.1131      15 -97.3082
      16 -98.8086      17 -97.7040      18 -98.5562      19 -98.0711      20 -98.4984
      21 -98.0513      22 -98.0644      23 -97.7809      24 -97.1983      25 -97.4713
      26 -96.9985      27 -96.8954      28 -97.0501      29 -97.6152      30 -97.5596
      31 -98.5665      32 -97.5399      33 -97.3808      34 -97.2036      35 -97.7305
      36 -98.3315      37 -97.2649      38 -97.1729      39 -97.3792      40 -97.6960
      41 -97.2140      42 -97.5737      43 -98.5086      44 -99.5724      45 -97.0598
      46 -98.1440      47 -97.9424      48 -97.1640      49 -15.2878      50 -15.3709
      51 -15.0351      52 -43.8000      53 -43.2331      54 -43.1849      55 -43.5318
      56 -43.4261      57 -43.3366      58 -43.5462      59 -43.2426      60 -43.3147
      61 -44.4896      62 -43.4412      63 -42.9021      64 -54.6333      65 -54.9533
      66 -55.1847      67 -54.5515      68 -54.8318      69 -54.5401      70 -54.5679
      71 -54.6755      72 -54.6728      73 -54.8729      74 -54.7370      75 -76.6015
      76 -76.7901      77 -77.1097      78 -76.7639      79 -76.5908      80 -78.1384
      81 -76.8990      82 -78.8007      83 -93.9318      84 -93.6294
```

Here p = 0.526, and C = 0.033 V with a scatter of 0.036 V, so the correction is 0.226 − 0.5191 × (−0.474)² + 0.5191 × (0.526)² − (0.526)(0.033) − (+1)(−0.020) = +0.256 eV. Charge 0 then relaxes by (−1299.7169 + (0.256)) − (−1301.5397 + (0.000)) = 2.08 eV.

At charge −1, with the atoms of charge 0, VASP ended with these iterations and levels, in eV.

```
       N       E                     dE             d eps       ncg     rms          rms(c)
...
DAV:  11    -0.129803959501E+04   -0.21577E-02   -0.18972E-01  1935   0.166E+00    0.140E+00
DAV:  12    -0.129803365389E+04    0.59411E-02   -0.79887E-02  2010   0.799E-01    0.550E-01
DAV:  13    -0.129803818153E+04   -0.45276E-02   -0.24956E-02  1980   0.503E-01    0.301E-01
DAV:  14    -0.129803918829E+04   -0.10068E-02   -0.31780E-03  1845   0.285E-01    0.215E-01
DAV:  15    -0.129803979700E+04   -0.60871E-03   -0.22508E-03  1830   0.139E-01    0.964E-02
DAV:  16    -0.129803982274E+04   -0.25736E-04   -0.13156E-03  1680   0.116E-01
   1 F= -.12980398E+04 E0= -.12980398E+04  d E =-.132802E-15  mag=     1.0000

  free  energy   TOTEN  =     -1298.03982274 eV
  energy  without entropy=    -1298.03982274  energy(sigma->0) =    -1298.03982274

 spin component 1
 k-point     1 :       0.2300   -0.2300    0.2500
  band No.  band energies     occupation
    353      -0.4138      1.00000
    354      -0.3621      1.00000
    355      -0.3231      1.00000
    356       0.0319      1.00000
    357       0.0920      1.00000
    358       3.5570      1.00000
    359       3.8367      0.00000
    360       3.9708      0.00000
    361       4.0212      0.00000
    362       4.1361      0.00000
    363       4.2464      0.00000
    364       4.3263      0.00000
 spin component 2
 k-point     1 :       0.2300   -0.2300    0.2500
  band No.  band energies     occupation
    352      -0.4182      1.00000
    353      -0.3869      1.00000
    354      -0.3423      1.00000
    355      -0.3046      1.00000
    356       0.0699      1.00000
    357       0.1339      1.00000
    358       3.6636      0.00000
    359       3.9142      0.00000
    360       4.0411      0.00000
    361       4.0661      0.00000
    362       4.1884      0.00000
    363       4.3291      0.00000
```

This single point took 6 min of wall time on 60 CPU cores. Its potentials at the atoms were these, and are compared with those of the old charge's relaxed cell. Its atoms are Cl 1 to 48, K 49 to 51, Zn 52 to 63, Cs 64 to 74, Au 75 to 82 and Tl 83 to 84.

```
       1 -97.6394       2 -97.4099       3 -97.4430       4 -97.4643       5 -97.5688
       6 -98.3495       7 -98.6712       8 -97.5240       9 -97.4747      10 -97.5151
      11 -97.6207      12 -98.2372      13 -97.4141      14 -97.2375      15 -97.1012
      16 -97.6451      17 -97.2099      18 -97.3680      19 -98.1576      20 -98.3647
      21 -98.2159      22 -98.3652      23 -98.1621      24 -97.4738      25 -97.6373
      26 -97.4140      27 -97.4503      28 -97.4558      29 -97.4923      30 -98.2706
      31 -98.6791      32 -97.5601      33 -97.4301      34 -97.4921      35 -97.6654
      36 -98.2786      37 -97.3552      38 -97.2780      39 -97.1738      40 -97.5930
      41 -97.2371      42 -97.3648      43 -98.1290      44 -98.3372      45 -98.2165
      46 -98.3591      47 -98.1694      48 -97.4623      49 -15.4711      50 -15.4299
      51 -15.4757      52 -43.6718      53 -43.1889      54 -43.5426      55 -43.5741
      56 -43.5823      57 -43.4784      58 -43.6628      59 -43.2393      60 -43.5511
      61 -43.5475      62 -43.5737      63 -43.4816      64 -54.8621      65 -54.7757
      66 -54.7807      67 -54.9719      68 -54.8074      69 -54.8310      70 -54.6503
      71 -54.8498      72 -54.7643      73 -55.0079      74 -54.7842      75 -76.6196
      76 -76.4604      77 -76.8655      78 -76.5146      79 -76.6227      80 -76.3404
      81 -76.8591      82 -76.5133      83 -93.6839      84 -93.5424
```

Here p = 0.000, and C = −0.181 V with a scatter of 0.128 V, so the correction is 0.000 − 0.5191 × (0.000)² + 0.5191 × (−1.000)² − (−1.000)(−0.181) − (−1)(0.000) = +0.338 eV. Charge −1 then relaxes by (−1298.0398 + (0.338)) − (−1299.0736 + (0.226)) = 1.15 eV. At these atoms the electron is spread widely enough to count as a band's, so the defect's own relaxation energy may be larger than this.

The level is the difference of the two formation energies, 3.50 − (0.22) = 3.28 eV above the valence band. At charge −1 the electron is on a host Au 4.2 Å away. Charge −1 is never the lowest, so it is metastable. No band shape: the two structures differ by up to 1.3 Å, by a rebuilding or a change of site, so absorption and emission needn't belong to one cycle. A carrier spread out at the other charge's atoms, so the marked energies may be only bounds, with no band shape.

| The carrier comes from or goes to the | Zero-phonon line (eV) | Absorption (eV) | Emission (eV) | Width at 300 K (eV) |
|---|---|---|---|---|
| conduction band | 4.47 − 3.28 = 1.19 | 1.19 + 2.08 = 3.27 ± 0.25 | 1.19 − 1.15 = 0.04 ± 0.13 or less |  |
| valence band | 3.28 | 3.28 + 1.15 = 4.43 ± 0.13 or more | 3.28 − 2.08 = 1.20 ± 0.25 |  |

### The K-on-Cs antisite (−1/−2)

Among the native defects, the two relaxed states gave these values.

| State | E_defect − E_perfect (eV) | Far atoms' constant (V) | E_corr (eV) | E_f against the pure elements, at E_F = 0 (eV) |
|---|---|---|---|---|
| K-on-Cs antisite at −1 | 21.540 | −0.020 | 0.226 | 3.50 |
| K-on-Cs antisite at −2 | 22.806 | −0.049 | 0.886 | 6.02 |

At charge −1, with the atoms of charge −2, VASP ended with these iterations and levels, in eV.

```
       N       E                     dE             d eps       ncg     rms          rms(c)
...
DAV:  11    -0.129803596494E+04   -0.79055E-02   -0.35974E-01  1635   0.177E+00    0.177E+00
DAV:  12    -0.129802477476E+04    0.11190E-01   -0.65745E-02  2010   0.787E-01    0.912E-01
DAV:  13    -0.129802788360E+04   -0.31088E-02   -0.44488E-02  2085   0.628E-01    0.377E-01
DAV:  14    -0.129802878863E+04   -0.90503E-03   -0.84318E-03  1875   0.363E-01    0.315E-01
DAV:  15    -0.129802868793E+04    0.10070E-03   -0.26871E-03  1920   0.143E-01    0.180E-01
DAV:  16    -0.129802873534E+04   -0.47405E-04   -0.10008E-03  1575   0.129E-01
   1 F= -.12980287E+04 E0= -.12980287E+04  d E =-.245674E-09  mag=     1.0000

  free  energy   TOTEN  =     -1298.02873534 eV
  energy  without entropy=    -1298.02873534  energy(sigma->0) =    -1298.02873534

 spin component 1
 k-point     1 :       0.2300   -0.2300    0.2500
  band No.  band energies     occupation
    353      -0.5804      1.00000
    354      -0.5388      1.00000
    355      -0.4739      1.00000
    356      -0.4315      1.00000
    357      -0.3053      1.00000
    358      -0.1986      1.00000
    359       3.3308      0.00000
    360       3.6271      0.00000
    361       3.8343      0.00000
    362       3.8933      0.00000
    363       3.9829      0.00000
    364       4.1570      0.00000
 spin component 2
 k-point     1 :       0.2300   -0.2300    0.2500
  band No.  band energies     occupation
    352      -0.5789      1.00000
    353      -0.5615      1.00000
    354      -0.5211      1.00000
    355      -0.4350      1.00000
    356      -0.3300      1.00000
    357      -0.1938      1.00000
    358      -0.0258      0.00000
    359       3.3849      0.00000
    360       3.6408      0.00000
    361       3.8536      0.00000
    362       3.9213      0.00000
    363       4.0522      0.00000
```

This single point took 5 min of wall time on 60 CPU cores. Its potentials at the atoms were these, and are compared with those of the old charge's relaxed cell. Its atoms are Cl 1 to 48, K 49 to 51, Zn 52 to 63, Cs 64 to 74, Au 75 to 82 and Tl 83 to 84.

```
       1 -97.6481       2 -97.3146       3 -97.2386       4 -97.2623       5 -97.7409
       6 -98.6452       7 -98.8764       8 -97.5648       9 -97.4061      10 -97.4523
      11 -97.8816      12 -98.2307      13 -97.4776      14 -97.0571      15 -97.2003
      16 -97.8939      17 -97.9498      18 -96.9577      19 -98.1371      20 -98.5740
      21 -98.0831      22 -98.1566      23 -98.0377      24 -97.3134      25 -97.6433
      26 -97.3822      27 -97.2893      28 -97.1595      29 -97.8078      30 -97.6962
      31 -98.6933      32 -97.6409      33 -97.2978      34 -97.3252      35 -97.7322
      36 -98.3019      37 -97.2358      38 -97.1268      39 -97.2967      40 -97.7511
      41 -97.1933      42 -97.6419      43 -98.1393      44 -97.5057      45 -97.8477
      46 -98.2065      47 -98.0022      48 -97.2662      49 -15.4143      50 -15.3510
      51 -15.3568      52 -43.8561      53 -43.1627      54 -43.3566      55 -43.5731
      56 -43.5008      57 -43.3359      58 -43.6675      59 -43.2379      60 -43.3745
      61 -43.7284      62 -43.4799      63 -43.3564      64 -54.7307      65 -54.9729
      66 -54.8425      67 -54.7897      68 -54.9415      69 -54.6769      70 -54.6934
      71 -54.8744      72 -54.8061      73 -54.8256      74 -54.7116      75 -76.6682
      76 -76.9272      77 -77.0162      78 -76.8641      79 -76.7175      80 -77.1430
      81 -76.9387      82 -76.8726      83 -93.8019      84 -93.6618
```

Here p = 1.052, and C = 0.063 V with a scatter of 0.044 V, so the correction is 0.886 − 0.5191 × (−0.948)² + 0.5191 × (0.052)² − (0.052)(0.063) − (+1)(−0.049) = +0.467 eV. Charge −1 then relaxes by (−1298.0287 + (0.467)) − (−1299.0736 + (0.226)) = 1.29 eV. At these atoms the hole is spread widely enough to count as a band's, so the defect's own relaxation energy may be larger than this.

At charge −2, with the atoms of charge −1, VASP ended with these iterations and levels, in eV.

```
       N       E                     dE             d eps       ncg     rms          rms(c)
...
DAV:   3    -0.129691534757E+04   -0.22725E-01   -0.43925E-01   864   0.189E+00    0.167E+00
DAV:   4    -0.129691419262E+04    0.11550E-02   -0.64484E-02  1000   0.124E+00    0.683E-01
DAV:   5    -0.129691515356E+04   -0.96094E-03   -0.20174E-02  1000   0.444E-01    0.280E-01
DAV:   6    -0.129691540279E+04   -0.24922E-03   -0.37512E-03   744   0.229E-01    0.153E-01
DAV:   7    -0.129691557152E+04   -0.16873E-03   -0.91794E-04   624   0.165E-01    0.547E-02
DAV:   8    -0.129691560389E+04   -0.32371E-04   -0.44411E-04   512   0.747E-02
   1 F= -.12969156E+04 E0= -.12969156E+04  d E =-.117985E-14

  free  energy   TOTEN  =     -1296.91560389 eV
  energy  without entropy=    -1296.91560389  energy(sigma->0) =    -1296.91560389

 k-point     1 :       0.2300   -0.2300    0.2500
  band No.  band energies     occupation
    353      -0.0135      2.00000
    354       0.0366      2.00000
    355       0.3363      2.00000
    356       0.4175      2.00000
    357       0.7036      2.00000
    358       2.5779      2.00000
    359       3.3856      0.00000
    360       3.7133      0.00000
    361       3.8697      0.00000
    362       3.9238      0.00000
    363       4.1052      0.00000
    364       4.2465      0.00000
```

This single point took 4 min of wall time on 16 CPU cores. Its potentials at the atoms were these, and are compared with those of the old charge's relaxed cell. Its atoms are Cl 1 to 48, K 49 to 51, Zn 52 to 63, Cs 64 to 74, Au 75 to 82 and Tl 83 to 84.

```
       1 -97.9190       2 -97.5002       3 -97.5974       4 -97.5306       5 -97.8861
       6 -98.8335       7 -99.0209       8 -97.8957       9 -97.7039      10 -97.7471
      11 -97.8918      12 -98.3141      13 -97.4391      14 -97.2120      15 -96.9959
      16 -97.3191      17 -96.5003      18 -96.5487      19 -98.3821      20 -98.8363
      21 -98.4630      22 -98.4487      23 -98.0399      24 -97.5606      25 -97.6438
      26 -97.1755      27 -97.2657      28 -97.4889      29 -97.5446      30 -96.9754
      31 -98.7434      32 -97.4462      33 -97.3813      34 -97.5377      35 -97.8805
      36 -98.3847      37 -97.2889      38 -97.2265      39 -97.2278      40 -97.8778
      41 -97.4888      42 -97.8782      43 -97.4298      44 -97.3413      45 -96.9452
      46 -98.4528      47 -98.1954      48 -97.4683      49 -15.7509      50 -15.2709
      51 -15.2838      52 -44.0449      53 -43.0183      54 -43.5860      55 -43.8967
      56 -43.7727      57 -43.6271      58 -43.4661      59 -43.3030      60 -43.6278
      61 -42.0757      62 -43.6496      63 -43.0960      64 -54.7735      65 -54.7703
      66 -54.7880      67 -54.9579      68 -54.9147      69 -55.0100      70 -54.9058
      71 -55.1142      72 -54.7349      73 -54.9390      74 -54.7151      75 -76.9673
      76 -77.1162      77 -77.2050      78 -77.0420      79 -76.7302      80 -74.9379
      81 -77.0353      82 -75.7951      83 -93.8061      84 -93.5441
```

Here p = 0.526, and C = −0.030 V with a scatter of 0.033 V, so the correction is 0.226 − 0.5191 × (−0.474)² + 0.5191 × (−1.474)² − (−1.474)(−0.030) − (−1)(−0.020) = +1.172 eV. Charge −2 then relaxes by (−1296.9156 + (1.172)) − (−1297.8072 + (0.886)) = 1.18 eV.

The level is the difference of the two formation energies, 6.02 − (3.50) = 2.52 eV above the valence band. At charge −1 the electron is on a host Au 4.2 Å away. At charge −2 an electron is on a host Au 4.5 Å away. Charge −1 is never the lowest, so it is metastable. No band shape: the two structures differ by up to 1.4 Å, by a rebuilding or a change of site, so absorption and emission needn't belong to one cycle. A carrier spread out at the other charge's atoms, so the marked energies may be only bounds, with no band shape.

| The carrier comes from or goes to the | Zero-phonon line (eV) | Absorption (eV) | Emission (eV) | Width at 300 K (eV) |
|---|---|---|---|---|
| conduction band | 4.47 − 2.52 = 1.96 | 1.96 + 1.29 = 3.24 ± 0.14 or more | 1.96 − 1.18 = 0.78 ± 0.25 |  |
| valence band | 2.52 | 2.52 + 1.18 = 3.69 ± 0.25 | 2.52 − 1.29 = 1.23 ± 0.14 or less |  |

### Limits

Only two points fix each parabola, so a large change of structure is described roughly. No transition's strength was calculated, nor the rate at which it would pass without light, so these are where bands would lie and not how bright they would be. An absorption above the gap would be hidden by the crystal's own. The error bars leave out the cell's size and the functional. The Tl-on-K antisite (0/−1) is left out, as the orbital that would be filled or emptied is centred far from the defect.
